# Simulated properties of BaCaPb4Br2O5, polymorph F1 (part 2 of 2)

The nominal charges in BaCaPb4Br2O5 are Ba +2, Ca +2, Pb +2, Br -1 and O -2. A structure search gave the polymorphs and their orderings their names. “The learned potential” is the interatomic potential of that search. PET-MAD and PET-OMat are open learned potentials, and are named wherever they're used. These logs supplement a report on the compound, whose other calculations supply the inputs that aren't derived here.

F1-1, one ordering of polymorph F1, as relaxed in r²SCAN+rVV10 with no U, in fractional coordinates:
Pnma; a 13.258, b 15.151, c 5.965, α 90.0, β 90.0, γ 90.0
Ba 4c 0.237 0.250 0.813
Ca 4c 0.432 0.250 0.331
Pb 8d 0.475 0.115 0.787
Pb 8d 0.318 0.049 0.284
Br 8d 0.114 0.121 0.234
O 8d 0.348 0.144 0.545
O 4c 0.026 0.250 0.796
O 8d 0.132 0.848 0.558
Ba has 7 Br/O at 2.71–3.57 Å; Ca has 7 Br/O at 2.33–3.12 Å; Pb has 3 Br/O at 2.16–2.93 Å.
By those neighbours, no two Ba share an anion; no two Ca share an anion; the Pb polyhedra share corners with one another and form chains. All the bonds between cations and anions together form sheets.

A calculation below may use another cell or other axes, or relax the structure again.

## Native point defects in polymorph F1 of BaCaPb₄Br₂O₅

### The set-up

The host is state F1-1, which belongs to polymorph F1. Its space group is Pnma, with 52 atoms in its smallest cell.

Each defect is put in a supercell of 104 atoms, whose edges are 11.93, 13.26 and 15.15 Å and whose angles are 90.0°, 90.0° and 90.0°. A defect lies 11.93 Å from its nearest image. The supercell's vectors are the rows (2, 0, 0), (0, 1, 0) and (0, 0, 1) in the small cell's. The cell is held at the perfect crystal's size and shape, as suits a dilute defect, and all the atoms move, with no symmetry imposed.

The energies are from VASP in r²SCAN+rVV10, with plane waves to 420 eV and lighter PAW datasets than the crystal's own relaxation had, as is usual for supercells. The supercell has one k-point, (0.230, −0.230, −0.250), chosen so that the waves of the shortest lattice vectors are small there, which is meant to average a defect level's dispersion. A second point, (0.188, −0.355, −0.208), is used to measure the error of that choice. VASP's output for the small cell, with these settings, ended as follows.

```
       N       E                     dE             d eps       ncg     rms          rms(c)
DAV:   1    -0.134121999915E+04   -0.13412E+04   -0.87297E+00  7920   0.934E+00    0.255E+00
DAV:   2    -0.134120341334E+04    0.16586E-01   -0.90950E-01 11100   0.262E+00    0.147E+00
DAV:   3    -0.134119575204E+04    0.76613E-02   -0.15062E-01  9270   0.104E+00    0.634E-01
DAV:   4    -0.134119696993E+04   -0.12179E-02   -0.29002E-02 11325   0.493E-01    0.285E-01
DAV:   5    -0.134119723126E+04   -0.26133E-03   -0.65294E-03  9360   0.197E-01    0.122E-01
DAV:   6    -0.134119728330E+04   -0.52047E-04   -0.18009E-03 11460   0.109E-01    0.686E-02
DAV:   7    -0.134119728628E+04   -0.29733E-05   -0.41690E-04  8580   0.529E-02    0.242E-02
DAV:   8    -0.134119727234E+04    0.13939E-04   -0.47208E-05  5610   0.192E-02
   1 F= -.13411973E+04 E0= -.13411973E+04  d E =-.126658E-39

  free  energy   TOTEN  =     -1341.19727234 eV
  energy  without entropy=    -1341.19727234  energy(sigma->0) =    -1341.19727234
```

The perfect supercell's runs took 20 min of wall time on 16 CPU cores. VASP's last iterations for it, and its energy in eV, were these.

```
       N       E                     dE             d eps       ncg     rms          rms(c)
...
DAV:   5    -0.268234896944E+04   -0.88896E-04   -0.14523E-02  1248   0.250E-01    0.335E-01
DAV:   6    -0.268234823168E+04    0.73776E-03   -0.61277E-03   848   0.129E-01    0.154E-01
DAV:   7    -0.268234884445E+04   -0.61278E-03   -0.11152E-02  1120   0.178E-01    0.198E-01
DAV:   8    -0.268234826440E+04    0.58006E-03   -0.26163E-03  1080   0.163E-01    0.150E-01
DAV:   9    -0.268234806998E+04    0.19441E-03   -0.46367E-03   848   0.122E-01    0.725E-02
DAV:  10    -0.268234809968E+04   -0.29696E-04   -0.17110E-03   928   0.790E-02
   1 F= -.26823481E+04 E0= -.26823481E+04  d E =-.114353E-24

  free  energy   TOTEN  =     -2682.34809968 eV
  energy  without entropy=    -2682.34809968  energy(sigma->0) =    -2682.34809968
```

With the second sampling of k, which measures the error of the first, it gave this.

```
   1 F= -.26822623E+04 E0= -.26822623E+04  d E =-.412485E-34
```

Its levels round the gap, in eV, were these.

```
 k-point     1 :       0.2300   -0.2300   -0.2500
  band No.  band energies     occupation
    475       2.4722      2.00000
    476       2.5116      2.00000
    477       2.5247      2.00000
    478       2.5691      2.00000
    479       2.5978      2.00000
    480       2.6058      2.00000
    481       5.6368      0.00000
    482       5.6942      0.00000
    483       5.7018      0.00000
    484       5.7106      0.00000
    485       5.7808      0.00000
    486       5.7898      0.00000
```

It printed this electrostatic potential at each atom, as an electron's energy in eV. Its atoms are O 1 to 40, Ca 41 to 48, Br 49 to 64, Ba 65 to 72 and Pb 73 to 104.

```
       1 -74.4909       2 -74.1498       3 -74.4817       4 -74.4891       5 -74.4801
       6 -74.1595       7 -74.4813       8 -74.4923       9 -74.4804      10 -74.4904
      11 -74.4814      12 -74.1609      13 -74.4908      14 -74.4806      15 -74.4898
      16 -74.1488      17 -74.4920      18 -74.4809      19 -74.4917      20 -74.4817
      21 -74.4908      22 -74.1490      23 -74.4808      24 -74.4906      25 -74.4820
      26 -74.1612      27 -74.4807      28 -74.4912      29 -74.4816      30 -74.4921
      31 -74.4802      32 -74.1599      33 -74.4919      34 -74.4808      35 -74.4903
      36 -74.1493      37 -74.4924      38 -74.4807      39 -74.4912      40 -74.4805
      41 -48.2149      42 -48.2076      43 -48.2077      44 -48.2149      45 -48.2149
      46 -48.2076      47 -48.2075      48 -48.2157      49 -66.8313      50 -66.8380
      51 -66.8376      52 -66.8323      53 -66.8376      54 -66.8317      55 -66.8325
      56 -66.8374      57 -66.8310      58 -66.8385      59 -66.8382      60 -66.8316
      61 -66.8380      62 -66.8315      63 -66.8322      64 -66.8374      65 -40.2645
      66 -40.2624      67 -40.2627      68 -40.2650      69 -40.2645      70 -40.2629
      71 -40.2625      72 -40.2649      73 -98.9139      74 -98.9132      75 -99.4733
      76 -99.4730      77 -99.4712      78 -99.4726      79 -98.9132      80 -98.9143
      81 -98.9131      82 -98.9143      83 -99.4730      84 -99.4731      85 -99.4724
      86 -99.4712      87 -98.9143      88 -98.9129      89 -98.9142      90 -98.9133
      91 -99.4733      92 -99.4722      93 -99.4711      94 -99.4724      95 -98.9130
      96 -98.9138      97 -98.9125      98 -98.9144      99 -99.4725     100 -99.4734
     101 -99.4724     102 -99.4715     103 -98.9144     104 -98.9128
```

With these settings the largest force in the small cell was 0.121 eV/Å, so its atoms were relaxed again, which left 0.025 eV/Å on a 4×2×2 mesh. All the work on the small cell took 29 min of wall time on 60 CPU cores. The perfect supercell's energy is −2682.3481 eV, or −25.7918 eV per atom, against −1341.1973/52 = −25.7923 from the small cell on that mesh. Defects are compared with the perfect supercell, and the second sampling shows how much of that difference cancels.

A defect's formation energy is

E_f = E_defect − E_perfect + E_corr − Σ n_i μ_i + q (E_v + E_F),

where n_i atoms of element i are added from a reservoir at the chemical potential μ_i, q is the defect's charge, E_v is the top of the valence band, E_F is the Fermi level above it, and E_corr removes what the charge owes to the cell's finite size. The sections that follow find each term.

### The band edges and the screening

These are the small cell's levels, in eV, at the k-points that hold the valence band's top and the conduction band's bottom.

```
 k-point     3 :       0.5000    0.0000    0.0000
  band No.  band energies     occupation
    236       2.1931      2.00000
    237       2.5344      2.00000
    238       2.5344      2.00000
    239       2.6667      2.00000
    240       2.6667      2.00000
    241       5.6851      0.00000
    242       5.6851      0.00000

 k-point     5 :       0.2500    0.5000    0.0000
  band No.  band energies     occupation
    238       2.4446      2.00000
    239       2.6192      2.00000
    240       2.6192      2.00000
    241       5.5678      0.00000
    242       5.5678      0.00000
    243       5.8234      0.00000
    244       5.8234      0.00000
```

In the small cell the valence band's top is at 2.667 eV and the conduction band's bottom at 5.568 eV, from the cell's mean electrostatic potential. That is a gap of 2.90 eV, against 2.90 eV with the fuller PAW datasets and cutoff of the crystal's own relaxation.

A semilocal gap is too narrow, and it's mostly the edges that are wrong, while a localised level stays nearly put against the mean potential. So the edges were also calculated in HSE06, at the same geometry, and both functionals were given the same 2×1×1 mesh. Together the two took 6 min of wall time on 60 CPU cores.

r²SCAN+rVV10 gave these levels at the two edges.

```
 k-point     2 :       0.5000    0.0000    0.0000
  band No.  band energies     occupation
    236       2.1993      2.00000
    237       2.5398      2.00000
    238       2.5398      2.00000
    239       2.6723      2.00000
    240       2.6723      2.00000
    241       5.6866      0.00000
    242       5.6866      0.00000
    243       5.8050      0.00000
    244       5.8050      0.00000
```

HSE06 gave these levels at the two edges.

```
 k-point     2 :       0.5000    0.0000    0.0000
  band No.  band energies     occupation
    236       1.7807      2.00000
    237       2.1954      2.00000
    238       2.1955      2.00000
    239       2.3355      2.00000
    240       2.3355      2.00000
    241       5.8750      0.00000
    242       5.8750      0.00000
    243       6.0003      0.00000
    244       6.0003      0.00000
```

| Edge on that mesh | r²SCAN+rVV10 (eV) | HSE06 (eV) | Shift (eV) |
|---|---|---|---|
| Valence top | 2.672 | 2.336 | −0.337 |
| Conduction bottom | 5.687 | 5.875 | +0.188 |

With those shifts E_v = 2.667 + (−0.337) = 2.330 eV, and the gap is 5.568 + (0.188) − (2.330) = 3.43 eV. All Fermi levels and transition levels below are measured from this E_v. The defects' own energies stay those of r²SCAN+rVV10. Spin–orbit coupling is left out.

A charged defect is screened by both the electrons and the relaxed ions, so its correction needs the static permittivity.

The tensor is the one that DFT gave for this polymorph's dielectric response, and its principal values are 11.8, 12.5 and 13.6.

| Static permittivity | x | y | z |
|---|---|---|---|
| x | 11.77 | 0.00 | 0.00 |
| y | 0.00 | 12.50 | 0.00 |
| z | 0.00 | 0.00 | 13.62 |

### The chemical potentials

The potentials must add up to the crystal's energy, and mustn't be so high that another phase would grow instead. From the competing phases that the structure search had relaxed in its learned potential, those that bound this region were picked, with the pure elements, and calculated with the supercells' settings. Each takes the form that that potential puts lowest at 0 K, or a nearly equal one, so molecular elements are solids or lone molecules with no thermal energy. A phase whose cell had already been relaxed in DFT, for the crystal's stability, keeps that cell, and only its atoms move.

VASP's last line for each phase is this, with the cell that it's for.

```
Ba1             1 F= -.26196286E+02 E0= -.26193293E+02  d E =-.598479E-02
Br8Ba4          1 F= -.23961317E+03 E0= -.23961317E+03  d E =-.397753E-20
Ca1O1           1 F= -.19049449E+02 E0= -.19049449E+02  d E =-.453446E-72
O4Pb4           1 F= -.25677097E+03 E0= -.25677097E+03  d E =-.139565E-21
O2Br12Ba8       1 F= -.43578569E+03 E0= -.43578569E+03  d E =-.974853E-17
Ba2Pb2O6        1 F= -.21827530E+03 E0= -.21827530E+03  d E =-.216994E-07
Pb12Br8O8       1 F= -.85672670E+03 E0= -.85672670E+03  d E =-.843704E-24
O20Br12Pb26     1 F= -.17989681E+04 E0= -.17989681E+04  d E =-.115798E-24
Ca4Pb2O8        1 F= -.21867410E+03 E0= -.21867410E+03  d E =-.559656E-11
Pb1             1 F= -.55903210E+02 E0= -.55900029E+02  d E =-.636284E-02
O8Ba2Pb6        1 F= -.46103814E+03 E0= -.46103814E+03  d E =-.404543E-31
Ba6Pb4O14       1 F= -.51233733E+03 E0= -.51233733E+03  d E =-.956481E-46
Ca1             1 F= -.67510948E+01 E0= -.67486531E+01  d E =-.488345E-02
Br4             1 F= -.52251281E+02 E0= -.52251281E+02  d E =-.799729E-36
O2              1 F= -.11352063E+02 E0= -.11352063E+02  d E =-.307837E-23  mag=     2.0000
```

A phase's energy is its E0 over its atoms, and its formation energy is that less the pure elements' in the same proportions. For the crystal that is −25.7923 − (0.0769 × (−26.1933) + 0.0769 × (−6.7487) + 0.3077 × (−55.9000) + 0.1538 × (−13.0628) + 0.3846 × (−5.6760)) = −1.865 eV per atom.

| Phase | Space group | Energy (eV/atom) | Formation energy (eV/atom) | In the learned potential | Source | Wall time |
|---|---|---|---|---|---|---|
| Ba | Im-3m | −26.1933 | 0.000 | 0.000 | DFT | 1 min on 16 CPU cores, with the cell's relaxation |
| BaBr₂ | Pnma | −19.9678 | −2.528 | −2.585 | DFT | 2 min on 16 CPU cores, with the cell held |
| CaO | Fm-3m | −9.5247 | −3.312 | −3.267 | DFT | 49 s on 16 CPU cores, with the cell's relaxation |
| PbO | P4/nmm | −32.0964 | −1.308 | −1.102 | DFT | 2 min on 16 CPU cores, with the cell held |
| Ba₄Br₆O | P6_3mc | −19.8084 | −2.642 | −2.703 | DFT | 6 min on 60 CPU cores, with the cell held |
| BaPbO₃ | I4/mcm | −21.8275 | −2.003 | −1.917 | DFT | 3 min on 16 CPU cores, with the cell's relaxation |
| Pb₃Br₂O₂ | Pnma | −30.5974 | −1.286 | −1.107 | DFT | 58 min on 60 CPU cores, with the cell's relaxation |
| Pb₁₃Br₆O₁₀ | C2/c | −31.0167 | −1.298 | −1.109 | DFT | 49 min on 60 CPU cores, with the cell held |
| Ca₂PbO₄ | Pbam | −15.6196 | −2.462 | −2.368 | DFT | 7 min on 16 CPU cores, with the cell's relaxation |
| Pb | Fm-3m | −55.9000 | 0.000 | 0.000 | DFT | 1 min on 16 CPU cores, with the cell's relaxation |
| BaPb₃O₄ | P-62c | −28.8149 | −1.740 | −1.605 | DFT | 3 min on 60 CPU cores, with the cell held |
| Ba₃Pb₂O₇ | Cmcm | −21.3474 | −2.171 | −2.112 | DFT | 6 min on 60 CPU cores, with the cell's relaxation |
| Ca | Fm-3m | −6.7487 | 0.000 | 0.000 | DFT | 54 s on 16 CPU cores, with the cell's relaxation |
| Br | Cmce | −13.0628 | 0.000 | 0.000 | DFT | 4 min on 16 CPU cores, with the cell's relaxation |
| O | a lone molecule | −5.6760 | 0.000 | 0.000 | DFT | 9 min on 16 CPU cores, with the cell held |
| BaCaPb₄Br₂O₅ | Pnma | −25.7923 | −1.865 |  | DFT |  |

With these settings the crystal lies 33 meV per atom above a mixture of BaBr₂, CaO and PbO, so no chemical potentials make it stable. A choice has to be made, and the one made here is to raise every other phase by those 33 meV per atom. The crystal then just touches that mixture, and the potentials can move only as far as the mixture's own can. This describes a metastable crystal that is kept from splitting, and a potential can exceed its pure element's by that much.

Writing Δμ for a potential less the pure element's, the crystal requires 0.0769 Δμ(Ba) + 0.0769 Δμ(Ca) + 0.3077 Δμ(Pb) + 0.1538 Δμ(Br) + 0.3846 Δμ(O) = −1.865 eV. The region's corners are these, in eV.

| Δμ(Ba) | Δμ(Ca) | Δμ(Pb) | Δμ(Br) | Δμ(O) | Phases that it touches |
|---|---|---|---|---|---|
| −4.97 | −5.22 | −1.22 | −1.26 | −1.34 | BaBr₂, CaO, PbO, Pb₁₃Br₆O₁₀, Ca₂PbO₄ |
| −4.91 | −5.22 | −1.22 | −1.29 | −1.34 | BaBr₂, CaO, PbO, Ba₄Br₆O, Ca₂PbO₄ |
| −3.66 | −3.98 | 0.03 | −1.91 | −2.58 | BaBr₂, CaO, PbO, Ba₄Br₆O, Pb |
| −3.73 | −3.98 | 0.03 | −1.88 | −2.58 | BaBr₂, CaO, PbO, Pb₁₃Br₆O₁₀, Pb |

Two conditions are followed in full, each the mean of the corners at one extreme. O-rich, where the crystal touches BaBr₂, CaO, PbO and Ca₂PbO₄, has Δμ = −4.94 eV for Ba, −5.22 eV for Ca, −1.22 eV for Pb, −1.27 eV for Br and −1.34 eV for O. O-poor, where the crystal touches BaBr₂, CaO, PbO and Pb, has Δμ = −3.69 eV for Ba, −3.98 eV for Ca, 0.03 eV for Pb, −1.90 eV for Br and −2.58 eV for O.

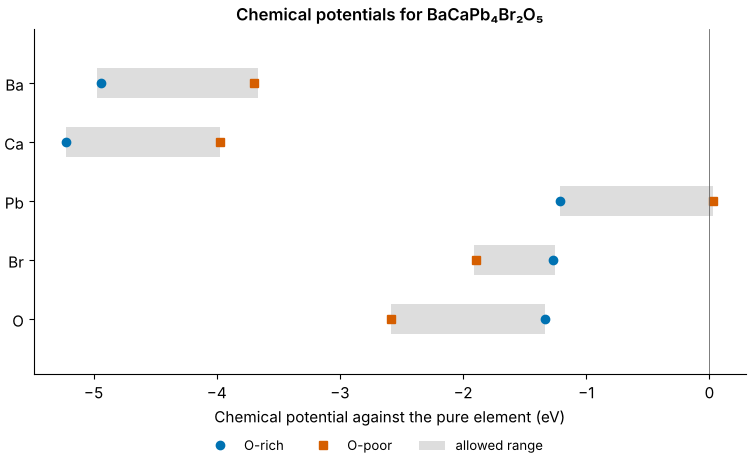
The range over which each element's chemical potential can vary, and its values under the two conditions that are used. The ranges aren't independent, since the potentials must add up to the crystal's own energy.

### Choosing each defect's site

The small cell has 8 distinct sites, and the widest corners of the atoms' Voronoi cells give 8 distinct voids. Its vectors are (0.000, 0.000, 5.965), (13.258, 0.000, 0.000) and (0.000, 15.151, 0.000) Å.

| Site | Fractional coordinates | In the small cell | Nearest atom (Å) |
|---|---|---|---|
| Ba1 | 0.813 0.237 0.250 | 4 |  |
| Ca1 | 0.331 0.432 0.250 | 4 |  |
| Pb1 | 0.787 0.475 0.115 | 8 |  |
| Pb2 | 0.284 0.318 0.049 | 8 |  |
| Br1 | 0.234 0.114 0.121 | 8 |  |
| O1 | 0.545 0.348 0.144 | 8 |  |
| O2 | 0.796 0.026 0.250 | 4 |  |
| O3 | 0.558 0.132 0.848 | 8 |  |
| void 1 | 0.309 0.238 0.250 | 4 | 2.59 |
| void 2 | 0.145 0.336 0.609 | 8 | 2.55 |
| void 3 | 0.445 0.489 0.481 | 8 | 2.51 |
| void 4 | 0.834 0.150 0.108 | 8 | 2.44 |
| void 5 | 0.472 0.137 0.250 | 4 | 2.43 |
| void 6 | 0.005 0.427 0.511 | 8 | 2.39 |
| void 7 | 0.906 0.214 0.098 | 8 | 2.39 |
| void 8 | 0.126 0.481 0.467 | 8 | 2.37 |

Every vacancy, interstitial and antisite was first relaxed, shaken and neutral, in the potential PET-MAD, with the far atoms held, and the lowest site of each kind went on to DFT. Cations and anions were put on one another's sites only where their electronegativities are close. Such a potential knows no charge states, so a charged defect may prefer another site. The table gives the energy that it returned for each, in eV, with a star where the relaxation hadn't ended. The perfect supercell's was −601.260.

| Defect | Sites | Chosen |
|---|---|---|
| Ba vacancy | Ba1 −591.644 | Ba1 |
| Ba interstitial | void 1 −603.698; void 2 −602.921; void 3 −602.145; void 4 −602.796; void 5 −603.846; void 6 −601.776; void 7 −602.888; void 8 −602.143 | void 5 |
| Ba-on-Ca antisite | Ca1 −600.587 | Ca1 |
| Ba-on-Pb antisite | Pb1 −602.079; Pb2 −602.181 | Pb2 |
| Ca vacancy | Ca1 −591.909 | Ca1 |
| Ca interstitial | void 1 −604.643; void 2 −603.417; void 3 −602.947; void 4 −603.335; void 5 −604.540; void 6 −602.655*; void 7 −603.503; void 8 −602.127 | void 1 |
| Ca-on-Ba antisite | Ba1 −600.601 | Ba1 |
| Ca-on-Pb antisite | Pb1 −602.450; Pb2 −602.087 | Pb1 |
| Pb vacancy | Pb1 −593.589; Pb2 −594.228 | Pb2 |
| Pb interstitial | void 1 −602.344; void 2 −601.714; void 3 −601.672*; void 4 −601.917; void 5 −602.417; void 6 −602.145; void 7 −601.944; void 8 −601.936 | void 5 |
| Pb-on-Ba antisite | Ba1 −598.735 | Ba1 |
| Pb-on-Ca antisite | Ca1 −598.705 | Ca1 |
| Br vacancy | Br1 −596.970 | Br1 |
| Br interstitial | void 1 −602.545; void 2 −601.449; void 3 −602.676; void 4 −601.817; void 5 −602.615; void 6 −601.501; void 7 −602.585*; void 8 −602.654 | void 3 |
| Br-on-O antisite | O1 −595.118; O2 −595.775; O3 −595.009 | O2 |
| O vacancy | O1 −591.561; O2 −591.805; O3 −591.626 | O2 |
| O interstitial | void 1 −605.667; void 2 −606.396; void 3 −606.440; void 4 −606.433; void 5 −605.590; void 6 −606.616; void 7 −605.953; void 8 −606.733 | void 8 |
| O-on-Br antisite | Br1 −603.963 | Br1 |

Together these 60 relaxations took 2 min of wall time on 60 CPU cores.

### How a charged supercell is read

A charged supercell has a neutralising background, and its charge meets its own images. The correction is that of Kumagai and Oba: the energy of a point charge's lattice in the permittivity above is taken away, and so is q times the constant by which the potential at the far atoms differs from that point charge's. The scatter about that constant, to which strain, shifted layers and any carrier held far from the defect also add, goes into the error bar. One thing is added to their method. A host atom whose potential misses the far atoms' median by over 1.5 V, and five times their median miss, has usually changed its charge or its bonds. So it and its nearest neighbours aren't counted among the far atoms.

Each defect's orbitals are measured from the perfect supercell's highest filled level, 2.606 eV, after aligning the two cells' mean potentials. Those well inside its gap, which ends at 3.03 eV on this scale, are listed, with the last filled and first empty ones. That highest level isn't E_v, since the supercell's one k-point misses the true band edges. In the same functional those lie at 0.06 and 2.96 eV on this scale. Atoms are numbered as in each supercell.

An orbital spans 1/Σw² atoms, where w are its shares in the atoms' spheres. The perfect supercell's highest filled and lowest empty orbitals span 42 and 53.7. A carrier counts as gone to a band if its orbital spans over 40% as many atoms as that band's, and lies no more than 0.35 eV into the gap from it. If the orbital closely resembles the band's own, twice that depth is allowed. An orbital that spans at most 12 atoms, and is centred within 3.2 Å of the defect, always counts as the defect's own. So does one that is mostly on a single ion, or whose band's edge is itself a level of single ions.

### The defects, one by one

Each energy's error bar adds these in quadrature, in this order: its change with the second sampling of k, the charge times the scatter of the far atoms' potentials, and the energy that the optimiser still expected to gain, or that of the last three steps where a large force was left. The sum goes up to the next 0.01 eV, unless it's within 0.003 eV of the one below, and is never under 0.01 eV. In VASP's lines F is the free energy and E0 the energy without smearing, which is the one used, and the count of steps starts again whenever the program did. Each defect's first charges were guessed from its ions' nominal charges or valence electrons, and go up to three steps towards neutral or just past it. The cheaper defects at least got a further charge where the last had a half-filled level or lost a carrier to a band, and some a second start where two charges had relaxed to different structures. Where a cation can lose or gain a lone pair, a charge two away from the nominal one was also started that way, though its carriers may have ended elsewhere, as its orbitals show. A transition level's error bar is found in the same way, from the difference of its two states' changes with k and from their other parts, over the change of charge.

The nominal charges, +2 for Ba, +2 for Ca, +2 for Pb, −1 for Br and −2 for O, balance the formula and choose the charges and dopants that are tried. They needn't be the ions' real ones.

#### The Ba vacancy, on site Ba1

##### Charge 0, started with one Pb oxidised by two

VASP printed this energy after each step of the relaxation, in eV, and then these last iterations.

```
   1 F= -.26305737E+04 E0= -.26305737E+04  d E =-.282532E-12
   1 F= -.26411611E+04 E0= -.26411611E+04  d E =-.264116E+04
   2 F= -.26443525E+04 E0= -.26443525E+04  d E =-.264435E+04
   3 F= -.26457256E+04 E0= -.26457256E+04  d E =-.264573E+04
   4 F= -.26462598E+04 E0= -.26462598E+04  d E =-.264626E+04
   5 F= -.26465224E+04 E0= -.26465224E+04  d E =-.264652E+04
   6 F= -.26466932E+04 E0= -.26466932E+04  d E =-.264669E+04
   7 F= -.26467848E+04 E0= -.26467848E+04  d E =-.264678E+04
   8 F= -.26468513E+04 E0= -.26468513E+04  d E =-.264685E+04
   9 F= -.26468972E+04 E0= -.26468972E+04  d E =-.264690E+04
  10 F= -.26469270E+04 E0= -.26469270E+04  d E =-.264693E+04
  11 F= -.26469474E+04 E0= -.26469474E+04  d E =-.264695E+04
  12 F= -.26469615E+04 E0= -.26469615E+04  d E =-.264696E+04
  13 F= -.26469745E+04 E0= -.26469745E+04  d E =-.264697E+04
  14 F= -.26469860E+04 E0= -.26469860E+04  d E =-.264699E+04
  15 F= -.26469947E+04 E0= -.26469947E+04  d E =-.264699E+04
  16 F= -.26470001E+04 E0= -.26470001E+04  d E =-.264700E+04
  17 F= -.26470053E+04 E0= -.26470053E+04  d E =-.264701E+04
  18 F= -.26470145E+04 E0= -.26470145E+04  d E =-.264701E+04
  19 F= -.26470528E+04 E0= -.26470528E+04  d E =-.264705E+04
  20 F= -.26471009E+04 E0= -.26471009E+04  d E =-.264710E+04
  21 F= -.26468646E+04 E0= -.26468646E+04  d E =-.264686E+04
  22 F= -.26471888E+04 E0= -.26471888E+04  d E =-.264719E+04
  23 F= -.26472655E+04 E0= -.26472655E+04  d E =-.264727E+04
  24 F= -.26473006E+04 E0= -.26473006E+04  d E =-.264730E+04
  25 F= -.26473226E+04 E0= -.26473226E+04  d E =-.264732E+04
  26 F= -.26473388E+04 E0= -.26473388E+04  d E =-.264734E+04
  27 F= -.26473565E+04 E0= -.26473565E+04  d E =-.264736E+04
  28 F= -.26473733E+04 E0= -.26473733E+04  d E =-.264737E+04
  29 F= -.26473919E+04 E0= -.26473919E+04  d E =-.264739E+04
  30 F= -.26474200E+04 E0= -.26474200E+04  d E =-.264742E+04
  31 F= -.26474464E+04 E0= -.26474464E+04  d E =-.264745E+04
  32 F= -.26474791E+04 E0= -.26474791E+04  d E =-.264748E+04
  33 F= -.26475138E+04 E0= -.26475138E+04  d E =-.264751E+04
  34 F= -.26475288E+04 E0= -.26475288E+04  d E =-.264753E+04
  35 F= -.26475401E+04 E0= -.26475401E+04  d E =-.264754E+04
  36 F= -.26475946E+04 E0= -.26475946E+04  d E =-.264759E+04
  37 F= -.26476295E+04 E0= -.26476295E+04  d E =-.264763E+04
  38 F= -.26476640E+04 E0= -.26476640E+04  d E =-.264766E+04
  39 F= -.26476878E+04 E0= -.26476878E+04  d E =-.264769E+04
  40 F= -.26477187E+04 E0= -.26477187E+04  d E =-.264772E+04
  41 F= -.26477428E+04 E0= -.26477428E+04  d E =-.264774E+04
  42 F= -.26477604E+04 E0= -.26477604E+04  d E =-.264776E+04
  43 F= -.26477731E+04 E0= -.26477731E+04  d E =-.264777E+04
  44 F= -.26477832E+04 E0= -.26477832E+04  d E =-.264778E+04
  45 F= -.26477903E+04 E0= -.26477903E+04  d E =-.264779E+04
  46 F= -.26477946E+04 E0= -.26477946E+04  d E =-.264779E+04
  47 F= -.26477977E+04 E0= -.26477977E+04  d E =-.264780E+04
  48 F= -.26478001E+04 E0= -.26478001E+04  d E =-.264780E+04
  49 F= -.26478018E+04 E0= -.26478018E+04  d E =-.264780E+04
   1 F= -.26478036E+04 E0= -.26478036E+04  d E =-.690799E-16

       N       E                     dE             d eps       ncg     rms          rms(c)
...
DAV:   7    -0.264780458247E+04   -0.76408E-04   -0.99935E-03  1424   0.243E-01    0.202E-01
DAV:   8    -0.264780365318E+04    0.92928E-03   -0.64170E-03  1136   0.354E-01    0.113E-01
DAV:   9    -0.264780461647E+04   -0.96329E-03   -0.11211E-02   968   0.198E-01    0.234E-01
DAV:  10    -0.264780424521E+04    0.37126E-03   -0.28262E-03  1048   0.110E-01    0.196E-01
DAV:  11    -0.264780368154E+04    0.56367E-03   -0.20262E-03   736   0.814E-02    0.829E-02
DAV:  12    -0.264780362751E+04    0.54024E-04   -0.59449E-04   624   0.494E-02
   1 F= -.26478036E+04 E0= -.26478036E+04  d E =-.690799E-16

  free  energy   TOTEN  =     -2647.80362751 eV
  energy  without entropy=    -2647.80362751  energy(sigma->0) =    -2647.80362751
```

It has 2 holes more than the nominal charges would give. It started from the atoms of charge −1, with that cation's neighbours drawn in. In 51 steps F fell by 17.23 eV, E0 ended at −2647.8036 eV, and the largest force ended at 0.030 eV/Å. Its electrons are even in number, and this run had no unpaired spins. The relaxation and the second sampling of k took 180 min of wall time on 16 CPU cores.

Its atoms are O 1 to 40, Ca 41 to 48, Br 49 to 64, Ba 65 to 71 and Pb 72 to 103. These are the relaxed atoms nearest to the defect, and any others that moved far.

| Atom | From the defect (Å) | Offset x, y, z (Å) | Moved (Å) |
|---|---|---|---|
| Pb79 | 1.87 | 1.84 0.28 −0.09 | 2.23 |
| O8 | 2.65 | 1.42 1.33 −1.80 | 0.38 |
| O24 | 2.78 | 2.00 −1.42 1.31 | 0.31 |
| O30 | 2.82 | 1.82 1.47 1.58 | 0.12 |
| O1 | 2.82 | 1.74 −1.58 −1.56 | 0.24 |
| O2 | 3.07 | −3.07 0.05 −0.02 | 0.29 |
| Br57 | 3.60 | −1.62 −1.94 2.56 | 0.02 |
| Br60 | 3.66 | −1.61 1.93 2.66 | 0.11 |
| O12 | 3.93 | 3.88 −0.23 −0.53 | 0.25 |
| Pb80 | 4.03 | −3.46 −1.99 −0.53 | 0.07 |
| Pb87 | 4.06 | −3.43 2.10 −0.53 | 0.05 |
| Pb90 | 4.12 | 1.05 −2.93 2.71 | 0.18 |
| Pb72 | 4.16 | 3.42 −2.37 −0.24 | 0.41 |
| Ca41 | 4.17 | 2.73 −0.01 −3.16 | 0.33 |

These pairs are much closer than any of their kind in the perfect crystal: Pb–Pb at 3.08 Å.

VASP's levels round the last filled one were these, in eV.

```
 k-point     1 :       0.2300   -0.2300   -0.2500
  band No.  band energies     occupation
    470       2.3331      2.00000
    471       2.3890      2.00000
    472       2.4278      2.00000
    473       2.4671      2.00000
    474       2.4808      2.00000
    475       2.5324      2.00000
    476       4.0037      0.00000
    477       5.5232      0.00000
    478       5.5550      0.00000
    479       5.5834      0.00000
    480       5.6310      0.00000
    481       5.6475      0.00000
```

The mean potential at the atoms differs from the perfect cell's so that +0.159 eV is added to each, and the perfect cell's highest filled level, 2.606 eV, is taken away. The shares are from VASP's projections on the atoms.

| Band | Level (eV) | Filling | Atoms spanned | Largest shares |
|---|---|---|---|---|
| 475 | 0.09 | 1.00 | 31 | O2 7%, Pb87 7%, Pb80 6% |
| 476 | 1.56 | 0.00 | 6.6 | Pb79 31%, O8 13%, O30 12% |

E_defect − E_perfect = −2647.8036 − (−2682.3481) = 34.544 eV.

With the second sampling of k the same atoms gave this.

```
   1 F= -.26477171E+04 E0= -.26477171E+04  d E =-.265686E-16
```

There the difference is −2647.7171 − (−2682.2623) = 34.545 eV. The error bar is √(0.001² + 0.001²), which is rounded to 0.01 eV.

Against the pure elements, with E_F = 0, E_f = 34.544 + (−26.193) = 8.35 ± 0.01 eV. It becomes 8.35 + (−4.94) = 3.41 eV when O-rich and 8.35 + (−3.69) = 4.66 eV when O-poor.

##### Charge 0, another start

VASP printed this energy after each step of the relaxation, in eV, and then these last iterations.

```
   1 F= -.26463123E+04 E0= -.26463101E+04  d E =-.437496E-02  mag=     2.0133
   1 F= -.26467092E+04 E0= -.26467018E+04  d E =-.264671E+04  mag=     0.6403
   2 F= -.26468709E+04 E0= -.26468639E+04  d E =-.264687E+04  mag=     0.4549
   3 F= -.26468940E+04 E0= -.26468883E+04  d E =-.264689E+04  mag=     0.2807
   4 F= -.26469198E+04 E0= -.26469163E+04  d E =-.264692E+04  mag=     0.0001
   5 F= -.26469309E+04 E0= -.26469304E+04  d E =-.264693E+04  mag=     0.0168
   6 F= -.26469384E+04 E0= -.26469379E+04  d E =-.264694E+04  mag=    -0.0492
   7 F= -.26469414E+04 E0= -.26469411E+04  d E =-.264694E+04  mag=    -0.0303
   8 F= -.26469426E+04 E0= -.26469424E+04  d E =-.264694E+04  mag=    -0.0347
   9 F= -.26469442E+04 E0= -.26469439E+04  d E =-.264694E+04  mag=    -0.0432
   1 F= -.26469467E+04 E0= -.26469467E+04  d E =-.106612E-03  mag=     0.0001
   1 F= -.26469314E+04 E0= -.26469314E+04  d E =-.346379E-05  mag=     0.0000
   1 F= -.26469509E+04 E0= -.26469509E+04  d E =-.140251E-04  mag=     0.0022

       N       E                     dE             d eps       ncg     rms          rms(c)
...
DAV:  10    -0.264695050233E+04    0.77547E-03   -0.27342E-02  2696   0.437E-01    0.268E-01
DAV:  11    -0.264695020784E+04    0.29448E-03   -0.87767E-03  2392   0.209E-01    0.188E-01
DAV:  12    -0.264695056926E+04   -0.36141E-03   -0.49379E-03  2264   0.220E-01    0.159E-01
DAV:  13    -0.264695038439E+04    0.18487E-03   -0.24353E-03  2400   0.173E-01    0.105E-01
DAV:  14    -0.264695077294E+04   -0.38855E-03   -0.29370E-03  2136   0.114E-01    0.891E-02
DAV:  15    -0.264695092326E+04   -0.15032E-03   -0.46162E-04  1280   0.657E-02
   1 F= -.26469509E+04 E0= -.26469509E+04  d E =-.140251E-04  mag=     0.0022

  free  energy   TOTEN  =     -2646.95092326 eV
  energy  without entropy=    -2646.95090924  energy(sigma->0) =    -2646.95091625
```

It has 2 holes more than the nominal charges would give. It started from PET-MAD's structure, with the bonds round one or two ions bent to hold the extra charge, slightly shaken. In 13 steps F fell by 0.64 eV, E0 ended at −2646.9509 eV, and the largest force ended at 0.049 eV/Å. The cell's moment is 0.00 μB. The relaxation and the second sampling of k took 91 min of wall time on 16 CPU cores.

Its atoms are O 1 to 40, Ca 41 to 48, Br 49 to 64, Ba 65 to 71 and Pb 72 to 103. These are the relaxed atoms nearest to the defect, and any others that moved far or hold much spin, with the moments that VASP found in their spheres.

| Atom | From the defect (Å) | Offset x, y, z (Å) | Moved (Å) | Moment (μB) |
|---|---|---|---|---|
| O24 | 2.88 | 1.88 −1.56 1.54 | 0.16 | −0.09 |
| O30 | 2.90 | 1.88 1.57 1.55 | 0.17 | 0.09 |
| O8 | 2.97 | 1.71 1.73 −1.70 | 0.27 | 0.08 |
| O1 | 2.99 | 1.72 −1.75 −1.70 | 0.28 | −0.08 |
| O2 | 3.14 | −3.14 0.00 −0.04 | 0.35 | 0.00 |
| Br57 | 3.64 | −1.65 −1.95 2.59 | 0.06 | 0.00 |
| Br60 | 3.64 | −1.65 1.97 2.58 | 0.06 | 0.00 |
| Pb79 | 3.66 | 3.10 1.94 −0.11 | 0.14 | 0.08 |
| Pb72 | 3.67 | 3.11 −1.94 −0.11 | 0.13 | −0.08 |
| Ca41 | 3.93 | 2.58 0.00 −2.97 | 0.11 | 0.00 |
| O12 | 4.01 | 3.97 0.00 −0.50 | 0.19 | 0.00 |
| Pb80 | 4.02 | −3.41 −2.06 −0.54 | 0.06 | 0.00 |
| Pb87 | 4.02 | −3.40 2.06 −0.55 | 0.06 | 0.00 |
| Ca45 | 4.08 | 2.61 0.00 3.13 | 0.03 | 0.00 |

VASP's levels round the last filled one were these, in eV.

```
 spin component 1
 k-point     1 :       0.2300   -0.2300   -0.2500
  band No.  band energies     occupation
    470       2.3165      1.00000
    471       2.3462      1.00000
    472       2.3809      1.00000
    473       2.4247      1.00000
    474       2.4504      1.00000
    475       2.4974      0.99994
    476       2.6042      0.00011
    477       5.5090      0.00000
    478       5.5681      0.00000
    479       5.5822      0.00000
    480       5.5983      0.00000
    481       5.6396      0.00000
 spin component 2
 k-point     1 :       0.2300   -0.2300   -0.2500
  band No.  band energies     occupation
    470       2.3159      1.00000
    471       2.3465      1.00000
    472       2.3803      1.00000
    473       2.4246      1.00000
    474       2.4501      1.00000
    475       2.4981      0.99993
    476       2.6128      0.00001
    477       5.5087      0.00000
    478       5.5682      0.00000
    479       5.5818      0.00000
    480       5.5987      0.00000
    481       5.6407      0.00000
```

The mean potential at the atoms differs from the perfect cell's so that +0.171 eV is added to each, and the perfect cell's highest filled level, 2.606 eV, is taken away. The shares are from VASP's projections on the atoms.

| Spin | Band | Level (eV) | Filling | Atoms spanned | Largest shares |
|---|---|---|---|---|---|
| up | 475 | 0.06 | 1.00 | 32.3 | O22 6%, Pb103 6%, Pb96 6% |
| up | 476 | 0.17 | 0.00 | 10.7 | Pb72 19%, O24 14%, O1 12% |
| down | 475 | 0.06 | 1.00 | 32 | O22 6%, Pb103 6%, Pb96 6% |
| down | 476 | 0.18 | 0.00 | 10.5 | Pb79 19%, O30 14%, O8 12% |

E_defect − E_perfect = −2646.9509 − (−2682.3481) = 35.397 eV.

With the second sampling of k the same atoms gave this.

```
   1 F= -.26468733E+04 E0= -.26468732E+04  d E =-.629583E-04  mag=     0.0000
```

There the difference is −2646.8733 − (−2682.2623) = 35.389 eV. The error bar is √(0.008² + 0.002²), which is rounded to 0.01 eV.

Against the pure elements, with E_F = 0, E_f = 35.397 + (−26.193) = 9.20 ± 0.01 eV. It becomes 9.20 + (−4.94) = 4.26 eV when O-rich and 9.20 + (−3.69) = 5.51 eV when O-poor. The first start shown for this charge has a formation energy lower by 0.853 eV, and that one counts.

##### Charge −1

VASP printed this energy after each step of the relaxation, in eV, and then these last iterations.

```
   1 F= -.26431519E+04 E0= -.26431519E+04  d E =-.518161E-04  mag=     0.9967
   1 F= -.26441488E+04 E0= -.26441488E+04  d E =-.264415E+04  mag=     1.0002
   2 F= -.26443079E+04 E0= -.26443079E+04  d E =-.264431E+04  mag=     1.0001
   3 F= -.26444023E+04 E0= -.26444023E+04  d E =-.264440E+04  mag=     1.0000
   4 F= -.26444385E+04 E0= -.26444385E+04  d E =-.264444E+04  mag=     1.0000
   5 F= -.26444486E+04 E0= -.26444486E+04  d E =-.264445E+04  mag=     1.0000
   6 F= -.26444536E+04 E0= -.26444536E+04  d E =-.264445E+04  mag=     1.0000
   7 F= -.26444544E+04 E0= -.26444544E+04  d E =-.264445E+04  mag=     1.0000
   8 F= -.26444553E+04 E0= -.26444553E+04  d E =-.264446E+04  mag=     1.0000
   1 F= -.26444555E+04 E0= -.26444555E+04  d E =-.465821E-27  mag=     1.0000

       N       E                     dE             d eps       ncg     rms          rms(c)
...
DAV:   2    -0.264450261606E+04    0.67075E-01   -0.46124E-01  2408   0.155E+00    0.107E+00
DAV:   3    -0.264445739275E+04    0.45223E-01   -0.11206E-01  2808   0.120E+00    0.402E-01
DAV:   4    -0.264445633596E+04    0.10568E-02   -0.81025E-02  2944   0.820E-01    0.292E-01
DAV:   5    -0.264445603109E+04    0.30487E-03   -0.17998E-02  2864   0.309E-01    0.175E-01
DAV:   6    -0.264445573274E+04    0.29835E-03   -0.38748E-03  1920   0.146E-01    0.909E-02
DAV:   7    -0.264445554518E+04    0.18756E-03   -0.85024E-04  1512   0.102E-01
   1 F= -.26444555E+04 E0= -.26444555E+04  d E =-.465821E-27  mag=     1.0000

  free  energy   TOTEN  =     -2644.45554518 eV
  energy  without entropy=    -2644.45554518  energy(sigma->0) =    -2644.45554518
```

It has 1 hole more than the nominal charges would give. It started from the perfect crystal's positions, with the bonds round one or two ions bent to hold the extra charge, slightly shaken. In 10 steps F fell by 1.30 eV, E0 ended at −2644.4556 eV, and the largest force ended at 0.044 eV/Å. The cell's moment is 1.00 μB. The relaxation and the second sampling of k took 91 min of wall time on 16 CPU cores.

Its atoms are O 1 to 40, Ca 41 to 48, Br 49 to 64, Ba 65 to 71 and Pb 72 to 103. These are the relaxed atoms nearest to the defect, and any others that moved far or hold much spin, with the moments that VASP found in their spheres.

| Atom | From the defect (Å) | Offset x, y, z (Å) | Moved (Å) | Moment (μB) |
|---|---|---|---|---|
| O24 | 2.94 | 1.92 −1.57 1.56 | 0.21 | 0.11 |
| O30 | 2.94 | 1.92 1.58 1.56 | 0.21 | 0.11 |
| O8 | 2.95 | 1.67 1.77 −1.67 | 0.24 | 0.07 |
| O1 | 2.95 | 1.68 −1.77 −1.67 | 0.25 | 0.07 |
| O2 | 3.15 | −3.15 0.00 −0.06 | 0.36 | 0.00 |
| Br57 | 3.63 | −1.66 −1.96 2.56 | 0.06 | 0.00 |
| Br60 | 3.63 | −1.66 1.97 2.56 | 0.06 | 0.00 |
| Pb79 | 3.73 | 3.15 2.00 −0.12 | 0.07 | 0.09 |
| Pb72 | 3.74 | 3.16 −2.00 −0.12 | 0.07 | 0.08 |
| Ca41 | 3.83 | 2.54 0.00 −2.87 | 0.08 | 0.00 |
| O12 | 3.98 | 3.93 0.00 −0.59 | 0.10 | 0.15 |
| Pb87 | 4.03 | −3.42 2.06 −0.56 | 0.04 | 0.00 |
| Pb80 | 4.03 | −3.42 −2.06 −0.56 | 0.04 | 0.00 |
| Ca45 | 4.07 | 2.60 0.00 3.13 | 0.03 | 0.00 |

VASP's levels round the last filled one were these, in eV.

```
 spin component 1
 k-point     1 :       0.2300   -0.2300   -0.2500
  band No.  band energies     occupation
    471       2.3175      1.00000
    472       2.3517      1.00000
    473       2.3981      1.00000
    474       2.4236      1.00000
    475       2.4527      1.00000
    476       2.4760      1.00000
    477       5.4959      0.00000
    478       5.5358      0.00000
    479       5.5613      0.00000
    480       5.5935      0.00000
    481       5.6260      0.00000
    482       5.6617      0.00000
 spin component 2
 k-point     1 :       0.2300   -0.2300   -0.2500
  band No.  band energies     occupation
    470       2.3228      1.00000
    471       2.3344      1.00000
    472       2.3799      1.00000
    473       2.4033      1.00000
    474       2.4356      1.00000
    475       2.4778      1.00000
    476       2.8736      0.00000
    477       5.5058      0.00000
    478       5.5404      0.00000
    479       5.5643      0.00000
    480       5.5984      0.00000
    481       5.6367      0.00000
```

The mean potential at the atoms differs from the perfect cell's so that +0.152 eV is added to each, and the perfect cell's highest filled level, 2.606 eV, is taken away. The shares are from VASP's projections on the atoms.

| Spin | Band | Level (eV) | Filling | Atoms spanned | Largest shares |
|---|---|---|---|---|---|
| up | 476 | 0.02 | 1.00 | 33.5 | O22 6%, Pb103 6%, Pb96 5% |
| up | 477 | 3.04 | 0.00 | 37.6 | Pb83 8%, Pb84 7%, Pb74 6% |
| down | 475 | 0.02 | 1.00 | 33.7 | O22 5%, Pb103 5%, O2 5% |
| down | 476 | 0.42 | 0.00 | 9.9 | O12 16%, Pb79 15%, Pb72 14% |

VASP's potentials at the atoms were these, in eV.

```
       1 -74.5963       2 -73.9639       3 -74.6617       4 -74.5960       5 -74.6794
       6 -74.3990       7 -74.6550       8 -74.6133       9 -74.6717      10 -74.5881
      11 -74.5376      12 -74.8390      13 -74.7288      14 -74.4652      15 -74.7096
      16 -74.3273      17 -74.7262      18 -74.5314      19 -74.7072      20 -74.4563
      21 -74.5790      22 -74.2895      23 -74.6763      24 -74.6844      25 -74.6545
      26 -74.3693      27 -74.6675      28 -74.5737      29 -74.6467      30 -74.7077
      31 -74.5628      32 -74.3247      33 -74.7044      34 -74.5836      35 -74.7117
      36 -74.3239      37 -74.7028      38 -74.5539      39 -74.7076      40 -74.5780
      41 -48.3733      42 -48.4250      43 -48.3612      44 -48.4694      45 -48.2241
      46 -48.4085      47 -48.2067      48 -48.4454      49 -66.8423      50 -67.0883
      51 -67.0885      52 -66.8418      53 -66.9254      54 -67.0583      55 -67.0576
      56 -66.9195      57 -66.7033      58 -67.0532      59 -67.0496      60 -66.7013
      61 -66.9201      62 -67.0521      63 -67.0471      64 -66.9215      65 -40.5304
      66 -40.3035      67 -40.5123      68 -40.3129      69 -40.4953      70 -40.3689
      71 -40.5113      72 -99.1566      73 -99.1151      74 -99.5519      75 -99.6506
      76 -99.6446      77 -99.5507      78 -99.1103      79 -99.1752      80 -98.8970
      81 -99.1682      82 -99.5726      83 -99.7328      84 -99.7306      85 -99.5651
      86 -99.1630      87 -98.8903      88 -99.0822      89 -99.1086      90 -99.5265
      91 -99.6820      92 -99.6732      93 -99.5276      94 -99.1008      95 -99.0757
      96 -99.0305      97 -99.1434      98 -99.5151      99 -99.7068     100 -99.7012
     101 -99.5077     102 -99.1417     103 -99.0227
```

The point-charge model gives +0.119 eV for the images. Beyond 5.96 Å the 70 far atoms' potentials differ from the model's by +0.142 V, with a scatter of 0.051 V. So E_corr = 0.119 − (−1)(0.142) = +0.260 eV.

E_defect − E_perfect = −2644.4556 − (−2682.3481) = 37.893 eV.

With the second sampling of k the same atoms gave this.

```
   1 F= -.26443732E+04 E0= -.26443732E+04  d E =-.410282E-35  mag=     1.0000
```

There the difference is −2644.3732 − (−2682.2623) = 37.889 eV. The error bar is √(0.003² + 0.051² + 0.001²), which is rounded to 0.05 eV.

Against the pure elements, with E_F = 0, E_f = 37.893 + (0.260) + (−26.193) + (−1)(2.330) = 9.63 ± 0.05 eV. It becomes 9.63 + (−4.94) = 4.69 eV when O-rich and 9.63 + (−3.69) = 5.94 eV when O-poor.

##### Charge −2

VASP printed this energy after each step of the relaxation, in eV, and then these last iterations.

```
   1 F= -.26407422E+04 E0= -.26407422E+04  d E =-.707410E-25
   1 F= -.26412389E+04 E0= -.26412389E+04  d E =-.264124E+04
   2 F= -.26415951E+04 E0= -.26415951E+04  d E =-.264160E+04
   3 F= -.26416235E+04 E0= -.26416235E+04  d E =-.264162E+04
   4 F= -.26416546E+04 E0= -.26416546E+04  d E =-.264165E+04
   5 F= -.26416589E+04 E0= -.26416589E+04  d E =-.264166E+04
   6 F= -.26416625E+04 E0= -.26416625E+04  d E =-.264166E+04
   1 F= -.26416626E+04 E0= -.26416626E+04  d E =-.245442E-46

       N       E                     dE             d eps       ncg     rms          rms(c)
...
DAV:   3    -0.264166432336E+04    0.13838E+00   -0.38480E-01  1400   0.193E+00    0.720E-01
DAV:   4    -0.264166409359E+04    0.22977E-03   -0.24016E-01  1328   0.114E+00    0.531E-01
DAV:   5    -0.264166330504E+04    0.78856E-03   -0.74377E-02  1464   0.571E-01    0.300E-01
DAV:   6    -0.264166269836E+04    0.60667E-03   -0.11768E-02  1152   0.245E-01    0.179E-01
DAV:   7    -0.264166268788E+04    0.10487E-04   -0.46742E-03  1096   0.152E-01    0.963E-02
DAV:   8    -0.264166263358E+04    0.54302E-04   -0.79866E-04   736   0.893E-02
   1 F= -.26416626E+04 E0= -.26416626E+04  d E =-.245442E-46

  free  energy   TOTEN  =     -2641.66263358 eV
  energy  without entropy=    -2641.66263358  energy(sigma->0) =    -2641.66263358
```

At this charge every ion could keep its nominal one. It started from the perfect crystal's positions, slightly shaken. In 8 steps F fell by 0.92 eV, E0 ended at −2641.6626 eV, and the largest force ended at 0.041 eV/Å. Its electrons are even in number, and this run had no unpaired spins. The relaxation and the second sampling of k took 78 min of wall time on 16 CPU cores.

Its atoms are O 1 to 40, Ca 41 to 48, Br 49 to 64, Ba 65 to 71 and Pb 72 to 103. These are the relaxed atoms nearest to the defect, and any others that moved far.

| Atom | From the defect (Å) | Offset x, y, z (Å) | Moved (Å) |
|---|---|---|---|
| O1 | 2.96 | 1.65 −1.82 −1.64 | 0.26 |
| O8 | 2.96 | 1.66 1.83 −1.64 | 0.26 |
| O24 | 2.99 | 1.98 −1.61 1.56 | 0.27 |
| O30 | 2.99 | 1.98 1.61 1.56 | 0.27 |
| O2 | 3.14 | −3.13 0.00 −0.07 | 0.34 |
| Br60 | 3.63 | −1.68 1.98 2.54 | 0.08 |
| Br57 | 3.63 | −1.68 −1.97 2.54 | 0.08 |
| Ca41 | 3.71 | 2.49 0.00 −2.75 | 0.17 |
| Pb72 | 3.85 | 3.24 −2.07 −0.14 | 0.06 |
| Pb79 | 3.85 | 3.24 2.07 −0.14 | 0.06 |
| O12 | 3.94 | 3.88 0.00 −0.66 | 0.06 |
| Ca45 | 4.00 | 2.57 0.00 3.07 | 0.06 |
| Pb87 | 4.05 | −3.44 2.05 −0.56 | 0.02 |
| Pb80 | 4.05 | −3.45 −2.05 −0.56 | 0.02 |

VASP's levels round the last filled one were these, in eV.

```
 k-point     1 :       0.2300   -0.2300   -0.2500
  band No.  band energies     occupation
    471       2.3252      2.00000
    472       2.3681      2.00000
    473       2.3914      2.00000
    474       2.4465      2.00000
    475       2.4540      2.00000
    476       2.7278      2.00000
    477       5.4725      0.00000
    478       5.5139      0.00000
    479       5.5451      0.00000
    480       5.5874      0.00000
    481       5.6086      0.00000
    482       5.6564      0.00000
```

The mean potential at the atoms differs from the perfect cell's so that +0.134 eV is added to each, and the perfect cell's highest filled level, 2.606 eV, is taken away. The shares are from VASP's projections on the atoms.

| Band | Level (eV) | Filling | Atoms spanned | Largest shares |
|---|---|---|---|---|
| 476 | 0.26 | 1.00 | 11.1 | O12 15%, Pb79 13%, Pb72 12% |
| 477 | 3.00 | 0.00 | 31.1 | Pb100 11%, Pb99 10%, Pb83 3% |

VASP's potentials at the atoms were these, in eV.

```
       1 -74.2523       2 -73.9979       3 -74.6772       4 -74.5022       5 -74.7037
       6 -74.4387       7 -74.6758       8 -74.2505       9 -74.7041      10 -74.5030
      11 -74.5671      12 -74.0632      13 -74.7552      14 -74.5052      15 -74.7535
      16 -74.3776      17 -74.7537      18 -74.5661      19 -74.7523      20 -74.5034
      21 -74.4812      22 -74.3312      23 -74.7039      24 -74.2253      25 -74.6770
      26 -74.3990      27 -74.7032      28 -74.4803      29 -74.6760      30 -74.2250
      31 -74.5969      32 -74.2869      33 -74.7612      34 -74.6143      35 -74.7641
      36 -74.3515      37 -74.7595      38 -74.5971      39 -74.7635      40 -74.6141
      41 -48.1373      42 -48.4545      43 -48.4030      44 -48.5325      45 -48.0694
      46 -48.4576      47 -48.2446      48 -48.5171      49 -66.8364      50 -67.0589
      51 -67.0563      52 -66.8384      53 -66.9218      54 -67.0673      55 -67.0675
      56 -66.9230      57 -66.6664      58 -67.0995      59 -67.0987      60 -66.6678
      61 -66.9216      62 -67.1101      63 -67.1124      64 -66.9211      65 -40.5576
      66 -40.3593      67 -40.6041      68 -40.2732      69 -40.5606      70 -40.4192
      71 -40.6074      72 -98.7007      73 -99.1676      74 -99.4371      75 -99.6849
      76 -99.6836      77 -99.4364      78 -99.1672      79 -98.6979      80 -98.9369
      81 -99.2253      82 -99.6109      83 -99.7429      84 -99.7428      85 -99.6103
      86 -99.2242      87 -98.9357      88 -99.0220      89 -99.1491      90 -99.3895
      91 -99.7211      92 -99.7201      93 -99.3885      94 -99.1484      95 -99.0221
      96 -99.0717      97 -99.2083      98 -99.5625      99 -99.7786     100 -99.7771
     101 -99.5607     102 -99.2070     103 -99.0715
```

The point-charge model gives +0.474 eV for the images. Beyond 5.96 Å the 70 far atoms' potentials differ from the model's by +0.136 V, with a scatter of 0.049 V. So E_corr = 0.474 − (−2)(0.136) = +0.746 eV.

E_defect − E_perfect = −2641.6626 − (−2682.3481) = 40.685 eV.

With the second sampling of k the same atoms gave this.

```
   1 F= -.26415753E+04 E0= -.26415753E+04  d E =-.300656E-12
```

There the difference is −2641.5753 − (−2682.2623) = 40.687 eV. The error bar is √(0.001² + 0.099² + 0.001²), which is rounded to 0.10 eV.

Against the pure elements, with E_F = 0, E_f = 40.685 + (0.746) + (−26.193) + (−2)(2.330) = 10.58 ± 0.10 eV. It becomes 10.58 + (−4.94) = 5.64 eV when O-rich and 10.58 + (−3.69) = 6.88 eV when O-poor.

##### Its transition levels

Its lowest states cross where E_F = (10.58 − (8.35))/2 = 1.11 eV, from 0 to −2.

#### The Ba interstitial, from void 5

##### Charge +2

VASP printed this energy after each step of the relaxation, in eV, and then these last iterations.

```
   1 F= -.27177943E+04 E0= -.27177943E+04  d E =-.222509E-40
   1 F= -.27179588E+04 E0= -.27179588E+04  d E =-.271796E+04
   2 F= -.27180915E+04 E0= -.27180915E+04  d E =-.271809E+04
   3 F= -.27180952E+04 E0= -.27180952E+04  d E =-.271810E+04
   4 F= -.27181363E+04 E0= -.27181363E+04  d E =-.271814E+04
   5 F= -.27181401E+04 E0= -.27181401E+04  d E =-.271814E+04
   6 F= -.27181460E+04 E0= -.27181460E+04  d E =-.271815E+04
   7 F= -.27181456E+04 E0= -.27181456E+04  d E =-.271815E+04
   8 F= -.27181479E+04 E0= -.27181479E+04  d E =-.271815E+04
   9 F= -.27181483E+04 E0= -.27181483E+04  d E =-.271815E+04
  10 F= -.27181495E+04 E0= -.27181495E+04  d E =-.271815E+04
   1 F= -.27181494E+04 E0= -.27181494E+04  d E =-.220872E-44

       N       E                     dE             d eps       ncg     rms          rms(c)
...
DAV:   2    -0.271818958780E+04    0.64175E-01   -0.44398E-01  1224   0.150E+00    0.115E+00
DAV:   3    -0.271814749409E+04    0.42094E-01   -0.11012E-01  1320   0.988E-01    0.433E-01
DAV:   4    -0.271814962764E+04   -0.21336E-02   -0.82698E-02  1432   0.689E-01    0.299E-01
DAV:   5    -0.271814931786E+04    0.30978E-03   -0.14627E-02  1456   0.280E-01    0.192E-01
DAV:   6    -0.271814942858E+04   -0.11072E-03   -0.44348E-03   952   0.113E-01    0.101E-01
DAV:   7    -0.271814944856E+04   -0.19983E-04   -0.10822E-03   808   0.914E-02
   1 F= -.27181494E+04 E0= -.27181494E+04  d E =-.220872E-44

  free  energy   TOTEN  =     -2718.14944856 eV
  energy  without entropy=    -2718.14944856  energy(sigma->0) =    -2718.14944856
```

At this charge every ion could keep its nominal one. It started from PET-MAD's structure, slightly shaken. In 12 steps F fell by 0.36 eV, E0 ended at −2718.1494 eV, and the largest force ended at 0.041 eV/Å. Its electrons are even in number, and this run had no unpaired spins. The relaxation and the second sampling of k took 48 min of wall time on 16 CPU cores.

Its atoms are O 1 to 40, Ca 41 to 48, Br 49 to 64, Ba 65 to 73 and Pb 74 to 105. These are the relaxed atoms nearest to the defect, and any others that moved far.

| Atom | From the defect (Å) | Offset x, y, z (Å) | Moved (Å) |
|---|---|---|---|
| Ba73 (the defect's) | 0.00 | 0.00 0.00 0.00 |  |
| O1 | 2.67 | 1.81 −1.57 1.18 | 0.14 |
| O8 | 2.68 | 1.82 1.57 1.18 | 0.13 |
| O2 | 2.69 | −1.92 0.00 1.89 | 0.89 |
| O10 | 2.95 | 1.98 1.44 −1.65 | 0.24 |
| O4 | 2.95 | 1.98 −1.44 −1.65 | 0.24 |
| Br52 | 3.02 | −1.40 2.52 −0.92 | 0.67 |
| Br49 | 3.02 | −1.40 −2.52 −0.92 | 0.67 |
| Ca41 | 3.22 | 3.22 0.00 −0.08 | 0.17 |
| Ba65 | 3.36 | 0.54 0.00 3.31 | 0.56 |
| Pb79 | 3.57 | 1.61 3.17 −0.34 | 0.15 |
| Pb76 | 3.58 | 1.61 −3.17 −0.34 | 0.15 |
| Ba69 | 3.62 | 0.33 0.00 −3.60 | 0.41 |
| Ca43 | 3.88 | −3.74 0.00 −1.04 | 0.16 |

These pairs are much closer than any of their kind in the perfect crystal: Ca–Ba at 3.22 Å, Ba–Ba at 3.36 Å, Ba–Ba at 3.62 Å and Ba–Ba at 5.02 Å.

VASP's levels round the last filled one were these, in eV.

```
 k-point     1 :       0.2300   -0.2300   -0.2500
  band No.  band energies     occupation
    479       2.5567      2.00000
    480       2.6704      2.00000
    481       2.6985      2.00000
    482       2.7526      2.00000
    483       2.7710      2.00000
    484       2.9400      2.00000
    485       5.4316      0.00000
    486       5.6027      0.00000
    487       5.6711      0.00000
    488       5.7320      0.00000
    489       5.7947      0.00000
    490       5.8227      0.00000
```

The mean potential at the atoms differs from the perfect cell's so that −0.113 eV is added to each, and the perfect cell's highest filled level, 2.606 eV, is taken away. The shares are from VASP's projections on the atoms.

| Band | Level (eV) | Filling | Atoms spanned | Largest shares |
|---|---|---|---|---|
| 484 | 0.22 | 1.00 | 10.8 | O16 18%, Pb80 14%, Pb75 14% |
| 485 | 2.71 | 0.00 | 11.3 | Pb79 20%, Pb76 19%, Pb88 4% |
| 486 | 2.88 | 0.00 | 11.5 | Pb76 20%, Pb79 20%, Pb88 4% |

VASP's potentials at the atoms were these, in eV.

```
       1 -74.6435       2 -74.3389       3 -74.2216       4 -74.5879       5 -74.1575
       6 -73.9738       7 -74.2238       8 -74.6747       9 -74.1560      10 -74.6119
      11 -74.4085      12 -74.2370      13 -74.2601      14 -74.4170      15 -74.2577
      16 -73.8828      17 -74.2756      18 -74.4078      19 -74.2711      20 -74.4381
      21 -74.5722      22 -74.0712      23 -74.1953      24 -74.6087      25 -74.2391
      26 -73.9362      27 -74.2013      28 -74.5733      29 -74.2512      30 -74.6312
      31 -74.3696      32 -74.2447      33 -74.2294      34 -74.3783      35 -74.2442
      36 -73.9220      37 -74.2422      38 -74.3774      39 -74.2533      40 -74.3771
      41 -48.7296      42 -47.9081      43 -48.1608      44 -47.9465      45 -48.3042
      46 -47.8410      47 -48.0993      48 -47.9332      49 -67.1119      50 -66.6304
      51 -66.6317      52 -67.1157      53 -66.8401      54 -66.6002      55 -66.6012
      56 -66.8442      57 -66.9626      58 -66.6203      59 -66.6205      60 -66.9684
      61 -66.7187      62 -66.5937      63 -66.5960      64 -66.7180      65 -40.4171
      66 -39.9579      67 -40.2793      68 -39.9043      69 -40.6003      70 -39.9280
      71 -40.1002      72 -39.9291      73 -40.8040      74 -99.0102      75 -98.5433
      76 -99.7210      77 -99.2088      78 -99.2123      79 -99.7246      80 -98.5441
      81 -99.0137      82 -98.9004      83 -98.6744      84 -99.3590      85 -99.2213
      86 -99.2252      87 -99.3597      88 -98.6747      89 -98.9034      90 -98.9742
      91 -98.6240      92 -99.5113      93 -99.1346      94 -99.1357      95 -99.5137
      96 -98.6264      97 -98.9753      98 -98.7852      99 -98.6520     100 -99.3656
     101 -99.1923     102 -99.1949     103 -99.3684     104 -98.6535     105 -98.7860
```

The point-charge model gives +0.474 eV for the images. Beyond 5.96 Å the 64 far atoms' potentials differ from the model's by −0.128 V, with a scatter of 0.082 V. So E_corr = 0.474 − (+2)(−0.128) = +0.731 eV.

E_defect − E_perfect = −2718.1494 − (−2682.3481) = −35.801 eV.

With the second sampling of k the same atoms gave this.

```
   1 F= -.27180551E+04 E0= -.27180551E+04  d E =-.245308E-55
```

There the difference is −2718.0551 − (−2682.2623) = −35.793 eV. The error bar is √(0.009² + 0.164² + 0.001²), which is rounded to 0.17 eV.

Against the pure elements, with E_F = 0, E_f = −35.801 + (0.731) − (−26.193) + (+2)(2.330) = −4.22 ± 0.17 eV. It becomes −4.22 − (−4.94) = 0.73 eV when O-rich and −4.22 − (−3.69) = −0.52 eV when O-poor.

##### Charge +1

VASP printed this energy after each step of the relaxation, in eV, and then these last iterations.

```
   1 F= -.27120966E+04 E0= -.27120966E+04  d E =-.297041E-11  mag=     1.0000
   1 F= -.27124779E+04 E0= -.27124779E+04  d E =-.271248E+04  mag=     1.0000
   2 F= -.27127540E+04 E0= -.27127540E+04  d E =-.271275E+04  mag=     1.0000
   3 F= -.27128549E+04 E0= -.27128549E+04  d E =-.271285E+04  mag=     1.0000
   4 F= -.27130120E+04 E0= -.27130120E+04  d E =-.271301E+04  mag=     1.0000
   5 F= -.27130350E+04 E0= -.27130350E+04  d E =-.271304E+04  mag=     1.0000
   6 F= -.27130632E+04 E0= -.27130632E+04  d E =-.271306E+04  mag=     1.0000
   7 F= -.27130647E+04 E0= -.27130647E+04  d E =-.271306E+04  mag=     1.0000
   8 F= -.27130777E+04 E0= -.27130777E+04  d E =-.271308E+04  mag=     1.0000
   9 F= -.27130814E+04 E0= -.27130814E+04  d E =-.271308E+04  mag=     1.0000
  10 F= -.27130880E+04 E0= -.27130880E+04  d E =-.271309E+04  mag=     1.0000
  11 F= -.27130929E+04 E0= -.27130929E+04  d E =-.271309E+04  mag=     1.0000
  12 F= -.27130967E+04 E0= -.27130967E+04  d E =-.271310E+04  mag=     1.0000
  13 F= -.27130980E+04 E0= -.27130980E+04  d E =-.271310E+04  mag=     1.0000
  14 F= -.27130991E+04 E0= -.27130991E+04  d E =-.271310E+04  mag=     1.0000
   1 F= -.27130994E+04 E0= -.27130994E+04  d E =-.929296E-19  mag=     1.0000

       N       E                     dE             d eps       ncg     rms          rms(c)
...
DAV:   4    -0.271310160315E+04    0.64500E-02   -0.16349E-01  2944   0.108E+00    0.415E-01
DAV:   5    -0.271310086886E+04    0.73428E-03   -0.54717E-02  2952   0.526E-01    0.245E-01
DAV:   6    -0.271309979554E+04    0.10733E-02   -0.94898E-03  2504   0.244E-01    0.160E-01
DAV:   7    -0.271309972021E+04    0.75332E-04   -0.11001E-02  2456   0.216E-01    0.142E-01
DAV:   8    -0.271309938531E+04    0.33490E-03   -0.20041E-03  1984   0.110E-01    0.652E-02
DAV:   9    -0.271309937309E+04    0.12224E-04   -0.96527E-04  1704   0.698E-02
   1 F= -.27130994E+04 E0= -.27130994E+04  d E =-.929296E-19  mag=     1.0000

  free  energy   TOTEN  =     -2713.09937309 eV
  energy  without entropy=    -2713.09937309  energy(sigma->0) =    -2713.09937309
```

It has 1 electron more than the nominal charges would give. It started from PET-MAD's structure, with the bonds round one or two ions bent to hold the extra charge, slightly shaken. In 16 steps F fell by 1.00 eV, E0 ended at −2713.0994 eV, and the largest force ended at 0.022 eV/Å. The cell's moment is 1.00 μB. The relaxation and the second sampling of k took 121 min of wall time on 16 CPU cores.

Its atoms are O 1 to 40, Ca 41 to 48, Br 49 to 64, Ba 65 to 73 and Pb 74 to 105. These are the relaxed atoms nearest to the defect, and any others that moved far or hold much spin, with the moments that VASP found in their spheres.

| Atom | From the defect (Å) | Offset x, y, z (Å) | Moved (Å) | Moment (μB) |
|---|---|---|---|---|
| Ba73 (the defect's) | 0.00 | 0.00 0.00 0.00 |  | 0.02 |
| O1 | 2.58 | 1.88 −1.23 1.27 | 0.19 | 0.02 |
| O2 | 2.74 | −1.95 0.27 1.91 | 0.83 | 0.00 |
| O4 | 2.74 | 1.90 −1.12 −1.63 | 0.33 | 0.01 |
| O8 | 2.81 | 1.78 1.82 1.18 | 0.18 | 0.00 |
| Br49 | 3.05 | −1.82 −2.18 −1.10 | 0.91 | 0.02 |
| Br52 | 3.09 | −1.36 2.59 −1.00 | 0.52 | 0.00 |
| O10 | 3.13 | 2.01 1.73 −1.66 | 0.21 | 0.00 |
| Ca41 | 3.22 | 3.21 0.28 −0.07 | 0.17 | 0.00 |
| Ba65 | 3.35 | 0.56 0.32 3.29 | 0.58 | 0.00 |
| Pb76 | 3.45 | 1.78 −2.95 −0.24 | 0.35 | 0.25 |
| Ba69 | 3.62 | 0.29 0.34 −3.59 | 0.39 | 0.00 |
| Pb79 | 3.74 | 1.53 3.40 −0.33 | 0.11 | 0.00 |
| Ca43 | 3.94 | −3.76 0.31 −1.15 | 0.20 | 0.00 |

These pairs are much closer than any of their kind in the perfect crystal: Ca–Ba at 3.22 Å, Ba–Ba at 3.35 Å, Ba–Ba at 3.62 Å and Ba–Ba at 5.06 Å.

VASP's levels round the last filled one were these, in eV.

```
 spin component 1
 k-point     1 :       0.2300   -0.2300   -0.2500
  band No.  band energies     occupation
    480       2.6516      1.00000
    481       2.6736      1.00000
    482       2.7344      1.00000
    483       2.7507      1.00000
    484       2.8892      1.00000
    485       4.7900      1.00000
    486       5.5768      0.00000
    487       5.6416      0.00000
    488       5.6944      0.00000
    489       5.7356      0.00000
    490       5.7819      0.00000
    491       5.8449      0.00000
 spin component 2
 k-point     1 :       0.2300   -0.2300   -0.2500
  band No.  band energies     occupation
    479       2.5485      1.00000
    480       2.6607      1.00000
    481       2.6770      1.00000
    482       2.7403      1.00000
    483       2.7714      1.00000
    484       2.8919      1.00000
    485       5.5328      0.00000
    486       5.6456      0.00000
    487       5.6983      0.00000
    488       5.7214      0.00000
    489       5.7676      0.00000
    490       5.8044      0.00000
```

The mean potential at the atoms differs from the perfect cell's so that −0.117 eV is added to each, and the perfect cell's highest filled level, 2.606 eV, is taken away. The shares are from VASP's projections on the atoms.

| Spin | Band | Level (eV) | Filling | Atoms spanned | Largest shares |
|---|---|---|---|---|---|
| up | 484 | 0.17 | 1.00 | 11.8 | O16 17%, Pb75 15%, Pb80 11% |
| up | 485 | 2.07 | 1.00 | 4.2 | Pb76 47%, Pb83 7%, Br49 4% |
| up | 486 | 2.85 | 0.00 | 9.7 | Pb79 29%, Pb88 6%, Br52 5% |
| up | 487 | 2.92 | 0.00 | 35.1 | Pb95 8%, Pb79 8%, Pb92 6% |
| down | 484 | 0.17 | 1.00 | 11.8 | O16 17%, Pb75 15%, Pb80 11% |
| down | 485 | 2.81 | 0.00 | 13.5 | Pb79 24%, Pb76 7%, Br52 5% |
| down | 486 | 2.92 | 0.00 | 32.4 | Pb95 11%, Pb92 7%, Pb79 5% |

VASP's potentials at the atoms were these, in eV.

```
       1 -74.4449       2 -74.3225       3 -74.1939       4 -74.3028       5 -74.1846
       6 -73.9343       7 -74.2991       8 -74.6261       9 -74.2663      10 -74.6000
      11 -74.2964      12 -74.1940      13 -74.2705      14 -74.4362      15 -74.2745
      16 -73.9128      17 -74.3281      18 -74.4361      19 -74.3512      20 -74.4559
      21 -74.5227      22 -74.0372      23 -74.1542      24 -74.5396      25 -74.1557
      26 -73.9839      27 -74.2976      28 -74.6080      29 -74.3245      30 -74.6651
      31 -74.3263      32 -74.1787      33 -74.2618      34 -74.2772      35 -74.1797
      36 -73.9550      37 -74.3250      38 -74.4156      39 -74.2984      40 -74.4079
      41 -48.6500      42 -47.9284      43 -48.1582      44 -47.9815      45 -48.2876
      46 -47.9050      47 -48.1462      48 -47.9803      49 -66.8077      50 -66.6294
      51 -66.7007      52 -67.1652      53 -66.7157      54 -66.6180      55 -66.6871
      56 -66.8651      57 -66.9378      58 -66.6354      59 -66.6917      60 -67.0117
      61 -66.7078      62 -66.5927      63 -66.6737      64 -66.7839      65 -40.3286
      66 -40.0001      67 -40.1778      68 -39.9430      69 -40.5798      70 -39.9943
      71 -40.0412      72 -40.0099      73 -40.7194      74 -98.9107      75 -98.5634
      76 -98.8519      77 -99.1746      78 -99.2971      79 -99.6558      80 -98.6493
      81 -99.0620      82 -98.8864      83 -98.6004      84 -99.2930      85 -99.2509
      86 -99.3245      87 -99.4029      88 -98.7144      89 -98.9414      90 -98.8948
      91 -98.6374      92 -99.5019      93 -99.1574      94 -99.2478      95 -99.5707
      96 -98.7215      97 -98.9810      98 -98.7170      99 -98.6945     100 -99.3838
     101 -99.2057     102 -99.2908     103 -99.4261     104 -98.7558     105 -98.7912
```

The point-charge model gives +0.119 eV for the images. Beyond 5.96 Å the 61 far atoms' potentials differ from the model's by −0.140 V, with a scatter of 0.085 V. So E_corr = 0.119 − (+1)(−0.140) = +0.259 eV.

E_defect − E_perfect = −2713.0994 − (−2682.3481) = −30.751 eV.

With the second sampling of k the same atoms gave this.

```
   1 F= -.27130165E+04 E0= -.27130165E+04  d E =-.359267E-19  mag=     1.0000
```

There the difference is −2713.0165 − (−2682.2623) = −30.754 eV. The error bar is √(0.003² + 0.085² + 0.001²), which is rounded to 0.09 eV.

Against the pure elements, with E_F = 0, E_f = −30.751 + (0.259) − (−26.193) + (+1)(2.330) = −1.97 ± 0.09 eV. It becomes −1.97 − (−4.94) = 2.97 eV when O-rich and −1.97 − (−3.69) = 1.73 eV when O-poor.

##### Charge 0

VASP printed this energy after each step of the relaxation, in eV, and then these last iterations.

```
   1 F= -.27067373E+04 E0= -.27067319E+04  d E =-.108834E-01
   1 F= -.27071916E+04 E0= -.27071916E+04  d E =-.270719E+04
   2 F= -.27074434E+04 E0= -.27074434E+04  d E =-.270744E+04
   3 F= -.27075074E+04 E0= -.27075074E+04  d E =-.270751E+04
   4 F= -.27075491E+04 E0= -.27075491E+04  d E =-.270755E+04
   5 F= -.27075718E+04 E0= -.27075718E+04  d E =-.270757E+04
   6 F= -.27075953E+04 E0= -.27075953E+04  d E =-.270760E+04
   7 F= -.27076160E+04 E0= -.27076160E+04  d E =-.270762E+04
   8 F= -.27076255E+04 E0= -.27076255E+04  d E =-.270763E+04
   9 F= -.27076331E+04 E0= -.27076331E+04  d E =-.270763E+04
  10 F= -.27076360E+04 E0= -.27076360E+04  d E =-.270764E+04
  11 F= -.27076374E+04 E0= -.27076374E+04  d E =-.270764E+04
  12 F= -.27076319E+04 E0= -.27076319E+04  d E =-.270763E+04
  13 F= -.27076386E+04 E0= -.27076386E+04  d E =-.270764E+04
  14 F= -.27076350E+04 E0= -.27076350E+04  d E =-.270764E+04
  15 F= -.27076398E+04 E0= -.27076398E+04  d E =-.270764E+04
  16 F= -.27075902E+04 E0= -.27075902E+04  d E =-.270759E+04
  17 F= -.27076399E+04 E0= -.27076399E+04  d E =-.270764E+04
   1 F= -.27076388E+04 E0= -.27076388E+04  d E =-.155168E-13

       N       E                     dE             d eps       ncg     rms          rms(c)
...
DAV:   6    -0.270763862753E+04    0.51190E-03   -0.51514E-02  1464   0.466E-01    0.319E-01
DAV:   7    -0.270763977237E+04   -0.11448E-02   -0.25073E-02  1424   0.364E-01    0.278E-01
DAV:   8    -0.270763926979E+04    0.50258E-03   -0.32104E-02  1264   0.348E-01    0.169E-01
DAV:   9    -0.270763896258E+04    0.30720E-03   -0.18112E-02  1128   0.264E-01    0.113E-01
DAV:  10    -0.270763878324E+04    0.17934E-03   -0.62324E-03   720   0.155E-01    0.518E-02
DAV:  11    -0.270763880548E+04   -0.22236E-04   -0.11947E-03   640   0.834E-02
   1 F= -.27076388E+04 E0= -.27076388E+04  d E =-.155168E-13

  free  energy   TOTEN  =     -2707.63880548 eV
  energy  without entropy=    -2707.63880548  energy(sigma->0) =    -2707.63880548
```

It has 2 electrons more than the nominal charges would give. It started from PET-MAD's structure, slightly shaken. In 19 steps F fell by 0.90 eV, E0 ended at −2707.6388 eV, and the largest force ended at 0.037 eV/Å. Its electrons are even in number, and this run had no unpaired spins. The relaxation and the second sampling of k took 74 min of wall time on 16 CPU cores.

Its atoms are O 1 to 40, Ca 41 to 48, Br 49 to 64, Ba 65 to 73 and Pb 74 to 105. These are the relaxed atoms nearest to the defect, and any others that moved far.

| Atom | From the defect (Å) | Offset x, y, z (Å) | Moved (Å) |
|---|---|---|---|
| Ba73 (the defect's) | 0.00 | 0.00 0.00 0.00 |  |
| O1 | 2.70 | 1.89 −1.46 1.27 | 0.22 |
| O8 | 2.74 | 1.88 1.54 1.26 | 0.21 |
| O2 | 2.75 | −2.00 0.04 1.89 | 0.81 |
| O4 | 2.77 | 1.80 −1.36 −1.61 | 0.40 |
| O10 | 2.80 | 1.80 1.42 −1.60 | 0.40 |
| Br49 | 3.11 | −1.76 −2.20 −1.31 | 0.81 |
| Br52 | 3.13 | −1.72 2.26 −1.31 | 0.78 |
| Ca41 | 3.18 | 3.18 0.03 −0.06 | 0.24 |
| Ba65 | 3.31 | 0.55 0.04 3.26 | 0.62 |
| Pb76 | 3.48 | 1.51 −3.13 −0.22 | 0.28 |
| Pb79 | 3.51 | 1.48 3.17 −0.23 | 0.25 |
| Ba69 | 3.62 | 0.10 0.04 −3.62 | 0.43 |
| Ca43 | 4.06 | −3.84 0.04 −1.32 | 0.26 |
| O22 | 4.53 | −2.64 0.04 −3.68 | 0.36 |
| Pb90 | 4.98 | 3.30 −2.01 −3.15 | 0.37 |
| Pb97 | 5.01 | 3.29 2.08 −3.15 | 0.37 |

These pairs are much closer than any of their kind in the perfect crystal: Ca–Ba at 3.18 Å, Ba–Ba at 3.31 Å, Ba–Ba at 3.62 Å and Ba–Ba at 5.06 Å.

VASP's levels round the last filled one were these, in eV.

```
 k-point     1 :       0.2300   -0.2300   -0.2500
  band No.  band energies     occupation
    480       2.6185      2.00000
    481       2.6466      2.00000
    482       2.7126      2.00000
    483       2.7460      2.00000
    484       2.8208      2.00000
    485       5.1418      2.00000
    486       5.3702      0.00000
    487       5.5695      0.00000
    488       5.6775      0.00000
    489       5.6990      0.00000
    490       5.7390      0.00000
    491       5.8277      0.00000
```

The mean potential at the atoms differs from the perfect cell's so that −0.119 eV is added to each, and the perfect cell's highest filled level, 2.606 eV, is taken away. The shares are from VASP's projections on the atoms.

| Band | Level (eV) | Filling | Atoms spanned | Largest shares |
|---|---|---|---|---|
| 485 | 2.42 | 1.00 | 11 | Pb76 21%, Pb79 18%, Ba73 6% |
| 486 | 2.64 | 0.00 | 11.3 | Pb79 21%, Pb76 18%, Pb88 4% |
| 487 | 2.84 | 0.00 | 34.7 | Pb100 10%, Pb103 7%, Pb95 5% |

E_defect − E_perfect = −2707.6388 − (−2682.3481) = −25.291 eV.

With the second sampling of k the same atoms gave this.

```
   1 F= -.27075719E+04 E0= -.27075719E+04  d E =-.539896E-18
```

There the difference is −2707.5719 − (−2682.2623) = −25.310 eV. The error bar is √(0.019² + 0.003²), which is rounded to 0.02 eV.

Against the pure elements, with E_F = 0, E_f = −25.291 − (−26.193) = 0.90 ± 0.02 eV. It becomes 0.90 − (−4.94) = 5.85 eV when O-rich and 0.90 − (−3.69) = 4.60 eV when O-poor.

##### Its transition levels

Its lowest states cross where E_F = (−1.97 − (−4.22))/1 = 2.25 eV, from +2 to +1 and E_F = (0.90 − (−1.97))/1 = 2.87 eV, from +1 to 0.

#### The Ba-on-Ca antisite, on site Ca1

##### Charge +2, started with one Pb oxidised by two

VASP printed this energy after each step of the relaxation, in eV, and then these last iterations.

```
   1 F= -.26958741E+04 E0= -.26958741E+04  d E =-.100812E-25
   1 F= -.27030879E+04 E0= -.27030879E+04  d E =-.270309E+04
   2 F= -.27048049E+04 E0= -.27048049E+04  d E =-.270480E+04
   3 F= -.27054083E+04 E0= -.27054083E+04  d E =-.270541E+04
   4 F= -.27057372E+04 E0= -.27057372E+04  d E =-.270574E+04
   5 F= -.27058550E+04 E0= -.27058550E+04  d E =-.270585E+04
   6 F= -.27059520E+04 E0= -.27059520E+04  d E =-.270595E+04
   7 F= -.27059813E+04 E0= -.27059813E+04  d E =-.270598E+04
   8 F= -.27060059E+04 E0= -.27060059E+04  d E =-.270601E+04
   9 F= -.27060153E+04 E0= -.27060153E+04  d E =-.270602E+04
  10 F= -.27060243E+04 E0= -.27060243E+04  d E =-.270602E+04
  11 F= -.27060279E+04 E0= -.27060279E+04  d E =-.270603E+04
  12 F= -.27060318E+04 E0= -.27060318E+04  d E =-.270603E+04
  13 F= -.27060336E+04 E0= -.27060336E+04  d E =-.270603E+04
  14 F= -.27060359E+04 E0= -.27060359E+04  d E =-.270604E+04
  15 F= -.27060378E+04 E0= -.27060378E+04  d E =-.270604E+04
   1 F= -.27060391E+04 E0= -.27060391E+04  d E =-.492722E-14

       N       E                     dE             d eps       ncg     rms          rms(c)
...
DAV:   5    -0.270604040762E+04   -0.14316E-03   -0.61919E-02  1304   0.557E-01    0.424E-01
DAV:   6    -0.270603955075E+04    0.85687E-03   -0.17955E-02  1160   0.246E-01    0.191E-01
DAV:   7    -0.270603957628E+04   -0.25533E-04   -0.76314E-03  1384   0.187E-01    0.160E-01
DAV:   8    -0.270603906014E+04    0.51614E-03   -0.43835E-03  1096   0.193E-01    0.845E-02
DAV:   9    -0.270603929590E+04   -0.23575E-03   -0.38697E-03   896   0.117E-01    0.123E-01
DAV:  10    -0.270603909729E+04    0.19861E-03   -0.11429E-03   824   0.750E-02
   1 F= -.27060391E+04 E0= -.27060391E+04  d E =-.492722E-14

  free  energy   TOTEN  =     -2706.03909729 eV
  energy  without entropy=    -2706.03909729  energy(sigma->0) =    -2706.03909729
```

It has 2 holes more than the nominal charges would give. It started from the atoms of charge 0, with that cation's neighbours drawn in. In 17 steps F fell by 10.16 eV, E0 ended at −2706.0391 eV, and the largest force ended at 0.046 eV/Å. Its electrons are even in number, and this run had no unpaired spins. The relaxation and the second sampling of k took 53 min of wall time on 16 CPU cores.

Its atoms are O 1 to 40, Ca 41 to 47, Br 48 to 63, Ba 64 to 72 and Pb 73 to 104. These are the relaxed atoms nearest to the defect, and any others that moved far.

| Atom | From the defect (Å) | Offset x, y, z (Å) | Moved (Å) |
|---|---|---|---|
| Ba64 (the defect's) | 0.00 | 0.00 0.00 0.00 | 0.55 |
| O10 | 2.60 | −1.28 1.74 −1.45 | 0.55 |
| O4 | 2.63 | −1.25 −1.79 −1.45 | 0.44 |
| O8 | 2.68 | −1.28 1.71 1.62 | 0.26 |
| O1 | 2.70 | −1.38 −1.69 1.59 | 0.22 |
| O32 | 2.99 | 1.02 −0.03 −2.81 | 0.41 |
| O12 | 3.02 | 1.05 −0.02 2.83 | 0.12 |
| Br55 | 3.14 | 2.38 2.05 0.10 | 0.27 |
| Br52 | 3.25 | 2.13 −2.38 0.59 | 0.57 |
| Pb73 | 3.61 | 0.11 −1.89 3.07 | 0.43 |
| Pb96 | 3.63 | 0.34 2.10 −2.93 | 0.27 |
| Pb89 | 3.65 | 0.37 −2.14 −2.93 | 0.21 |
| Pb78 | 3.67 | −1.84 3.17 0.09 | 0.30 |
| Pb75 | 3.73 | −1.82 −3.25 0.04 | 0.24 |
| Ba65 | 4.30 | −2.97 0.11 3.10 | 0.40 |
| O21 | 4.87 | −1.19 −1.61 −4.43 | 0.30 |
| O24 | 5.02 | −1.26 −1.53 4.62 | 0.34 |
| Br49 | 5.60 | −0.33 −4.77 2.91 | 1.08 |
| Ca44 | 5.79 | −0.25 −0.01 −5.79 | 0.36 |
| Br60 | 6.22 | 1.94 −2.20 5.48 | 0.69 |
| Br50 | 6.60 | −0.85 5.77 3.09 | 0.30 |

These pairs are much closer than any of their kind in the perfect crystal: Ba–Ba at 4.05 Å, Ba–Ba at 4.30 Å, Ba–Ba at 4.76 Å and Ba–Ba at 4.97 Å.

VASP's levels round the last filled one were these, in eV.

```
 k-point     1 :       0.2300   -0.2300   -0.2500
  band No.  band energies     occupation
    474       2.5078      2.00000
    475       2.5707      2.00000
    476       2.6063      2.00000
    477       2.6362      2.00000
    478       2.6686      2.00000
    479       2.7167      2.00000
    480       2.9375      0.00000
    481       5.5304      0.00000
    482       5.6611      0.00000
    483       5.7023      0.00000
    484       5.7400      0.00000
    485       5.7847      0.00000
```

The mean potential at the atoms differs from the perfect cell's so that +0.003 eV is added to each, and the perfect cell's highest filled level, 2.606 eV, is taken away. The shares are from VASP's projections on the atoms.

| Band | Level (eV) | Filling | Atoms spanned | Largest shares |
|---|---|---|---|---|
| 479 | 0.11 | 1.00 | 22.6 | Pb98 8%, O26 8%, Pb82 8% |
| 480 | 0.33 | 0.00 | 7.3 | Pb73 29%, O12 14%, O1 10% |
| 481 | 2.93 | 0.00 | 10.6 | Pb76 27%, Pb99 8%, Pb81 6% |

VASP's potentials at the atoms were these, in eV.

```
       1 -75.2056       2 -74.1071       3 -74.4813       4 -74.6045       5 -74.4050
       6 -74.0711       7 -74.4180       8 -74.6050       9 -74.3695      10 -74.4675
      11 -74.4679      12 -75.2655      13 -74.2631      14 -74.4997      15 -74.2585
      16 -74.0613      17 -74.3872      18 -74.3950      19 -74.3431      20 -74.4389
      21 -74.7135      22 -74.0669      23 -74.4038      24 -75.3437      25 -74.4522
      26 -74.0177      27 -74.3723      28 -74.6171      29 -74.3851      30 -74.7915
      31 -74.4758      32 -74.1810      33 -74.3712      34 -74.4520      35 -74.3568
      36 -74.0376      37 -74.3377      38 -74.4293      39 -74.3989      40 -74.4055
      41 -48.1316      42 -48.1484      43 -48.0310      44 -48.4929      45 -48.0756
      46 -48.2017      47 -48.0482      48 -66.8084      49 -67.5527      50 -66.7971
      51 -66.7580      52 -67.1745      53 -66.6884      54 -66.7103      55 -66.8728
      56 -66.8294      57 -66.7037      58 -66.6996      59 -66.8001      60 -67.2946
      61 -66.7113      62 -66.6838      63 -66.8167      64 -39.7450      65 -40.4954
      66 -40.1667      67 -40.2494      68 -40.0863      69 -40.3993      70 -40.1079
      71 -40.2371      72 -40.0537      73-100.2033      74 -98.8144      75 -99.6432
      76 -99.5058      77 -99.3699      78 -99.4492      79 -98.7589      80 -99.3076
      81 -98.8560      82 -98.7261      83 -99.4503      84 -99.2286      85 -99.3218
      86 -99.3006      87 -98.8150      88 -98.8167      89 -99.0310      90 -98.8019
      91 -99.7350      92 -99.3553      93 -99.3038      94 -99.5487      95 -98.7570
      96 -98.9420      97 -98.8403      98 -98.7194      99 -99.4976     100 -99.3297
     101 -99.3080     102 -99.3909     103 -98.7558     104 -98.7787
```

The point-charge model gives +0.474 eV for the images. Beyond 5.96 Å the 69 far atoms' potentials differ from the model's by −0.005 V, with a scatter of 0.089 V. So E_corr = 0.474 − (+2)(−0.005) = +0.484 eV.

E_defect − E_perfect = −2706.0391 − (−2682.3481) = −23.691 eV.

With the second sampling of k the same atoms gave this.

```
   1 F= -.27059804E+04 E0= -.27059804E+04  d E =-.849371E-15
```

There the difference is −2705.9804 − (−2682.2623) = −23.718 eV. The error bar is √(0.027² + 0.178² + 0.001²), which is rounded to 0.18 eV.

Against the pure elements, with E_F = 0, E_f = −23.691 + (0.484) − (−26.193) + (−6.749) + (+2)(2.330) = 0.90 ± 0.18 eV. It becomes 0.90 − (−4.94) + (−5.22) = 0.62 eV when O-rich and 0.90 − (−3.69) + (−3.98) = 0.62 eV when O-poor.

##### Charge 0

VASP printed this energy after each step of the relaxation, in eV, and then these last iterations.

```
   1 F= -.27010167E+04 E0= -.27010167E+04  d E =-.194166E-28
   1 F= -.27010438E+04 E0= -.27010438E+04  d E =-.270104E+04
   2 F= -.27010742E+04 E0= -.27010742E+04  d E =-.270107E+04
   3 F= -.27010763E+04 E0= -.27010763E+04  d E =-.270108E+04
   4 F= -.27010822E+04 E0= -.27010822E+04  d E =-.270108E+04
   5 F= -.27010838E+04 E0= -.27010838E+04  d E =-.270108E+04
   6 F= -.27010862E+04 E0= -.27010862E+04  d E =-.270109E+04
   7 F= -.27010880E+04 E0= -.27010880E+04  d E =-.270109E+04
   8 F= -.27010892E+04 E0= -.27010892E+04  d E =-.270109E+04
   9 F= -.27010905E+04 E0= -.27010905E+04  d E =-.270109E+04
   1 F= -.27010917E+04 E0= -.27010917E+04  d E =-.710761E-20
   1 F= -.27010930E+04 E0= -.27010930E+04  d E =-.251862E-20

       N       E                     dE             d eps       ncg     rms          rms(c)
...
DAV:   6    -0.270109369318E+04   -0.63490E-03   -0.23459E-02  1160   0.262E-01    0.218E-01
DAV:   7    -0.270109417645E+04   -0.48327E-03   -0.50275E-03  1224   0.177E-01    0.227E-01
DAV:   8    -0.270109322625E+04    0.95020E-03   -0.65433E-03  1016   0.219E-01    0.124E-01
DAV:   9    -0.270109341351E+04   -0.18726E-03   -0.50262E-03   936   0.123E-01    0.149E-01
DAV:  10    -0.270109313238E+04    0.28113E-03   -0.10906E-03   800   0.761E-02    0.999E-02
DAV:  11    -0.270109302492E+04    0.10746E-03   -0.94875E-04   776   0.542E-02
   1 F= -.27010930E+04 E0= -.27010930E+04  d E =-.251862E-20

  free  energy   TOTEN  =     -2701.09302492 eV
  energy  without entropy=    -2701.09302492  energy(sigma->0) =    -2701.09302492
```

At this charge every ion could keep its nominal one. It started from PET-MAD's structure, slightly shaken. In 12 steps F fell by 0.08 eV, E0 ended at −2701.0930 eV, and the largest force ended at 0.028 eV/Å. Its electrons are even in number, and this run had no unpaired spins. The relaxation and the second sampling of k took 38 min of wall time on 16 CPU cores.

Its atoms are O 1 to 40, Ca 41 to 47, Br 48 to 63, Ba 64 to 72 and Pb 73 to 104. These are the relaxed atoms nearest to the defect, and any others that moved far.

| Atom | From the defect (Å) | Offset x, y, z (Å) | Moved (Å) |
|---|---|---|---|
| Ba64 (the defect's) | 0.00 | 0.00 0.00 0.00 | 0.36 |
| O10 | 2.63 | −1.25 1.74 −1.53 | 0.40 |
| O4 | 2.63 | −1.25 −1.74 −1.53 | 0.40 |
| O8 | 2.66 | −1.31 1.73 1.53 | 0.14 |
| O1 | 2.66 | −1.32 −1.73 1.53 | 0.14 |
| O12 | 2.85 | 1.08 0.00 2.64 | 0.07 |
| Br55 | 3.20 | 2.35 2.17 −0.10 | 0.26 |
| Br52 | 3.20 | 2.35 −2.17 −0.10 | 0.26 |
| O32 | 3.24 | 1.00 0.00 −3.09 | 0.31 |
| Pb73 | 3.65 | 0.38 −2.09 2.97 | 0.08 |
| Pb80 | 3.65 | 0.38 2.09 2.97 | 0.08 |
| Pb75 | 3.66 | −1.81 −3.18 0.00 | 0.17 |
| Pb78 | 3.66 | −1.81 3.18 0.00 | 0.17 |
| Pb96 | 3.72 | 0.34 2.13 −3.04 | 0.15 |

These pairs are much closer than any of their kind in the perfect crystal: Ba–Ba at 4.08 Å, Ba–Ba at 4.13 Å and Ba–Ba at 4.60 Å.

VASP's levels round the last filled one were these, in eV.

```
 k-point     1 :       0.2300   -0.2300   -0.2500
  band No.  band energies     occupation
    475       2.5122      2.00000
    476       2.5389      2.00000
    477       2.5732      2.00000
    478       2.6033      2.00000
    479       2.6176      2.00000
    480       2.6532      2.00000
    481       5.6677      0.00000
    482       5.7152      0.00000
    483       5.7334      0.00000
    484       5.7550      0.00000
    485       5.8039      0.00000
    486       5.8273      0.00000
```

The mean potential at the atoms differs from the perfect cell's so that −0.026 eV is added to each, and the perfect cell's highest filled level, 2.606 eV, is taken away. The shares are from VASP's projections on the atoms.

| Band | Level (eV) | Filling | Atoms spanned | Largest shares |
|---|---|---|---|---|
| 480 | 0.02 | 1.00 | 28.9 | O16 8%, Pb79 7%, Pb74 7% |
| 481 | 3.04 | 0.00 | 55.3 | Pb94 5%, Pb91 5%, Pb100 4% |

E_defect − E_perfect = −2701.0930 − (−2682.3481) = −18.745 eV.

With the second sampling of k the same atoms gave this.

```
   1 F= -.27010074E+04 E0= -.27010074E+04  d E =-.922813E-18
```

There the difference is −2701.0074 − (−2682.2623) = −18.745 eV. The error bar is √(0.000² + 0.001²), which is rounded to 0.01 eV.

Against the pure elements, with E_F = 0, E_f = −18.745 − (−26.193) + (−6.749) = 0.70 ± 0.01 eV. It becomes 0.70 − (−4.94) + (−5.22) = 0.42 eV when O-rich and 0.70 − (−3.69) + (−3.98) = 0.42 eV when O-poor.

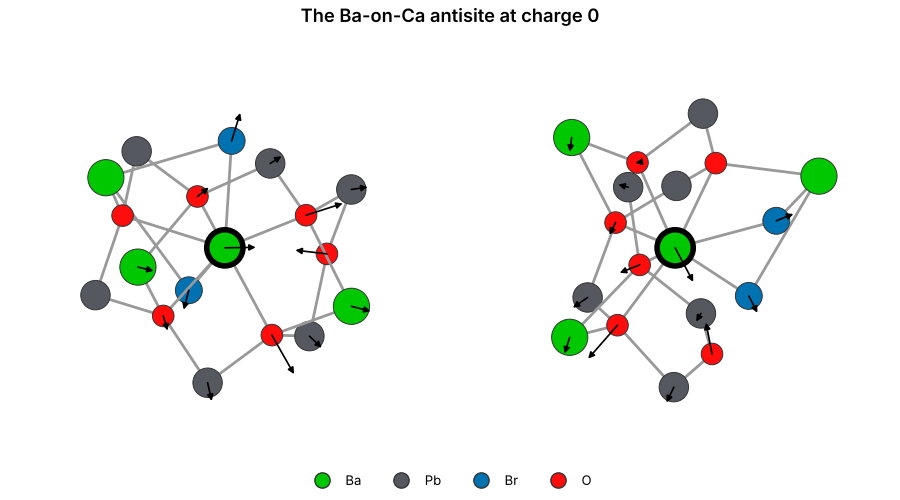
The relaxed atoms within 4.6 Å of the Ba-on-Ca antisite at charge 0, in two views. The defect's own atom has a thick black ring. An arrow starts at an atom's new place and shows the move that brought it there, 3 times enlarged, where that is over 0.1 Å.

##### Its transition levels

Of these states, that at 0 is lowest for every Fermi level in the gap.

#### The Ba-on-Pb antisite, on site Pb2

##### Charge +2, started with one Pb oxidised by two

VASP printed this energy after each step of the relaxation, in eV, and then these last iterations.

```
   1 F= -.26490747E+04 E0= -.26490747E+04  d E =-.577438E-22
   1 F= -.26567785E+04 E0= -.26567785E+04  d E =-.265678E+04
   2 F= -.26587670E+04 E0= -.26587670E+04  d E =-.265877E+04
   3 F= -.26595278E+04 E0= -.26595278E+04  d E =-.265953E+04
   4 F= -.26598546E+04 E0= -.26598546E+04  d E =-.265985E+04
   5 F= -.26600649E+04 E0= -.26600649E+04  d E =-.266006E+04
   6 F= -.26601584E+04 E0= -.26601584E+04  d E =-.266016E+04
   7 F= -.26601980E+04 E0= -.26601980E+04  d E =-.266020E+04
   8 F= -.26602193E+04 E0= -.26602193E+04  d E =-.266022E+04
   9 F= -.26602289E+04 E0= -.26602289E+04  d E =-.266023E+04
  10 F= -.26602340E+04 E0= -.26602340E+04  d E =-.266023E+04
  11 F= -.26602359E+04 E0= -.26602359E+04  d E =-.266024E+04
  12 F= -.26602384E+04 E0= -.26602384E+04  d E =-.266024E+04
  13 F= -.26602400E+04 E0= -.26602400E+04  d E =-.266024E+04
   1 F= -.26602417E+04 E0= -.26602417E+04  d E =-.105884E-11

       N       E                     dE             d eps       ncg     rms          rms(c)
...
DAV:   7    -0.266024290026E+04    0.23949E-03   -0.18984E-02  1496   0.321E-01    0.230E-01
DAV:   8    -0.266024158373E+04    0.13165E-02   -0.51428E-03  1216   0.345E-01    0.109E-01
DAV:   9    -0.266024222632E+04   -0.64259E-03   -0.12029E-02  1152   0.211E-01    0.180E-01
DAV:  10    -0.266024199288E+04    0.23344E-03   -0.24434E-03   984   0.110E-01    0.154E-01
DAV:  11    -0.266024167512E+04    0.31775E-03   -0.18936E-03   760   0.744E-02    0.492E-02
DAV:  12    -0.266024167092E+04    0.42004E-05   -0.67970E-04   688   0.534E-02
   1 F= -.26602417E+04 E0= -.26602417E+04  d E =-.105884E-11

  free  energy   TOTEN  =     -2660.24167092 eV
  energy  without entropy=    -2660.24167092  energy(sigma->0) =    -2660.24167092
```

It has 2 holes more than the nominal charges would give. It started from the atoms of charge 0, with that cation's neighbours drawn in. In 15 steps F fell by 11.17 eV, E0 ended at −2660.2417 eV, and the largest force ended at 0.029 eV/Å. Its electrons are even in number, and this run had no unpaired spins. The relaxation and the second sampling of k took 78 min of wall time on 16 CPU cores.

Its atoms are O 1 to 40, Ca 41 to 48, Br 49 to 64, Ba 65 to 73 and Pb 74 to 104. These are the relaxed atoms nearest to the defect, and any others that moved far.

| Atom | From the defect (Å) | Offset x, y, z (Å) | Moved (Å) |
|---|---|---|---|
| Ba69 (the defect's) | 0.00 | 0.00 0.00 0.00 | 0.17 |
| O1 | 2.44 | 0.48 1.72 1.67 | 0.16 |
| O4 | 2.46 | 0.77 1.88 −1.38 | 0.22 |
| Br49 | 3.13 | −2.89 1.14 −0.34 | 0.33 |
| Br50 | 3.37 | 1.24 −2.18 2.25 | 0.62 |
| Br53 | 3.51 | 3.51 0.13 −0.02 | 1.23 |
| Br58 | 3.54 | 1.20 −2.21 −2.49 | 0.77 |
| Ca41 | 3.62 | 1.49 3.29 0.31 | 0.17 |
| O5 | 3.71 | −2.11 −2.73 −1.37 | 0.04 |
| Pb92 | 3.74 | −1.78 −1.35 −3.00 | 0.12 |
| Pb76 | 3.79 | −1.69 −1.39 3.09 | 0.07 |
| Pb89 | 3.91 | 2.19 1.36 −2.95 | 0.24 |
| Pb74 | 3.95 | 2.14 1.31 3.05 | 0.19 |
| O3 | 4.09 | −2.32 −2.92 1.68 | 0.06 |
| Pb82 | 4.15 | 3.14 −2.70 −0.30 | 0.48 |
| Br56 | 6.31 | 4.12 4.77 −0.28 | 0.44 |
| Br51 | 6.77 | 0.90 −6.02 2.95 | 0.37 |
| Br59 | 6.85 | 0.93 −6.09 −3.00 | 0.33 |
| Ba68 | 7.75 | 6.21 −4.63 −0.39 | 0.32 |

These pairs are much closer than any of their kind in the perfect crystal: Ba–Ba at 4.45 Å, Ba–Ba at 4.55 Å and Ba–Ba at 4.69 Å.

VASP's levels round the last filled one were these, in eV.

```
 k-point     1 :       0.2300   -0.2300   -0.2500
  band No.  band energies     occupation
    472       2.4166      2.00000
    473       2.5021      2.00000
    474       2.5377      2.00000
    475       2.6126      2.00000
    476       2.6445      2.00000
    477       2.7869      2.00000
    478       3.0050      0.00000
    479       5.4423      0.00000
    480       5.4806      0.00000
    481       5.6232      0.00000
    482       5.6533      0.00000
    483       5.6843      0.00000
```

The mean potential at the atoms differs from the perfect cell's so that +0.051 eV is added to each, and the perfect cell's highest filled level, 2.606 eV, is taken away. The shares are from VASP's projections on the atoms.

| Band | Level (eV) | Filling | Atoms spanned | Largest shares |
|---|---|---|---|---|
| 477 | 0.23 | 1.00 | 16 | Pb89 11%, O4 10%, Pb74 10% |
| 478 | 0.45 | 0.00 | 6.8 | Pb82 30%, O6 14%, O35 10% |
| 479 | 2.89 | 0.00 | 13.4 | Pb83 19%, Pb76 15%, Pb92 8% |
| 480 | 2.93 | 0.00 | 14.4 | Pb92 18%, Pb76 16%, Pb91 4% |

VASP's potentials at the atoms were these, in eV.

```
       1 -73.6149       2 -74.0734       3 -74.6010       4 -73.6576       5 -74.6358
       6 -75.4242       7 -74.5393       8 -74.3977       9 -74.5201      10 -74.4028
      11 -74.4794      12 -74.0392      13 -75.3566      14 -74.4323      15 -74.7472
      16 -74.2091      17 -74.7154      18 -74.4543      19 -74.6563      20 -74.4128
      21 -74.3501      22 -74.0679      23 -74.7011      24 -74.3251      25 -74.6746
      26 -74.2961      27 -74.4989      28 -74.3811      29 -74.4895      30 -74.4207
      31 -74.4179      32 -74.0032      33 -74.7547      34 -74.4805      35 -75.4727
      36 -74.1805      37 -74.6264      38 -74.4178      39 -74.8099      40 -74.4153
      41 -47.8636      42 -48.2926      43 -48.1620      44 -48.4898      45 -47.9979
      46 -48.3235      47 -48.1215      48 -48.4605      49 -66.6320      50 -67.2645
      51 -66.8791      52 -66.7530      53 -67.6738      54 -66.9012      55 -66.8521
      56 -66.7668      57 -66.7468      58 -67.5407      59 -66.8327      60 -66.7431
      61 -66.7118      62 -66.9008      63 -66.8754      64 -66.7488      65 -39.9447
      66 -40.3824      67 -40.1245      68 -40.5833      69 -40.3757      70 -39.9976
      71 -40.2954      72 -40.0945      73 -40.4053      74 -98.5639      75 -98.9684
      76 -99.6611      77 -99.4547      78 -99.3775      79 -98.9338      80 -98.8269
      81 -98.8390      82-100.3823      83 -99.5551      84 -99.7739      85 -99.5724
      86 -99.4148      87 -99.3661      88 -98.8106      89 -98.5815      90 -98.9874
      91 -99.3278      92 -99.7009      93 -99.4397      94 -99.3550      95 -98.8760
      96 -98.7927      97 -98.8288      98 -99.0995      99 -99.3744     100 -99.7884
     101 -99.5700     102 -99.3435     103 -99.0412     104 -98.7850
```

The point-charge model gives +0.474 eV for the images. Beyond 5.96 Å the 67 far atoms' potentials differ from the model's by +0.111 V, with a scatter of 0.142 V. So E_corr = 0.474 − (+2)(0.111) = +0.252 eV.

E_defect − E_perfect = −2660.2417 − (−2682.3481) = 22.106 eV.

With the second sampling of k the same atoms gave this.

```
   1 F= -.26601805E+04 E0= -.26601805E+04  d E =-.661897E-14
```

There the difference is −2660.1805 − (−2682.2623) = 22.082 eV. The error bar is √(0.025² + 0.284² + 0.002²), which is rounded to 0.29 eV.

Against the pure elements, with E_F = 0, E_f = 22.106 + (0.252) − (−26.193) + (−55.900) + (+2)(2.330) = −2.69 ± 0.29 eV. It becomes −2.69 − (−4.94) + (−1.22) = 1.04 eV when O-rich and −2.69 − (−3.69) + (0.03) = 1.04 eV when O-poor.

##### Charge 0

VASP printed this energy after each step of the relaxation, in eV, and then these last iterations.

```
   1 F= -.26552632E+04 E0= -.26552632E+04  d E =-.108270E-43
   1 F= -.26552868E+04 E0= -.26552868E+04  d E =-.265529E+04
   2 F= -.26553296E+04 E0= -.26553296E+04  d E =-.265533E+04
   3 F= -.26553310E+04 E0= -.26553310E+04  d E =-.265533E+04
   4 F= -.26553378E+04 E0= -.26553378E+04  d E =-.265534E+04
   5 F= -.26553389E+04 E0= -.26553389E+04  d E =-.265534E+04
   6 F= -.26553416E+04 E0= -.26553416E+04  d E =-.265534E+04
   7 F= -.26553440E+04 E0= -.26553440E+04  d E =-.265534E+04
   8 F= -.26553464E+04 E0= -.26553464E+04  d E =-.265535E+04
   9 F= -.26553494E+04 E0= -.26553494E+04  d E =-.265535E+04
  10 F= -.26553505E+04 E0= -.26553505E+04  d E =-.265535E+04
   1 F= -.26553503E+04 E0= -.26553503E+04  d E =-.350714E-14

       N       E                     dE             d eps       ncg     rms          rms(c)
...
DAV:   8    -0.265534990693E+04    0.26385E-02   -0.79853E-03  1208   0.586E-01    0.143E-01
DAV:   9    -0.265535180195E+04   -0.18950E-02   -0.28391E-02  1256   0.346E-01    0.294E-01
DAV:  10    -0.265535167931E+04    0.12265E-03   -0.53759E-03  1152   0.148E-01    0.305E-01
DAV:  11    -0.265535052269E+04    0.11566E-02   -0.29929E-03   760   0.986E-02    0.162E-01
DAV:  12    -0.265535024701E+04    0.27568E-03   -0.48177E-03  1024   0.113E-01    0.412E-02
DAV:  13    -0.265535028736E+04   -0.40346E-04   -0.45956E-04   592   0.523E-02
   1 F= -.26553503E+04 E0= -.26553503E+04  d E =-.350714E-14

  free  energy   TOTEN  =     -2655.35028736 eV
  energy  without entropy=    -2655.35028736  energy(sigma->0) =    -2655.35028736
```

At this charge every ion could keep its nominal one. It started from PET-MAD's structure, slightly shaken. In 12 steps F fell by 0.09 eV, E0 ended at −2655.3503 eV, and the largest force ended at 0.028 eV/Å. Its electrons are even in number, and this run had no unpaired spins. The relaxation and the second sampling of k took 28 min of wall time on 16 CPU cores.

Its atoms are O 1 to 40, Ca 41 to 48, Br 49 to 64, Ba 65 to 73 and Pb 74 to 104. These are the relaxed atoms nearest to the defect, and any others that moved far.

| Atom | From the defect (Å) | Offset x, y, z (Å) | Moved (Å) |
|---|---|---|---|
| Ba69 (the defect's) | 0.00 | 0.00 0.00 0.00 | 0.29 |
| O1 | 2.44 | 0.44 1.76 1.64 | 0.07 |
| O4 | 2.46 | 0.71 1.89 −1.40 | 0.08 |
| Br49 | 3.14 | −2.81 1.36 −0.34 | 0.16 |
| Br50 | 3.51 | 0.95 −2.18 2.58 | 0.17 |
| O5 | 3.57 | −2.10 −2.54 −1.37 | 0.12 |
| Pb82 | 3.64 | 2.83 −2.25 −0.41 | 0.10 |
| Ca41 | 3.64 | 1.48 3.32 0.28 | 0.08 |
| Pb92 | 3.73 | −1.82 −1.16 −3.05 | 0.10 |
| Pb76 | 3.76 | −1.81 −1.18 3.08 | 0.10 |
| Pb89 | 3.88 | 2.13 1.37 −2.94 | 0.08 |
| Pb74 | 3.92 | 2.11 1.35 3.02 | 0.06 |
| O3 | 3.99 | −2.39 −2.74 1.66 | 0.05 |
| Br58 | 4.02 | 0.94 −2.20 −3.23 | 0.09 |

These pairs are much closer than any of their kind in the perfect crystal: Ba–Ba at 4.38 Å, Ba–Ba at 4.48 Å and Ba–Ba at 4.72 Å.

VASP's levels round the last filled one were these, in eV.

```
 k-point     1 :       0.2300   -0.2300   -0.2500
  band No.  band energies     occupation
    473       2.4310      2.00000
    474       2.4696      2.00000
    475       2.5084      2.00000
    476       2.5716      2.00000
    477       2.6010      2.00000
    478       2.6966      2.00000
    479       5.5931      0.00000
    480       5.6100      0.00000
    481       5.6656      0.00000
    482       5.6992      0.00000
    483       5.7355      0.00000
    484       5.7565      0.00000
```

The mean potential at the atoms differs from the perfect cell's so that +0.017 eV is added to each, and the perfect cell's highest filled level, 2.606 eV, is taken away. The shares are from VASP's projections on the atoms.

| Band | Level (eV) | Filling | Atoms spanned | Largest shares |
|---|---|---|---|---|
| 478 | 0.11 | 1.00 | 18.9 | Pb89 9%, O4 9%, Pb74 9% |
| 479 | 3.00 | 0.00 | 19.6 | Pb76 19%, Pb99 5%, Pb81 5% |

E_defect − E_perfect = −2655.3503 − (−2682.3481) = 26.998 eV.

With the second sampling of k the same atoms gave this.

```
   1 F= -.26552681E+04 E0= -.26552681E+04  d E =-.161091E-12
```

There the difference is −2655.2681 − (−2682.2623) = 26.994 eV. The error bar is √(0.004² + 0.001²), which is rounded to 0.01 eV.

Against the pure elements, with E_F = 0, E_f = 26.998 − (−26.193) + (−55.900) = −2.71 ± 0.01 eV. It becomes −2.71 − (−4.94) + (−1.22) = 1.02 eV when O-rich and −2.71 − (−3.69) + (0.03) = 1.02 eV when O-poor.

##### Its transition levels

Of these states, that at 0 is lowest for every Fermi level in the gap.

#### The Ca vacancy, on site Ca1

##### Charge 0

VASP printed this energy after each step of the relaxation, in eV, and then these last iterations.

```
   1 F= -.26661532E+04 E0= -.26661477E+04  d E =-.111090E-01  mag=     2.0023
   1 F= -.26666715E+04 E0= -.26666715E+04  d E =-.266667E+04  mag=    -0.0033
   2 F= -.26667999E+04 E0= -.26667999E+04  d E =-.266680E+04  mag=    -0.0023
   3 F= -.26668529E+04 E0= -.26668529E+04  d E =-.266685E+04  mag=    -0.0012
   4 F= -.26668725E+04 E0= -.26668725E+04  d E =-.266687E+04  mag=    -0.0003
   5 F= -.26668787E+04 E0= -.26668787E+04  d E =-.266688E+04  mag=     0.0010
   6 F= -.26668812E+04 E0= -.26668812E+04  d E =-.266688E+04  mag=    -0.0000
   7 F= -.26668825E+04 E0= -.26668825E+04  d E =-.266688E+04  mag=     0.0001
   8 F= -.26668841E+04 E0= -.26668841E+04  d E =-.266688E+04  mag=    -0.0001
   9 F= -.26668853E+04 E0= -.26668853E+04  d E =-.266689E+04  mag=     0.0000
   1 F= -.26668864E+04 E0= -.26668864E+04  d E =-.136523E-21  mag=     0.0000

       N       E                     dE             d eps       ncg     rms          rms(c)
...
DAV:   5    -0.266688645084E+04    0.21837E-02   -0.47717E-02  2984   0.506E-01    0.316E-01
DAV:   6    -0.266688739683E+04   -0.94599E-03   -0.18121E-02  2168   0.222E-01    0.244E-01
DAV:   7    -0.266688708767E+04    0.30916E-03   -0.21235E-03  2064   0.131E-01    0.198E-01
DAV:   8    -0.266688642619E+04    0.66148E-03   -0.89626E-03  1896   0.229E-01    0.105E-01
DAV:   9    -0.266688658869E+04   -0.16250E-03   -0.29737E-03  1936   0.102E-01    0.127E-01
DAV:  10    -0.266688639412E+04    0.19457E-03   -0.65912E-04  1376   0.509E-02
   1 F= -.26668864E+04 E0= -.26668864E+04  d E =-.136523E-21  mag=     0.0000

  free  energy   TOTEN  =     -2666.88639412 eV
  energy  without entropy=    -2666.88639412  energy(sigma->0) =    -2666.88639412
```

It has 2 holes more than the nominal charges would give. It started from PET-MAD's structure, with the bonds round one or two ions bent to hold the extra charge, slightly shaken. In 11 steps F fell by 0.73 eV, E0 ended at −2666.8864 eV, and the largest force ended at 0.029 eV/Å. The cell's moment is 0.00 μB. The relaxation and the second sampling of k took 144 min of wall time on 16 CPU cores.

Its atoms are O 1 to 40, Ca 41 to 47, Br 48 to 63, Ba 64 to 71 and Pb 72 to 103. These are the relaxed atoms nearest to the defect, and any others that moved far or hold much spin, with the moments that VASP found in their spheres.

| Atom | From the defect (Å) | Offset x, y, z (Å) | Moved (Å) | Moment (μB) |
|---|---|---|---|---|
| O8 | 2.51 | −1.25 1.70 1.35 | 0.18 | −0.10 |
| O1 | 2.51 | −1.25 −1.70 1.35 | 0.18 | −0.10 |
| O10 | 2.67 | −1.08 1.58 −1.85 | 0.34 | 0.14 |
| O4 | 2.67 | −1.09 −1.59 −1.86 | 0.34 | 0.14 |
| Br52 | 3.06 | 2.33 −1.95 −0.36 | 0.08 | 0.00 |
| Br55 | 3.06 | 2.33 1.95 −0.36 | 0.07 | 0.00 |
| O12 | 3.06 | 1.39 0.00 2.73 | 0.50 | −0.19 |
| Pb79 | 3.28 | 0.49 1.96 2.58 | 0.20 | −0.09 |
| Pb72 | 3.28 | 0.49 −1.96 2.58 | 0.20 | −0.09 |
| Pb77 | 3.40 | −1.54 3.01 −0.32 | 0.07 | 0.00 |
| Pb74 | 3.40 | −1.54 −3.02 −0.32 | 0.06 | 0.00 |
| Pb88 | 3.81 | 0.51 −1.97 −3.22 | 0.11 | 0.08 |
| Pb95 | 3.81 | 0.51 1.97 −3.22 | 0.11 | 0.08 |
| Ba64 | 3.86 | −2.68 0.00 2.77 | 0.13 | 0.00 |
| O32 | 3.96 | 1.31 0.00 −3.73 | 0.08 | 0.17 |

VASP's levels round the last filled one were these, in eV.

```
 spin component 1
 k-point     1 :       0.2300   -0.2300   -0.2500
  band No.  band energies     occupation
    470       2.3213      1.00000
    471       2.4024      1.00000
    472       2.4132      1.00000
    473       2.4429      1.00000
    474       2.4780      1.00000
    475       2.5200      1.00000
    476       2.8858      0.00000
    477       5.5534      0.00000
    478       5.6019      0.00000
    479       5.6337      0.00000
    480       5.6659      0.00000
    481       5.7167      0.00000
 spin component 2
 k-point     1 :       0.2300   -0.2300   -0.2500
  band No.  band energies     occupation
    470       2.3587      1.00000
    471       2.4032      1.00000
    472       2.4082      1.00000
    473       2.4508      1.00000
    474       2.4788      1.00000
    475       2.5193      1.00000
    476       2.7958      0.00000
    477       5.5579      0.00000
    478       5.6024      0.00000
    479       5.6335      0.00000
    480       5.6625      0.00000
    481       5.7160      0.00000
```

The mean potential at the atoms differs from the perfect cell's so that +0.120 eV is added to each, and the perfect cell's highest filled level, 2.606 eV, is taken away. The shares are from VASP's projections on the atoms.

| Spin | Band | Level (eV) | Filling | Atoms spanned | Largest shares |
|---|---|---|---|---|---|
| up | 475 | 0.03 | 1.00 | 49.5 | O6 5%, Pb81 4%, Pb86 4% |
| up | 476 | 0.40 | 0.00 | 8.7 | O12 19%, Pb72 15%, Pb79 15% |
| down | 475 | 0.03 | 1.00 | 50 | O6 4%, O16 4%, Pb86 4% |
| down | 476 | 0.31 | 0.00 | 9.3 | O32 17%, O4 14%, O10 14% |

E_defect − E_perfect = −2666.8864 − (−2682.3481) = 15.462 eV.

With the second sampling of k the same atoms gave this.

```
   1 F= -.26668051E+04 E0= -.26668051E+04  d E =-.174857E-20  mag=    -0.0000
```

There the difference is −2666.8051 − (−2682.2623) = 15.457 eV. The error bar is √(0.005² + 0.002²), which is rounded to 0.01 eV.

Against the pure elements, with E_F = 0, E_f = 15.462 + (−6.749) = 8.71 ± 0.01 eV. It becomes 8.71 + (−5.22) = 3.49 eV when O-rich and 8.71 + (−3.98) = 4.74 eV when O-poor.

##### Charge 0, another start, started with one Pb oxidised by two

VASP printed this energy after each step of the relaxation, in eV, and then these last iterations.

```
   1 F= -.26525115E+04 E0= -.26525115E+04  d E =-.799688E-18
   1 F= -.26620420E+04 E0= -.26620420E+04  d E =-.266204E+04
   2 F= -.26646337E+04 E0= -.26646337E+04  d E =-.266463E+04
   3 F= -.26656904E+04 E0= -.26656904E+04  d E =-.266569E+04
   4 F= -.26661621E+04 E0= -.26661621E+04  d E =-.266616E+04
   5 F= -.26663718E+04 E0= -.26663718E+04  d E =-.266637E+04
   6 F= -.26665040E+04 E0= -.26665040E+04  d E =-.266650E+04
   7 F= -.26665580E+04 E0= -.26665580E+04  d E =-.266656E+04
   8 F= -.26665985E+04 E0= -.26665985E+04  d E =-.266660E+04
   9 F= -.26666180E+04 E0= -.26666180E+04  d E =-.266662E+04
  10 F= -.26666363E+04 E0= -.26666363E+04  d E =-.266664E+04
  11 F= -.26666499E+04 E0= -.26666499E+04  d E =-.266665E+04
  12 F= -.26666609E+04 E0= -.26666609E+04  d E =-.266666E+04
  13 F= -.26666702E+04 E0= -.26666702E+04  d E =-.266667E+04
  14 F= -.26666760E+04 E0= -.26666760E+04  d E =-.266668E+04
  15 F= -.26666784E+04 E0= -.26666784E+04  d E =-.266668E+04
  16 F= -.26666789E+04 E0= -.26666789E+04  d E =-.266668E+04
   1 F= -.26666800E+04 E0= -.26666800E+04  d E =-.142149E-15

       N       E                     dE             d eps       ncg     rms          rms(c)
...
DAV:   2    -0.266676448899E+04    0.12797E+00   -0.85806E-01  1208   0.211E+00    0.155E+00
DAV:   3    -0.266667902934E+04    0.85460E-01   -0.21978E-01  1384   0.160E+00    0.584E-01
DAV:   4    -0.266668095504E+04   -0.19257E-02   -0.17122E-01  1432   0.107E+00    0.440E-01
DAV:   5    -0.266668006402E+04    0.89102E-03   -0.37563E-02  1360   0.433E-01    0.262E-01
DAV:   6    -0.266668014131E+04   -0.77286E-04   -0.80029E-03  1064   0.172E-01    0.139E-01
DAV:   7    -0.266668003671E+04    0.10460E-03   -0.16285E-03   984   0.108E-01
   1 F= -.26666800E+04 E0= -.26666800E+04  d E =-.142149E-15

  free  energy   TOTEN  =     -2666.68003671 eV
  energy  without entropy=    -2666.68003671  energy(sigma->0) =    -2666.68003671
```

It has 2 holes more than the nominal charges would give. It started from the atoms of charge −1, with that cation's neighbours drawn in. In 18 steps F fell by 14.17 eV, E0 ended at −2666.6800 eV, and the largest force ended at 0.038 eV/Å. Its electrons are even in number, and this run had no unpaired spins. The relaxation and the second sampling of k took 70 min of wall time on 16 CPU cores.

Its atoms are O 1 to 40, Ca 41 to 47, Br 48 to 63, Ba 64 to 71 and Pb 72 to 103. These are the relaxed atoms nearest to the defect, and any others that moved far.

| Atom | From the defect (Å) | Offset x, y, z (Å) | Moved (Å) |
|---|---|---|---|
| O1 | 2.46 | −1.43 −1.58 1.22 | 0.34 |
| O8 | 2.51 | −1.21 1.74 1.35 | 0.17 |
| O10 | 2.73 | −1.09 1.64 −1.89 | 0.39 |
| O4 | 2.80 | −1.10 −1.66 −1.97 | 0.46 |
| Pb72 | 2.87 | 0.26 −1.58 2.38 | 0.67 |
| Br52 | 2.97 | 2.10 −2.11 0.10 | 0.58 |
| O12 | 3.00 | 1.38 0.14 2.67 | 0.46 |
| Br55 | 3.03 | 2.39 1.81 −0.38 | 0.12 |
| Pb77 | 3.40 | −1.54 3.02 −0.35 | 0.09 |
| Pb79 | 3.43 | 0.46 2.17 2.61 | 0.20 |
| Pb74 | 3.45 | −1.60 −3.03 −0.45 | 0.20 |
| Pb95 | 3.89 | 0.54 2.07 −3.25 | 0.04 |
| Pb88 | 3.90 | 0.58 −2.00 −3.30 | 0.10 |
| Ba64 | 3.93 | −2.78 0.20 2.77 | 0.30 |
| Br49 | 5.29 | −0.16 −4.72 2.39 | 1.03 |
| Br60 | 6.08 | 2.29 −2.10 5.22 | 0.41 |
| Br50 | 6.59 | −0.72 6.01 2.61 | 0.44 |

VASP's levels round the last filled one were these, in eV.

```
 k-point     1 :       0.2300   -0.2300   -0.2500
  band No.  band energies     occupation
    470       2.3918      2.00000
    471       2.4162      2.00000
    472       2.4377      2.00000
    473       2.4801      2.00000
    474       2.5369      2.00000
    475       2.6418      2.00000
    476       3.0825      0.00000
    477       5.3801      0.00000
    478       5.5072      0.00000
    479       5.6102      0.00000
    480       5.6454      0.00000
    481       5.6684      0.00000
```

The mean potential at the atoms differs from the perfect cell's so that +0.117 eV is added to each, and the perfect cell's highest filled level, 2.606 eV, is taken away. The shares are from VASP's projections on the atoms.

| Band | Level (eV) | Filling | Atoms spanned | Largest shares |
|---|---|---|---|---|
| 475 | 0.15 | 1.00 | 11.8 | O32 16%, O10 15%, Pb95 12% |
| 476 | 0.59 | 0.00 | 6.7 | Pb72 29%, O12 15%, O1 13% |
| 477 | 2.89 | 0.00 | 11.5 | Pb75 24%, Pb82 12%, Pb83 6% |

E_defect − E_perfect = −2666.6800 − (−2682.3481) = 15.668 eV.

With the second sampling of k the same atoms gave this.

```
   1 F= -.26666114E+04 E0= -.26666114E+04  d E =-.194089E-12
```

There the difference is −2666.6114 − (−2682.2623) = 15.651 eV. The error bar is √(0.017² + 0.002²), which is rounded to 0.02 eV.

Against the pure elements, with E_F = 0, E_f = 15.668 + (−6.749) = 8.92 ± 0.02 eV. It becomes 8.92 + (−5.22) = 3.70 eV when O-rich and 8.92 + (−3.98) = 4.94 eV when O-poor. The first start shown for this charge has a formation energy lower by 0.206 eV, and that one counts.

##### Charge −1

VASP printed this energy after each step of the relaxation, in eV, and then these last iterations.

```
   1 F= -.26627174E+04 E0= -.26627174E+04  d E =-.977764E-06  mag=     1.0018
   1 F= -.26638192E+04 E0= -.26638180E+04  d E =-.266382E+04  mag=     1.0021
   2 F= -.26639089E+04 E0= -.26639089E+04  d E =-.266391E+04  mag=     0.9969
   3 F= -.26640645E+04 E0= -.26640645E+04  d E =-.266406E+04  mag=     0.9985
   4 F= -.26641183E+04 E0= -.26641183E+04  d E =-.266412E+04  mag=     0.9970
   5 F= -.26641467E+04 E0= -.26641467E+04  d E =-.266415E+04  mag=     1.0001
   6 F= -.26641482E+04 E0= -.26641482E+04  d E =-.266415E+04  mag=     1.0010
   7 F= -.26641542E+04 E0= -.26641542E+04  d E =-.266415E+04  mag=     0.9993
   8 F= -.26641545E+04 E0= -.26641545E+04  d E =-.266415E+04  mag=     0.9999
   9 F= -.26641559E+04 E0= -.26641559E+04  d E =-.266416E+04  mag=     1.0004
   1 F= -.26641563E+04 E0= -.26641563E+04  d E =-.164297E-16  mag=     1.0000

       N       E                     dE             d eps       ncg     rms          rms(c)
...
DAV:   4    -0.266415801275E+04   -0.92976E-02   -0.19743E-01  2776   0.978E-01    0.523E-01
DAV:   5    -0.266415611337E+04    0.18994E-02   -0.34179E-02  2984   0.498E-01    0.283E-01
DAV:   6    -0.266415680091E+04   -0.68755E-03   -0.12690E-02  2256   0.195E-01    0.194E-01
DAV:   7    -0.266415693576E+04   -0.13485E-03   -0.25420E-03  2176   0.139E-01    0.184E-01
DAV:   8    -0.266415623751E+04    0.69825E-03   -0.55486E-03  1992   0.185E-01    0.806E-02
DAV:   9    -0.266415632030E+04   -0.82793E-04   -0.18769E-03  1720   0.737E-02
   1 F= -.26641563E+04 E0= -.26641563E+04  d E =-.164297E-16  mag=     1.0000

  free  energy   TOTEN  =     -2664.15632030 eV
  energy  without entropy=    -2664.15632030  energy(sigma->0) =    -2664.15632030
```

It has 1 hole more than the nominal charges would give. It started from the perfect crystal's positions, with the bonds round one or two ions bent to hold the extra charge, slightly shaken. In 11 steps F fell by 1.44 eV, E0 ended at −2664.1563 eV, and the largest force ended at 0.042 eV/Å. The cell's moment is 1.00 μB. The relaxation and the second sampling of k took 88 min of wall time on 16 CPU cores.

Its atoms are O 1 to 40, Ca 41 to 47, Br 48 to 63, Ba 64 to 71 and Pb 72 to 103. These are the relaxed atoms nearest to the defect, and any others that moved far or hold much spin, with the moments that VASP found in their spheres.

| Atom | From the defect (Å) | Offset x, y, z (Å) | Moved (Å) | Moment (μB) |
|---|---|---|---|---|
| O1 | 2.53 | −1.26 −1.72 1.37 | 0.21 | 0.11 |
| O8 | 2.54 | −1.26 1.72 1.38 | 0.21 | 0.11 |
| O10 | 2.69 | −1.06 1.65 −1.85 | 0.34 | 0.01 |
| O4 | 2.70 | −1.06 −1.66 −1.85 | 0.35 | 0.01 |
| O12 | 3.01 | 1.39 0.01 2.67 | 0.45 | 0.18 |
| Br52 | 3.09 | 2.38 −1.95 −0.32 | 0.07 | 0.01 |
| Br55 | 3.10 | 2.38 1.95 −0.32 | 0.07 | 0.01 |
| Pb72 | 3.28 | 0.49 −1.95 2.60 | 0.19 | 0.09 |
| Pb79 | 3.30 | 0.48 1.96 2.60 | 0.18 | 0.09 |
| Pb77 | 3.41 | −1.52 3.03 −0.32 | 0.05 | 0.00 |
| Pb74 | 3.41 | −1.52 −3.04 −0.31 | 0.05 | 0.00 |
| Ba64 | 3.86 | −2.66 0.01 2.79 | 0.10 | 0.00 |
| Pb95 | 3.86 | 0.57 2.04 −3.22 | 0.02 | 0.00 |
| Pb88 | 3.86 | 0.56 −2.05 −3.23 | 0.01 | 0.00 |

VASP's levels round the last filled one were these, in eV.

```
 spin component 1
 k-point     1 :       0.2300   -0.2300   -0.2500
  band No.  band energies     occupation
    471       2.3746      1.00000
    472       2.3964      1.00000
    473       2.4389      1.00000
    474       2.4545      1.00000
    475       2.4976      1.00000
    476       2.6757      1.00000
    477       5.5264      0.00000
    478       5.5916      0.00000
    479       5.6085      0.00000
    480       5.6447      0.00000
    481       5.6978      0.00000
    482       5.7118      0.00000
 spin component 2
 k-point     1 :       0.2300   -0.2300   -0.2500
  band No.  band energies     occupation
    470       2.3784      1.00000
    471       2.3836      1.00000
    472       2.4247      1.00000
    473       2.4586      1.00000
    474       2.5021      1.00000
    475       2.6797      1.00000
    476       2.9273      0.00000
    477       5.5345      0.00000
    478       5.5956      0.00000
    479       5.6143      0.00000
    480       5.6507      0.00000
    481       5.7070      0.00000
```

The mean potential at the atoms differs from the perfect cell's so that +0.103 eV is added to each, and the perfect cell's highest filled level, 2.606 eV, is taken away. The shares are from VASP's projections on the atoms.

| Spin | Band | Level (eV) | Filling | Atoms spanned | Largest shares |
|---|---|---|---|---|---|
| up | 476 | 0.17 | 1.00 | 10.4 | O32 17%, O4 13%, O10 13% |
| up | 477 | 3.02 | 0.00 | 40.6 | Pb83 8%, Pb84 8%, Pb99 4% |
| down | 475 | 0.18 | 1.00 | 10.7 | O32 17%, O4 14%, O10 13% |
| down | 476 | 0.42 | 0.00 | 9.1 | O12 18%, Pb79 15%, Pb72 15% |

VASP's potentials at the atoms were these, in eV.

```
       1 -74.5492       2 -74.2776       3 -74.6115       4 -74.1814       5 -74.6149
       6 -74.2916       7 -74.6165       8 -74.5538       9 -74.6206      10 -74.1845
      11 -74.5879      12 -74.7724      13 -74.6598      14 -74.5967      15 -74.6586
      16 -74.2756      17 -74.6692      18 -74.5879      19 -74.6618      20 -74.5941
      21 -74.4202      22 -74.2648      23 -74.6107      24 -74.6524      25 -74.6000
      26 -74.3182      27 -74.6115      28 -74.4144      29 -74.5972      30 -74.6584
      31 -74.5995      32 -74.0938      33 -74.6417      34 -74.5788      35 -74.6285
      36 -74.3191      37 -74.6428      38 -74.5938      39 -74.6336      40 -74.5773
      41 -48.3793      42 -48.3210      43 -48.3968      44 -48.1827      45 -48.3608
      46 -48.3664      47 -48.3901      48 -66.8211      49 -67.0297      50 -67.0322
      51 -66.8266      52 -66.7223      53 -67.0348      54 -67.0382      55 -66.7221
      56 -66.9329      57 -66.9840      58 -66.9884      59 -66.9340      60 -66.9120
      61 -66.9744      62 -66.9770      63 -66.9107      64 -40.2335      65 -40.4631
      66 -40.2301      67 -40.4665      68 -40.0461      69 -40.4194      70 -40.3423
      71 -40.4695      72 -99.1600      73 -99.0556      74 -99.2614      75 -99.6048
      76 -99.6094      77 -99.2678      78 -99.0599      79 -99.1561      80 -99.0457
      81 -99.0779      82 -99.5242      83 -99.6812      84 -99.6815      85 -99.5248
      86 -99.0796      87 -99.0535      88 -98.7883      89 -99.0723      90 -99.5200
      91 -99.6101      92 -99.6147      93 -99.5241      94 -99.0753      95 -98.7935
      96 -99.0359      97 -99.0881      98 -99.5960      99 -99.6321     100 -99.6334
     101 -99.5979     102 -99.0888     103 -99.0370
```

The point-charge model gives +0.119 eV for the images. Beyond 5.96 Å the 74 far atoms' potentials differ from the model's by +0.103 V, with a scatter of 0.029 V. So E_corr = 0.119 − (−1)(0.103) = +0.221 eV.

E_defect − E_perfect = −2664.1563 − (−2682.3481) = 18.192 eV.

With the second sampling of k the same atoms gave this.

```
   1 F= -.26640714E+04 E0= -.26640714E+04  d E =-.370701E-18  mag=     1.0000
```

There the difference is −2664.0714 − (−2682.2623) = 18.191 eV. The error bar is √(0.001² + 0.029² + 0.001²), which is rounded to 0.03 eV.

Against the pure elements, with E_F = 0, E_f = 18.192 + (0.221) + (−6.749) + (−1)(2.330) = 9.33 ± 0.03 eV. It becomes 9.33 + (−5.22) = 4.11 eV when O-rich and 9.33 + (−3.98) = 5.36 eV when O-poor.

##### Charge −2

VASP printed this energy after each step of the relaxation, in eV, and then these last iterations.

```
   1 F= -.26599797E+04 E0= -.26599797E+04  d E =-.630127E-16
   1 F= -.26609699E+04 E0= -.26609699E+04  d E =-.266097E+04
   2 F= -.26611356E+04 E0= -.26611356E+04  d E =-.266114E+04
   3 F= -.26612485E+04 E0= -.26612485E+04  d E =-.266125E+04
   4 F= -.26612757E+04 E0= -.26612757E+04  d E =-.266128E+04
   5 F= -.26612878E+04 E0= -.26612878E+04  d E =-.266129E+04
   6 F= -.26612901E+04 E0= -.26612901E+04  d E =-.266129E+04
   7 F= -.26612929E+04 E0= -.26612929E+04  d E =-.266129E+04
   8 F= -.26612937E+04 E0= -.26612937E+04  d E =-.266129E+04
   9 F= -.26612946E+04 E0= -.26612946E+04  d E =-.266129E+04
   1 F= -.26612951E+04 E0= -.26612951E+04  d E =-.406381E-31

       N       E                     dE             d eps       ncg     rms          rms(c)
...
DAV:   6    -0.266129625275E+04   -0.38255E-03   -0.41962E-02  1144   0.345E-01    0.272E-01
DAV:   7    -0.266129737073E+04   -0.11180E-02   -0.10704E-02  1424   0.203E-01    0.323E-01
DAV:   8    -0.266129515676E+04    0.22140E-02   -0.17137E-02  1144   0.304E-01    0.140E-01
DAV:   9    -0.266129582493E+04   -0.66817E-03   -0.90187E-03  1048   0.156E-01    0.210E-01
DAV:  10    -0.266129520575E+04    0.61919E-03   -0.21132E-03   992   0.100E-01    0.123E-01
DAV:  11    -0.266129505355E+04    0.15220E-03   -0.12938E-03   856   0.585E-02
   1 F= -.26612951E+04 E0= -.26612951E+04  d E =-.406381E-31

  free  energy   TOTEN  =     -2661.29505355 eV
  energy  without entropy=    -2661.29505355  energy(sigma->0) =    -2661.29505355
```

At this charge every ion could keep its nominal one. It started from the perfect crystal's positions, slightly shaken. In 11 steps F fell by 1.32 eV, E0 ended at −2661.2951 eV, and the largest force ended at 0.041 eV/Å. Its electrons are even in number, and this run had no unpaired spins. The relaxation and the second sampling of k took 18 min of wall time on 16 CPU cores.

Its atoms are O 1 to 40, Ca 41 to 47, Br 48 to 63, Ba 64 to 71 and Pb 72 to 103. These are the relaxed atoms nearest to the defect, and any others that moved far.

| Atom | From the defect (Å) | Offset x, y, z (Å) | Moved (Å) |
|---|---|---|---|
| O1 | 2.56 | −1.26 −1.75 1.38 | 0.22 |
| O8 | 2.56 | −1.26 1.75 1.39 | 0.23 |
| O10 | 2.69 | −1.06 1.65 −1.84 | 0.34 |
| O4 | 2.70 | −1.06 −1.66 −1.85 | 0.35 |
| O12 | 3.00 | 1.35 0.01 2.68 | 0.44 |
| Br55 | 3.12 | 2.42 1.93 −0.38 | 0.02 |
| Br52 | 3.12 | 2.41 −1.93 −0.39 | 0.02 |
| Pb72 | 3.34 | 0.56 −2.02 2.60 | 0.14 |
| Pb79 | 3.35 | 0.55 2.03 2.61 | 0.13 |
| Pb77 | 3.39 | −1.52 3.02 −0.29 | 0.04 |
| Pb74 | 3.40 | −1.52 −3.02 −0.29 | 0.04 |
| Ba64 | 3.77 | −2.57 0.00 2.76 | 0.12 |
| Pb95 | 3.87 | 0.55 2.04 −3.24 | 0.02 |
| Pb88 | 3.88 | 0.55 −2.05 −3.24 | 0.02 |

VASP's levels round the last filled one were these, in eV.

```
 k-point     1 :       0.2300   -0.2300   -0.2500
  band No.  band energies     occupation
    471       2.3698      2.00000
    472       2.4039      2.00000
    473       2.4570      2.00000
    474       2.5093      2.00000
    475       2.7145      2.00000
    476       2.8209      2.00000
    477       5.5036      0.00000
    478       5.5741      0.00000
    479       5.5963      0.00000
    480       5.6230      0.00000
    481       5.6719      0.00000
    482       5.7041      0.00000
```

The mean potential at the atoms differs from the perfect cell's so that +0.087 eV is added to each, and the perfect cell's highest filled level, 2.606 eV, is taken away. The shares are from VASP's projections on the atoms.

| Band | Level (eV) | Filling | Atoms spanned | Largest shares |
|---|---|---|---|---|
| 475 | 0.20 | 1.00 | 11.4 | O32 15%, O4 15%, O10 14% |
| 476 | 0.30 | 1.00 | 10.7 | O12 17%, Pb79 13%, Pb72 13% |
| 477 | 2.99 | 0.00 | 40.7 | Pb100 7%, Pb99 7%, Pb83 6% |

VASP's potentials at the atoms were these, in eV.

```
       1 -74.0706       2 -74.2881       3 -74.6503       4 -74.1061       5 -74.6631
       6 -74.3590       7 -74.6494       8 -74.0709       9 -74.6634      10 -74.1067
      11 -74.5903      12 -73.8912      13 -74.7086      14 -74.6260      15 -74.7116
      16 -74.3291      17 -74.7095      18 -74.5878      19 -74.7119      20 -74.6259
      21 -74.3479      22 -74.2941      23 -74.6376      24 -74.3131      25 -74.6291
      26 -74.3509      27 -74.6373      28 -74.3470      29 -74.6269      30 -74.3150
      31 -74.6269      32 -74.0561      33 -74.7057      34 -74.6086      35 -74.7004
      36 -74.3535      37 -74.7059      38 -74.6245      39 -74.7006      40 -74.6062
      41 -48.4207      42 -48.3617      43 -48.4695      44 -48.1110      45 -48.4201
      46 -48.4036      47 -48.4661      48 -66.8274      49 -66.9921      50 -66.9918
      51 -66.8280      52 -66.7116      53 -67.0342      54 -67.0362      55 -66.7107
      56 -66.9228      57 -67.0374      58 -67.0388      59 -66.9238      60 -66.9191
      61 -67.0414      62 -67.0408      63 -66.9173      64 -39.9914      65 -40.5009
      66 -40.2479      67 -40.5689      68 -40.0226      69 -40.4979      70 -40.3961
      71 -40.5684      72 -98.6425      73 -99.1172      74 -99.1348      75 -99.6477
      76 -99.6444      77 -99.1344      78 -99.1149      79 -98.6381      80 -99.0680
      81 -99.1507      82 -99.5567      83 -99.7117      84 -99.7087      85 -99.5524
      86 -99.1503      87 -99.0663      88 -98.7569      89 -99.1252      90 -99.4272
      91 -99.6672      92 -99.6670      93 -99.4262      94 -99.1233      95 -98.7571
      96 -99.0827      97 -99.1564      98 -99.6406      99 -99.7086     100 -99.7083
     101 -99.6386     102 -99.1561     103 -99.0796
```

The point-charge model gives +0.474 eV for the images. Beyond 5.96 Å the 74 far atoms' potentials differ from the model's by +0.099 V, with a scatter of 0.045 V. So E_corr = 0.474 − (−2)(0.099) = +0.672 eV.

E_defect − E_perfect = −2661.2951 − (−2682.3481) = 21.053 eV.

With the second sampling of k the same atoms gave this.

```
   1 F= -.26612057E+04 E0= -.26612057E+04  d E =-.118442E-37
```

There the difference is −2661.2057 − (−2682.2623) = 21.057 eV. The error bar is √(0.004² + 0.090² + 0.001²), which is rounded to 0.09 eV.

Against the pure elements, with E_F = 0, E_f = 21.053 + (0.672) + (−6.749) + (−2)(2.330) = 10.32 ± 0.09 eV. It becomes 10.32 + (−5.22) = 5.09 eV when O-rich and 10.32 + (−3.98) = 6.34 eV when O-poor.

##### Its transition levels

Its lowest states cross where E_F = (9.33 − (8.71))/1 = 0.62 eV, from 0 to −1 and E_F = (10.32 − (9.33))/1 = 0.98 eV, from −1 to −2.

#### The Ca interstitial, from void 1

##### Charge +2

VASP printed this energy after each step of the relaxation, in eV, and then these last iterations.

```
   1 F= -.26992401E+04 E0= -.26992401E+04  d E =-.675434E-35
   1 F= -.26992955E+04 E0= -.26992955E+04  d E =-.269930E+04
   2 F= -.26994157E+04 E0= -.26994157E+04  d E =-.269942E+04
   3 F= -.26994190E+04 E0= -.26994190E+04  d E =-.269942E+04
   4 F= -.26994341E+04 E0= -.26994341E+04  d E =-.269943E+04
   5 F= -.26994346E+04 E0= -.26994346E+04  d E =-.269943E+04
   6 F= -.26994358E+04 E0= -.26994358E+04  d E =-.269944E+04
   1 F= -.26994359E+04 E0= -.26994359E+04  d E =-.129991E-25

       N       E                     dE             d eps       ncg     rms          rms(c)
...
DAV:   2    -0.269950486510E+04    0.10656E+00   -0.76015E-01  1192   0.189E+00    0.134E+00
DAV:   3    -0.269943593430E+04    0.68931E-01   -0.18048E-01  1368   0.133E+00    0.557E-01
DAV:   4    -0.269943850813E+04   -0.25738E-02   -0.15732E-01  1432   0.890E-01    0.473E-01
DAV:   5    -0.269943596605E+04    0.25421E-02   -0.38323E-02  1456   0.448E-01    0.203E-01
DAV:   6    -0.269943608573E+04   -0.11968E-03   -0.10810E-02  1128   0.187E-01    0.137E-01
DAV:   7    -0.269943590309E+04    0.18263E-03   -0.14714E-03   952   0.105E-01
   1 F= -.26994359E+04 E0= -.26994359E+04  d E =-.129991E-25

  free  energy   TOTEN  =     -2699.43590309 eV
  energy  without entropy=    -2699.43590309  energy(sigma->0) =    -2699.43590309
```

At this charge every ion could keep its nominal one. It started from PET-MAD's structure, slightly shaken. In 8 steps F fell by 0.20 eV, E0 ended at −2699.4359 eV, and the largest force ended at 0.041 eV/Å. Its electrons are even in number, and this run had no unpaired spins. The relaxation and the second sampling of k took 37 min of wall time on 16 CPU cores.

Its atoms are O 1 to 40, Ca 41 to 49, Br 50 to 65, Ba 66 to 73 and Pb 74 to 105. These are the relaxed atoms nearest to the defect, and any others that moved far.

| Atom | From the defect (Å) | Offset x, y, z (Å) | Moved (Å) |
|---|---|---|---|
| Ca49 (the defect's) | 0.00 | 0.00 0.00 0.00 |  |
| O10 | 2.33 | 1.32 1.40 −1.31 | 0.18 |
| O4 | 2.33 | 1.32 −1.40 −1.31 | 0.18 |
| O8 | 2.35 | 1.13 1.47 1.44 | 0.20 |
| O1 | 2.35 | 1.13 −1.48 1.44 | 0.20 |
| Ca41 | 2.80 | 2.79 0.00 0.28 | 0.45 |
| Br50 | 2.84 | −1.96 −2.03 −0.37 | 0.13 |
| Br53 | 2.85 | −1.96 2.03 −0.37 | 0.13 |
| Pb79 | 3.25 | 0.88 3.13 −0.01 | 0.11 |
| Pb76 | 3.26 | 0.88 −3.14 −0.01 | 0.11 |
| Ba70 | 3.43 | −0.50 0.00 −3.40 | 0.61 |
| Ba66 | 3.47 | −0.33 0.00 3.45 | 0.32 |
| O2 | 4.31 | −3.03 0.00 3.06 | 0.05 |
| O22 | 4.34 | −3.15 0.00 −2.98 | 0.09 |

These pairs are much closer than any of their kind in the perfect crystal: Ca–Ca at 2.80 Å and Ca–Ca at 4.42 Å.

VASP's levels round the last filled one were these, in eV.

```
 k-point     1 :       0.2300   -0.2300   -0.2500
  band No.  band energies     occupation
    479       2.5327      2.00000
    480       2.6384      2.00000
    481       2.6600      2.00000
    482       2.7032      2.00000
    483       2.7362      2.00000
    484       2.7672      2.00000
    485       5.3828      0.00000
    486       5.6015      0.00000
    487       5.6146      0.00000
    488       5.7189      0.00000
    489       5.7853      0.00000
    490       5.8142      0.00000
```

The mean potential at the atoms differs from the perfect cell's so that −0.074 eV is added to each, and the perfect cell's highest filled level, 2.606 eV, is taken away. The shares are from VASP's projections on the atoms.

| Band | Level (eV) | Filling | Atoms spanned | Largest shares |
|---|---|---|---|---|
| 484 | 0.09 | 1.00 | 30.2 | O26 8%, Pb104 7%, Pb99 7% |
| 485 | 2.70 | 0.00 | 10 | Pb76 22%, Pb79 21%, Br50 3% |
| 486 | 2.92 | 0.00 | 10.7 | Pb79 21%, Pb76 20%, Br53 4% |

VASP's potentials at the atoms were these, in eV.

```
       1 -74.7392       2 -74.1050       3 -74.3260       4 -74.7305       5 -74.3042
       6 -73.9982       7 -74.3219       8 -74.7478       9 -74.3021      10 -74.7379
      11 -74.3809      12 -74.3785      13 -74.2665      14 -74.3944      15 -74.2594
      16 -73.9963      17 -74.2613      18 -74.3785      19 -74.2541      20 -74.3938
      21 -74.6227      22 -74.0432      23 -74.3021      24 -74.6436      25 -74.3136
      26 -73.9566      27 -74.2992      28 -74.6198      29 -74.3075      30 -74.6412
      31 -74.3858      32 -74.2611      33 -74.2510      34 -74.3963      35 -74.2824
      36 -73.9497      37 -74.2469      38 -74.3762      39 -74.2782      40 -74.3952
      41 -49.0684      42 -48.0004      43 -48.1173      44 -47.9565      45 -48.3287
      46 -48.0055      47 -48.1324      48 -47.9551      49 -49.1229      50 -67.2077
      51 -66.6786      52 -66.6762      53 -67.2148      54 -66.9689      55 -66.6184
      56 -66.6181      57 -66.9710      58 -66.9179      59 -66.6460      60 -66.6421
      61 -66.9178      62 -66.7556      63 -66.6127      64 -66.6115      65 -66.7587
      66 -40.3845      67 -40.0157      68 -40.1716      69 -39.9833      70 -40.6779
      71 -40.0005      72 -40.1329      73 -39.9610      74 -99.1285      75 -98.6993
      76 -99.8366      77 -99.2818      78 -99.2786      79 -99.8362      80 -98.6971
      81 -99.1267      82 -98.8007      83 -98.6930      84 -99.3586      85 -99.2290
      86 -99.2257      87 -99.3547      88 -98.6883      89 -98.7989      90 -98.9806
      91 -98.6917      92 -99.5137      93 -99.2551      94 -99.2543      95 -99.5120
      96 -98.6877      97 -98.9784      98 -98.7735      99 -98.6588     100 -99.3178
     101 -99.2243     102 -99.2217     103 -99.3137     104 -98.6544     105 -98.7723
```

The point-charge model gives +0.474 eV for the images. Beyond 5.96 Å the 68 far atoms' potentials differ from the model's by −0.086 V, with a scatter of 0.056 V. So E_corr = 0.474 − (+2)(−0.086) = +0.646 eV.

E_defect − E_perfect = −2699.4359 − (−2682.3481) = −17.088 eV.

With the second sampling of k the same atoms gave this.

```
   1 F= -.26993479E+04 E0= -.26993479E+04  d E =-.521899E-33
```

There the difference is −2699.3479 − (−2682.2623) = −17.086 eV. The error bar is √(0.002² + 0.112² + 0.001²), which is rounded to 0.11 eV.

Against the pure elements, with E_F = 0, E_f = −17.088 + (0.646) − (−6.749) + (+2)(2.330) = −5.03 ± 0.11 eV. It becomes −5.03 − (−5.22) = 0.19 eV when O-rich and −5.03 − (−3.98) = −1.06 eV when O-poor.

##### Charge +1

VASP printed this energy after each step of the relaxation, in eV, and then these last iterations.

```
   1 F= -.26935524E+04 E0= -.26935524E+04  d E =-.177688E-13  mag=     1.0000
   1 F= -.26939626E+04 E0= -.26939626E+04  d E =-.269396E+04  mag=     1.0000
   2 F= -.26941776E+04 E0= -.26941776E+04  d E =-.269418E+04  mag=     1.0000
   3 F= -.26942172E+04 E0= -.26942172E+04  d E =-.269422E+04  mag=     1.0000
   4 F= -.26942601E+04 E0= -.26942601E+04  d E =-.269426E+04  mag=     1.0000
   5 F= -.26941535E+04 E0= -.26941535E+04  d E =-.269415E+04  mag=     1.0000
   6 F= -.26943071E+04 E0= -.26943071E+04  d E =-.269431E+04  mag=     1.0000
   7 F= -.26942922E+04 E0= -.26942922E+04  d E =-.269429E+04  mag=     1.0000
   8 F= -.26943281E+04 E0= -.26943281E+04  d E =-.269433E+04  mag=     1.0000
   9 F= -.26943293E+04 E0= -.26943293E+04  d E =-.269433E+04  mag=     1.0000
  10 F= -.26943322E+04 E0= -.26943322E+04  d E =-.269433E+04  mag=     1.0000
   1 F= -.26943333E+04 E0= -.26943333E+04  d E =-.865774E-35  mag=     1.0000

       N       E                     dE             d eps       ncg     rms          rms(c)
...
DAV:   7    -0.269433414355E+04    0.14838E-02   -0.66532E-03  2552   0.280E-01    0.146E-01
DAV:   8    -0.269433352500E+04    0.61855E-03   -0.85053E-03  2240   0.300E-01    0.137E-01
DAV:   9    -0.269433390886E+04   -0.38386E-03   -0.65050E-03  2432   0.173E-01    0.172E-01
DAV:  10    -0.269433368015E+04    0.22871E-03   -0.73899E-04  1560   0.549E-02    0.136E-01
DAV:  11    -0.269433341199E+04    0.26815E-03   -0.37140E-03  1552   0.110E-01    0.533E-02
DAV:  12    -0.269433334655E+04    0.65442E-04   -0.58502E-04  1376   0.875E-02
   1 F= -.26943333E+04 E0= -.26943333E+04  d E =-.865774E-35  mag=     1.0000

  free  energy   TOTEN  =     -2694.33334655 eV
  energy  without entropy=    -2694.33334655  energy(sigma->0) =    -2694.33334655
```

It has 1 electron more than the nominal charges would give. It started from PET-MAD's structure, with the bonds round one or two ions bent to hold the extra charge, slightly shaken. In 12 steps F fell by 0.78 eV, E0 ended at −2694.3333 eV, and the largest force ended at 0.041 eV/Å. The cell's moment is 1.00 μB. The relaxation and the second sampling of k took 101 min of wall time on 16 CPU cores.

Its atoms are O 1 to 40, Ca 41 to 49, Br 50 to 65, Ba 66 to 73 and Pb 74 to 105. These are the relaxed atoms nearest to the defect, and any others that moved far or hold much spin, with the moments that VASP found in their spheres.

| Atom | From the defect (Å) | Offset x, y, z (Å) | Moved (Å) | Moment (μB) |
|---|---|---|---|---|
| Ca49 (the defect's) | 0.00 | 0.00 0.00 0.00 |  | 0.01 |
| O1 | 2.26 | 1.06 −1.30 1.51 | 0.32 | 0.02 |
| O4 | 2.29 | 1.37 −1.29 −1.30 | 0.21 | 0.01 |
| O10 | 2.40 | 1.34 1.48 −1.34 | 0.21 | 0.00 |
| O8 | 2.42 | 1.17 1.58 1.42 | 0.18 | 0.00 |
| Ca41 | 2.80 | 2.79 0.07 0.25 | 0.40 | 0.00 |
| Br50 | 2.81 | −2.06 −1.86 −0.46 | 0.25 | 0.02 |
| Br53 | 2.89 | −1.93 2.11 −0.39 | 0.14 | 0.00 |
| Pb79 | 3.32 | 0.89 3.20 −0.04 | 0.08 | 0.00 |
| Pb76 | 3.33 | 1.17 −3.11 0.10 | 0.38 | 0.23 |
| Ba70 | 3.40 | −0.45 0.07 −3.37 | 0.56 | 0.00 |
| Ba66 | 3.46 | −0.29 0.09 3.45 | 0.35 | 0.00 |
| O2 | 4.27 | −3.00 0.10 3.04 | 0.05 | 0.00 |
| O22 | 4.36 | −3.11 0.12 −3.06 | 0.14 | 0.00 |

These pairs are much closer than any of their kind in the perfect crystal: Ca–Ca at 2.80 Å and Ca–Ca at 4.39 Å.

VASP's levels round the last filled one were these, in eV.

```
 spin component 1
 k-point     1 :       0.2300   -0.2300   -0.2500
  band No.  band energies     occupation
    480       2.6177      1.00000
    481       2.6349      1.00000
    482       2.6728      1.00000
    483       2.7068      1.00000
    484       2.7336      1.00000
    485       4.8295      1.00000
    486       5.5368      0.00000
    487       5.6065      0.00000
    488       5.6942      0.00000
    489       5.7570      0.00000
    490       5.7740      0.00000
    491       5.8237      0.00000
 spin component 2
 k-point     1 :       0.2300   -0.2300   -0.2500
  band No.  band energies     occupation
    479       2.5138      1.00000
    480       2.6228      1.00000
    481       2.6411      1.00000
    482       2.6761      1.00000
    483       2.7199      1.00000
    484       2.7452      1.00000
    485       5.5020      0.00000
    486       5.6459      0.00000
    487       5.7030      0.00000
    488       5.7415      0.00000
    489       5.7713      0.00000
    490       5.7811      0.00000
```

The mean potential at the atoms differs from the perfect cell's so that −0.077 eV is added to each, and the perfect cell's highest filled level, 2.606 eV, is taken away. The shares are from VASP's projections on the atoms.

| Spin | Band | Level (eV) | Filling | Atoms spanned | Largest shares |
|---|---|---|---|---|---|
| up | 485 | 2.15 | 1.00 | 4.4 | Pb76 46%, O1 5%, Pb83 5% |
| up | 486 | 2.85 | 0.00 | 8.5 | Pb79 32%, Br53 5%, Pb88 5% |
| up | 487 | 2.92 | 0.00 | 20.3 | Pb79 15%, Pb76 12%, Pb94 5% |
| down | 484 | 0.06 | 1.00 | 32.5 | O6 8%, Pb83 7%, Pb88 6% |
| down | 485 | 2.82 | 0.00 | 9.1 | Pb79 31%, Pb76 6%, Br53 5% |

VASP's potentials at the atoms were these, in eV.

```
       1 -74.4226       2 -74.1324       3 -74.3215       4 -74.4444       5 -74.2923
       6 -73.9909       7 -74.3672       8 -74.7000       9 -74.3521      10 -74.6820
      11 -74.3582      12 -74.3359      13 -74.3110      14 -74.3819      15 -74.3049
      16 -74.0099      17 -74.3407      18 -74.4352      19 -74.3425      20 -74.4466
      21 -74.5660      22 -74.0265      23 -74.2016      24 -74.5466      25 -74.2551
      26 -73.9990      27 -74.3676      28 -74.6376      29 -74.3678      30 -74.6487
      31 -74.3484      32 -74.2287      33 -74.2895      34 -74.3668      35 -74.2675
      36 -73.9781      37 -74.3349      38 -74.4160      39 -74.3445      40 -74.4227
      41 -48.9739      42 -48.0224      43 -48.0882      44 -48.0155      45 -48.3285
      46 -48.0123      47 -48.1712      48 -48.0161      49 -48.9206      50 -66.7407
      51 -66.6796      52 -66.7324      53 -67.2020      54 -66.8594      55 -66.6564
      56 -66.7088      57 -66.9828      58 -66.9280      59 -66.6619      60 -66.7105
      61 -66.9454      62 -66.7437      63 -66.6497      64 -66.6960      65 -66.8075
      66 -40.2547      67 -40.0581      68 -40.1741      69 -40.0252      70 -40.6403
      71 -40.0626      72 -40.1715      73 -40.0645      74 -99.0343      75 -98.7151
      76 -98.9269      77 -99.2684      78 -99.3464      79 -99.7490      80 -98.7650
      81 -99.1223      82 -98.8178      83 -98.6683      84 -99.3569      85 -99.2960
      86 -99.3290      87 -99.4244      88 -98.7343      89 -98.8587      90 -98.9147
      91 -98.6989      92 -99.4901      93 -99.2253      94 -99.3326      95 -99.5627
      96 -98.7647      97 -99.0035      98 -98.7579      99 -98.7204     100 -99.3293
     101 -99.2675     102 -99.3216     103 -99.3844     104 -98.7534     105 -98.7939
```

The point-charge model gives +0.119 eV for the images. Beyond 5.96 Å the 67 far atoms' potentials differ from the model's by −0.093 V, with a scatter of 0.067 V. So E_corr = 0.119 − (+1)(−0.093) = +0.211 eV.

E_defect − E_perfect = −2694.3333 − (−2682.3481) = −11.985 eV.

With the second sampling of k the same atoms gave this.

```
   1 F= -.26942659E+04 E0= -.26942659E+04  d E =-.793359E-41  mag=     1.0000
```

There the difference is −2694.2659 − (−2682.2623) = −12.004 eV. The error bar is √(0.018² + 0.067² + 0.001²), which is rounded to 0.07 eV.

Against the pure elements, with E_F = 0, E_f = −11.985 + (0.211) − (−6.749) + (+1)(2.330) = −2.70 ± 0.07 eV. It becomes −2.70 − (−5.22) = 2.53 eV when O-rich and −2.70 − (−3.98) = 1.28 eV when O-poor.

##### Charge 0

VASP printed this energy after each step of the relaxation, in eV, and then these last iterations.

```
   1 F= -.26883088E+04 E0= -.26883087E+04  d E =-.349050E-04
   1 F= -.26887191E+04 E0= -.26887191E+04  d E =-.268872E+04
   2 F= -.26888201E+04 E0= -.26888201E+04  d E =-.268882E+04
   3 F= -.26888446E+04 E0= -.26888446E+04  d E =-.268884E+04
   4 F= -.26888563E+04 E0= -.26888563E+04  d E =-.268886E+04
   5 F= -.26888593E+04 E0= -.26888593E+04  d E =-.268886E+04
   6 F= -.26888619E+04 E0= -.26888619E+04  d E =-.268886E+04
   7 F= -.26888631E+04 E0= -.26888631E+04  d E =-.268886E+04
   8 F= -.26888655E+04 E0= -.26888655E+04  d E =-.268887E+04
   9 F= -.26888455E+04 E0= -.26888455E+04  d E =-.268885E+04
  10 F= -.26888831E+04 E0= -.26888831E+04  d E =-.268888E+04
  11 F= -.26889119E+04 E0= -.26889119E+04  d E =-.268891E+04
  12 F= -.26888917E+04 E0= -.26888917E+04  d E =-.268889E+04
  13 F= -.26889481E+04 E0= -.26889481E+04  d E =-.268895E+04
  14 F= -.26889803E+04 E0= -.26889803E+04  d E =-.268898E+04
  15 F= -.26889955E+04 E0= -.26889955E+04  d E =-.268900E+04
  16 F= -.26890077E+04 E0= -.26890077E+04  d E =-.268901E+04
  17 F= -.26890137E+04 E0= -.26890137E+04  d E =-.268901E+04
  18 F= -.26890202E+04 E0= -.26890202E+04  d E =-.268902E+04
  19 F= -.26890249E+04 E0= -.26890249E+04  d E =-.268902E+04
  20 F= -.26890291E+04 E0= -.26890291E+04  d E =-.268903E+04
  21 F= -.26890324E+04 E0= -.26890324E+04  d E =-.268903E+04
  22 F= -.26890363E+04 E0= -.26890363E+04  d E =-.268904E+04
  23 F= -.26890416E+04 E0= -.26890416E+04  d E =-.268904E+04
  24 F= -.26890478E+04 E0= -.26890478E+04  d E =-.268905E+04
  25 F= -.26890530E+04 E0= -.26890530E+04  d E =-.268905E+04
  26 F= -.26890552E+04 E0= -.26890552E+04  d E =-.268906E+04
  27 F= -.26890646E+04 E0= -.26890646E+04  d E =-.268906E+04
  28 F= -.26890665E+04 E0= -.26890665E+04  d E =-.268907E+04
  29 F= -.26890674E+04 E0= -.26890674E+04  d E =-.268907E+04
  30 F= -.26890592E+04 E0= -.26890592E+04  d E =-.268906E+04
  31 F= -.26890674E+04 E0= -.26890674E+04  d E =-.268907E+04
  32 F= -.26890665E+04 E0= -.26890665E+04  d E =-.268907E+04
  33 F= -.26890677E+04 E0= -.26890677E+04  d E =-.268907E+04
  34 F= -.26890662E+04 E0= -.26890662E+04  d E =-.268907E+04
   1 F= -.26890580E+04 E0= -.26890580E+04  d E =-.453567E-47

       N       E                     dE             d eps       ncg     rms          rms(c)
...
DAV:   7    -0.268906389671E+04    0.50297E-02   -0.93364E-02  1432   0.858E-01    0.605E-01
DAV:   8    -0.268905849644E+04    0.54003E-02   -0.50332E-02  1536   0.515E-01    0.371E-01
DAV:   9    -0.268905878376E+04   -0.28732E-03   -0.31537E-02  1232   0.301E-01    0.293E-01
DAV:  10    -0.268905803946E+04    0.74429E-03   -0.13353E-02  1256   0.201E-01    0.119E-01
DAV:  11    -0.268905795630E+04    0.83163E-04   -0.26673E-03  1080   0.942E-02    0.542E-02
DAV:  12    -0.268905795233E+04    0.39703E-05   -0.48090E-04   656   0.977E-02
   1 F= -.26890580E+04 E0= -.26890580E+04  d E =-.453567E-47

  free  energy   TOTEN  =     -2689.05795233 eV
  energy  without entropy=    -2689.05795233  energy(sigma->0) =    -2689.05795233
```

It has 2 electrons more than the nominal charges would give. It started from PET-MAD's structure, slightly shaken. In 36 steps F fell by 0.75 eV, E0 ended at −2689.0579 eV, and the largest force ended at 0.056 eV/Å. Its electrons are even in number, and this run had no unpaired spins. The relaxation and the second sampling of k took 115 min of wall time on 16 CPU cores.

Its atoms are O 1 to 40, Ca 41 to 49, Br 50 to 65, Ba 66 to 73 and Pb 74 to 105. These are the relaxed atoms nearest to the defect, and any others that moved far.

| Atom | From the defect (Å) | Offset x, y, z (Å) | Moved (Å) |
|---|---|---|---|
| Ca49 (the defect's) | 0.00 | 0.00 0.00 0.00 |  |
| O1 | 2.25 | 1.05 −1.02 1.70 | 0.42 |
| O4 | 2.25 | 1.58 −1.25 −1.01 | 0.60 |
| O10 | 2.39 | 1.18 1.56 −1.38 | 0.39 |
| O8 | 2.55 | 1.11 1.82 1.40 | 0.18 |
| Br50 | 2.78 | −2.10 −1.72 −0.61 | 0.21 |
| Ca41 | 2.79 | 2.75 0.31 0.36 | 0.62 |
| Br53 | 2.99 | −2.00 2.18 −0.43 | 0.14 |
| Pb76 | 3.40 | 1.49 −3.01 0.54 | 1.15 |
| Pb79 | 3.41 | 0.74 3.32 −0.11 | 0.15 |
| Ba66 | 3.48 | −0.40 0.41 3.43 | 0.49 |
| Ba70 | 3.51 | −0.69 0.48 −3.41 | 0.49 |
| Pb90 | 4.29 | 2.70 −1.75 −2.85 | 0.32 |
| O2 | 4.32 | −3.12 0.36 2.97 | 0.15 |
| Pb74 | 4.51 | 2.80 −1.56 3.17 | 0.39 |
| O21 | 4.60 | 1.03 −1.24 −4.31 | 0.31 |
| O24 | 5.07 | 1.27 −1.08 4.79 | 0.38 |
| Br54 | 5.16 | 5.00 −1.17 −0.54 | 0.62 |
| Br51 | 6.55 | 1.37 −5.77 2.78 | 0.62 |
| Pb85 | 6.70 | 5.01 −3.94 2.08 | 0.63 |

These pairs are much closer than any of their kind in the perfect crystal: Ca–Ca at 2.79 Å and Ca–Ca at 4.52 Å.

VASP's levels round the last filled one were these, in eV.

```
 k-point     1 :       0.2300   -0.2300   -0.2500
  band No.  band energies     occupation
    480       2.5953      2.00000
    481       2.6220      2.00000
    482       2.6737      2.00000
    483       2.6968      2.00000
    484       2.8050      2.00000
    485       4.6214      2.00000
    486       5.4634      0.00000
    487       5.6281      0.00000
    488       5.6512      0.00000
    489       5.6968      0.00000
    490       5.7810      0.00000
    491       5.8086      0.00000
```

The mean potential at the atoms differs from the perfect cell's so that −0.082 eV is added to each, and the perfect cell's highest filled level, 2.606 eV, is taken away. The shares are from VASP's projections on the atoms.

| Band | Level (eV) | Filling | Atoms spanned | Largest shares |
|---|---|---|---|---|
| 484 | 0.12 | 1.00 | 15.2 | Pb83 13%, O6 12%, O35 10% |
| 485 | 1.93 | 1.00 | 7.2 | Pb76 32%, Pb85 14%, Pb74 9% |
| 486 | 2.78 | 0.00 | 8.6 | Pb79 31%, Br53 6%, Pb78 5% |

E_defect − E_perfect = −2689.0579 − (−2682.3481) = −6.710 eV.

With the second sampling of k the same atoms gave this.

```
   1 F= -.26889794E+04 E0= -.26889794E+04  d E =-.643243E-15
```

There the difference is −2688.9794 − (−2682.2623) = −6.717 eV. The error bar is √(0.007² + 0.016²), which is rounded to 0.02 eV.

Against the pure elements, with E_F = 0, E_f = −6.710 − (−6.749) = 0.04 ± 0.02 eV. It becomes 0.04 − (−5.22) = 5.26 eV when O-rich and 0.04 − (−3.98) = 4.01 eV when O-poor.

##### Its transition levels

Its lowest states cross where E_F = (−2.70 − (−5.03))/1 = 2.34 eV, from +2 to +1 and E_F = (0.04 − (−2.70))/1 = 2.73 eV, from +1 to 0.

#### The Ca-on-Ba antisite, on site Ba1

##### Charge +2, started with one Pb oxidised by two

VASP printed this energy after each step of the relaxation, in eV, and then these last iterations.

```
   1 F= -.26568879E+04 E0= -.26568879E+04  d E =-.633169E-12
   1 F= -.26639996E+04 E0= -.26639996E+04  d E =-.266400E+04
   2 F= -.26658774E+04 E0= -.26658774E+04  d E =-.266588E+04
   3 F= -.26666492E+04 E0= -.26666492E+04  d E =-.266665E+04
   4 F= -.26669477E+04 E0= -.26669477E+04  d E =-.266695E+04
   5 F= -.26670653E+04 E0= -.26670653E+04  d E =-.266707E+04
   6 F= -.26671334E+04 E0= -.26671334E+04  d E =-.266713E+04
   7 F= -.26671605E+04 E0= -.26671605E+04  d E =-.266716E+04
   8 F= -.26671793E+04 E0= -.26671793E+04  d E =-.266718E+04
   9 F= -.26671882E+04 E0= -.26671882E+04  d E =-.266719E+04
  10 F= -.26671950E+04 E0= -.26671950E+04  d E =-.266720E+04
  11 F= -.26671989E+04 E0= -.26671989E+04  d E =-.266720E+04
  12 F= -.26672010E+04 E0= -.26672010E+04  d E =-.266720E+04
  13 F= -.26672029E+04 E0= -.26672029E+04  d E =-.266720E+04
  14 F= -.26672039E+04 E0= -.26672039E+04  d E =-.266720E+04
  15 F= -.26672053E+04 E0= -.26672053E+04  d E =-.266721E+04
  16 F= -.26672049E+04 E0= -.26672049E+04  d E =-.266720E+04
   1 F= -.26672060E+04 E0= -.26672060E+04  d E =-.450199E-34

       N       E                     dE             d eps       ncg     rms          rms(c)
...
DAV:   2    -0.266724014221E+04    0.58826E-01   -0.39918E-01  1216   0.145E+00    0.955E-01
DAV:   3    -0.266720560863E+04    0.34534E-01   -0.91419E-02  1320   0.111E+00    0.378E-01
DAV:   4    -0.266720632143E+04   -0.71280E-03   -0.74387E-02  1456   0.769E-01    0.281E-01
DAV:   5    -0.266720603142E+04    0.29001E-03   -0.17731E-02  1368   0.306E-01    0.162E-01
DAV:   6    -0.266720606931E+04   -0.37889E-04   -0.36901E-03   952   0.121E-01    0.926E-02
DAV:   7    -0.266720596808E+04    0.10123E-03   -0.58566E-04   608   0.770E-02
   1 F= -.26672060E+04 E0= -.26672060E+04  d E =-.450199E-34

  free  energy   TOTEN  =     -2667.20596808 eV
  energy  without entropy=    -2667.20596808  energy(sigma->0) =    -2667.20596808
```

It has 2 holes more than the nominal charges would give. It started from the atoms of charge 0, with that cation's neighbours drawn in. In 18 steps F fell by 10.32 eV, E0 ended at −2667.2060 eV, and the largest force ended at 0.023 eV/Å. Its electrons are even in number, and this run had no unpaired spins. The relaxation and the second sampling of k took 75 min of wall time on 16 CPU cores.

Its atoms are O 1 to 40, Ca 41 to 49, Br 50 to 65, Ba 66 to 72 and Pb 73 to 104. These are the relaxed atoms nearest to the defect, and any others that moved far.

| Atom | From the defect (Å) | Offset x, y, z (Å) | Moved (Å) |
|---|---|---|---|
| Ca45 (the defect's) | 0.00 | 0.00 0.00 0.00 | 0.25 |
| O2 | 2.40 | −2.38 −0.14 −0.21 | 0.49 |
| O8 | 2.44 | 1.29 1.39 −1.54 | 0.17 |
| O30 | 2.47 | 1.56 1.30 1.41 | 0.21 |
| O24 | 2.55 | 1.46 −1.54 1.41 | 0.34 |
| O1 | 2.56 | 1.27 −1.59 −1.56 | 0.33 |
| Pb73 | 3.41 | 2.83 −1.89 −0.14 | 0.51 |
| Br61 | 3.50 | −1.63 1.69 2.60 | 0.03 |
| Pb80 | 3.54 | 2.94 1.97 −0.15 | 0.25 |
| O12 | 3.81 | 3.77 −0.07 −0.58 | 0.17 |
| Br58 | 3.83 | −1.68 −2.17 2.68 | 0.08 |
| Pb88 | 3.84 | −3.31 1.88 −0.53 | 0.19 |
| Ca41 | 3.86 | 2.48 −0.08 −2.95 | 0.24 |
| Pb81 | 3.97 | −3.29 −2.16 −0.54 | 0.25 |
| Br51 | 5.36 | 2.49 −4.72 −0.42 | 1.26 |
| Br62 | 5.65 | 4.74 −2.26 2.08 | 0.75 |
| Br65 | 5.82 | 5.01 1.57 2.52 | 0.31 |
| Br54 | 5.90 | 4.69 −2.35 −2.71 | 0.58 |
| Br52 | 6.28 | 1.79 6.02 −0.11 | 0.70 |

These pairs are much closer than any of their kind in the perfect crystal: Ca–Ca at 3.86 Å and Ca–Ca at 4.01 Å.

VASP's levels round the last filled one were these, in eV.

```
 k-point     1 :       0.2300   -0.2300   -0.2500
  band No.  band energies     occupation
    474       2.4653      2.00000
    475       2.5136      2.00000
    476       2.5501      2.00000
    477       2.5728      2.00000
    478       2.6239      2.00000
    479       2.6597      2.00000
    480       3.0110      0.00000
    481       5.3990      0.00000
    482       5.5596      0.00000
    483       5.6027      0.00000
    484       5.6592      0.00000
    485       5.7119      0.00000
```

The mean potential at the atoms differs from the perfect cell's so that +0.060 eV is added to each, and the perfect cell's highest filled level, 2.606 eV, is taken away. The shares are from VASP's projections on the atoms.

| Band | Level (eV) | Filling | Atoms spanned | Largest shares |
|---|---|---|---|---|
| 479 | 0.11 | 1.00 | 32.6 | O26 7%, Pb98 7%, O6 6% |
| 480 | 0.46 | 0.00 | 6.7 | Pb73 30%, O12 14%, Br51 11% |
| 481 | 2.85 | 0.00 | 9.6 | Pb76 28%, Pb99 8%, Pb81 8% |

VASP's potentials at the atoms were these, in eV.

```
       1 -75.3267       2 -74.2171       3 -74.5024       4 -74.7257       5 -74.4350
       6 -74.0976       7 -74.4457       8 -74.7528       9 -74.4216      10 -74.6602
      11 -74.4909      12 -75.3821      13 -74.3341      14 -74.5471      15 -74.3252
      16 -74.0745      17 -74.4462      18 -74.4306      19 -74.4339      20 -74.4714
      21 -74.7467      22 -74.0869      23 -74.4250      24 -75.4371      25 -74.5021
      26 -74.0440      27 -74.4118      28 -74.6517      29 -74.4299      30 -74.8512
      31 -74.5483      32 -74.2865      33 -74.4141      34 -74.4964      35 -74.4010
      36 -74.0860      37 -74.3949      38 -74.4892      39 -74.4298      40 -74.4532
      41 -48.4885      42 -48.1866      43 -48.1432      44 -48.0373      45 -49.3416
      46 -48.4824      47 -48.1361      48 -48.2725      49 -48.0746      50 -66.9092
      51 -67.6759      52 -66.7886      53 -66.8719      54 -67.0918      55 -66.7146
      56 -66.7521      57 -66.8095      58 -66.8934      59 -66.7472      60 -66.7475
      61 -66.8760      62 -67.4490      63 -66.7696      64 -66.7531      65 -66.8169
      66 -40.1937      67 -40.3695      68 -40.1100      69 -40.4310      70 -40.1444
      71 -40.2509      72 -40.0900      73-100.3421      74 -98.8486      75 -99.7705
      76 -99.5531      77 -99.4195      78 -99.6268      79 -98.8071      80 -99.4045
      81 -98.9305      82 -98.7734      83 -99.5318      84 -99.2869      85 -99.4173
      86 -99.4114      87 -98.8717      88 -98.8791      89 -99.0938      90 -98.8478
      91 -99.7786      92 -99.3804      93 -99.3460      94 -99.6061      95 -98.7964
      96 -99.0350      97 -98.9072      98 -98.7701      99 -99.5846     100 -99.3710
     101 -99.3626     102 -99.4387     103 -98.8116     104 -98.8473
```

The point-charge model gives +0.474 eV for the images. Beyond 5.96 Å the 66 far atoms' potentials differ from the model's by +0.029 V, with a scatter of 0.059 V. So E_corr = 0.474 − (+2)(0.029) = +0.417 eV.

E_defect − E_perfect = −2667.2060 − (−2682.3481) = 15.142 eV.

With the second sampling of k the same atoms gave this.

```
   1 F= -.26671488E+04 E0= -.26671488E+04  d E =-.168964E-35
```

There the difference is −2667.1488 − (−2682.2623) = 15.113 eV. The error bar is √(0.029² + 0.117² + 0.001²), which is rounded to 0.12 eV.

Against the pure elements, with E_F = 0, E_f = 15.142 + (0.417) + (−26.193) − (−6.749) + (+2)(2.330) = 0.77 ± 0.12 eV. It becomes 0.77 + (−4.94) − (−5.22) = 1.05 eV when O-rich and 0.77 + (−3.69) − (−3.98) = 1.05 eV when O-poor.

##### Charge 0

VASP printed this energy after each step of the relaxation, in eV, and then these last iterations.

```
   1 F= -.26622204E+04 E0= -.26622204E+04  d E =-.330619E-34
   1 F= -.26622744E+04 E0= -.26622744E+04  d E =-.266227E+04
   2 F= -.26622988E+04 E0= -.26622988E+04  d E =-.266230E+04
   3 F= -.26623052E+04 E0= -.26623052E+04  d E =-.266231E+04
   4 F= -.26623116E+04 E0= -.26623116E+04  d E =-.266231E+04
   5 F= -.26623143E+04 E0= -.26623143E+04  d E =-.266231E+04
   6 F= -.26623167E+04 E0= -.26623167E+04  d E =-.266232E+04
   7 F= -.26623174E+04 E0= -.26623174E+04  d E =-.266232E+04
   8 F= -.26623187E+04 E0= -.26623187E+04  d E =-.266232E+04
   9 F= -.26623159E+04 E0= -.26623159E+04  d E =-.266232E+04
  10 F= -.26623184E+04 E0= -.26623184E+04  d E =-.266232E+04
  11 F= -.26622750E+04 E0= -.26622750E+04  d E =-.266228E+04
  12 F= -.26623199E+04 E0= -.26623199E+04  d E =-.266232E+04
   1 F= -.26623202E+04 E0= -.26623202E+04  d E =-.469143E-46

       N       E                     dE             d eps       ncg     rms          rms(c)
...
DAV:   2    -0.266233865651E+04    0.32479E-01   -0.20616E-01  1128   0.931E-01    0.679E-01
DAV:   3    -0.266231959003E+04    0.19066E-01   -0.46889E-02  1224   0.682E-01    0.257E-01
DAV:   4    -0.266232079973E+04   -0.12097E-02   -0.47226E-02  1376   0.468E-01    0.247E-01
DAV:   5    -0.266232012146E+04    0.67828E-03   -0.78521E-03  1376   0.211E-01    0.166E-01
DAV:   6    -0.266232010487E+04    0.16584E-04   -0.72847E-03   928   0.149E-01    0.956E-02
DAV:   7    -0.266232019412E+04   -0.89246E-04   -0.12189E-03   912   0.772E-02
   1 F= -.26623202E+04 E0= -.26623202E+04  d E =-.469143E-46

  free  energy   TOTEN  =     -2662.32019412 eV
  energy  without entropy=    -2662.32019412  energy(sigma->0) =    -2662.32019412
```

At this charge every ion could keep its nominal one. It started from PET-MAD's structure, slightly shaken. In 14 steps F fell by 0.10 eV, E0 ended at −2662.3202 eV, and the largest force ended at 0.031 eV/Å. Its electrons are even in number, and this run had no unpaired spins. The relaxation and the second sampling of k took 65 min of wall time on 16 CPU cores.

Its atoms are O 1 to 40, Ca 41 to 49, Br 50 to 65, Ba 66 to 72 and Pb 73 to 104. These are the relaxed atoms nearest to the defect, and any others that moved far.

| Atom | From the defect (Å) | Offset x, y, z (Å) | Moved (Å) |
|---|---|---|---|
| Ca45 (the defect's) | 0.00 | 0.00 0.00 0.00 | 0.25 |
| O8 | 2.43 | 1.10 1.51 −1.55 | 0.20 |
| O1 | 2.43 | 1.10 −1.52 −1.55 | 0.20 |
| O24 | 2.43 | 1.40 −1.42 1.40 | 0.14 |
| O30 | 2.43 | 1.40 1.42 1.40 | 0.13 |
| O2 | 2.67 | −2.66 0.00 −0.23 | 0.39 |
| Pb73 | 3.51 | 2.85 −2.04 −0.17 | 0.08 |
| Pb80 | 3.51 | 2.85 2.04 −0.17 | 0.08 |
| O12 | 3.62 | 3.56 0.00 −0.65 | 0.03 |
| Br61 | 3.67 | −1.86 1.94 2.50 | 0.01 |
| Br58 | 3.68 | −1.86 −1.95 2.50 | 0.01 |
| Ca41 | 3.69 | 2.31 0.00 −2.87 | 0.06 |
| Ca46 | 3.85 | 2.34 0.00 3.06 | 0.02 |
| Pb88 | 4.12 | −3.54 2.00 −0.65 | 0.18 |

These pairs are much closer than any of their kind in the perfect crystal: Ca–Ca at 3.69 Å and Ca–Ca at 3.85 Å.

VASP's levels round the last filled one were these, in eV.

```
 k-point     1 :       0.2300   -0.2300   -0.2500
  band No.  band energies     occupation
    475       2.4459      2.00000
    476       2.4903      2.00000
    477       2.5100      2.00000
    478       2.5484      2.00000
    479       2.5701      2.00000
    480       2.6348      2.00000
    481       5.5873      0.00000
    482       5.6418      0.00000
    483       5.6659      0.00000
    484       5.6895      0.00000
    485       5.7405      0.00000
    486       5.7577      0.00000
```

The mean potential at the atoms differs from the perfect cell's so that +0.029 eV is added to each, and the perfect cell's highest filled level, 2.606 eV, is taken away. The shares are from VASP's projections on the atoms.

| Band | Level (eV) | Filling | Atoms spanned | Largest shares |
|---|---|---|---|---|
| 480 | 0.06 | 1.00 | 21.4 | O2 12%, Pb88 8%, Pb81 8% |
| 481 | 3.01 | 0.00 | 50.5 | Pb99 6%, Pb102 5%, Pb85 4% |

E_defect − E_perfect = −2662.3202 − (−2682.3481) = 20.028 eV.

With the second sampling of k the same atoms gave this.

```
   1 F= -.26622327E+04 E0= -.26622327E+04  d E =-.378603E-45
```

There the difference is −2662.2327 − (−2682.2623) = 20.030 eV. The error bar is √(0.002² + 0.000²), which is rounded to 0.01 eV.

Against the pure elements, with E_F = 0, E_f = 20.028 + (−26.193) − (−6.749) = 0.58 ± 0.01 eV. It becomes 0.58 + (−4.94) − (−5.22) = 0.86 eV when O-rich and 0.58 + (−3.69) − (−3.98) = 0.86 eV when O-poor.

##### Charge −1

VASP printed this energy after each step of the relaxation, in eV, and then these last iterations.

```
   1 F= -.26553866E+04 E0= -.26553857E+04  d E =-.163681E-02  mag=     0.9964
   1 F= -.26564300E+04 E0= -.26564300E+04  d E =-.265643E+04  mag=     0.9993
   2 F= -.26565578E+04 E0= -.26565578E+04  d E =-.265656E+04  mag=     0.9996
   3 F= -.26567411E+04 E0= -.26567411E+04  d E =-.265674E+04  mag=     0.9997
   4 F= -.26567717E+04 E0= -.26567717E+04  d E =-.265677E+04  mag=     1.0001
   5 F= -.26568006E+04 E0= -.26568006E+04  d E =-.265680E+04  mag=     1.0001
   6 F= -.26568385E+04 E0= -.26568385E+04  d E =-.265684E+04  mag=     0.9999
   7 F= -.26568494E+04 E0= -.26568494E+04  d E =-.265685E+04  mag=     1.0000
   8 F= -.26569039E+04 E0= -.26569039E+04  d E =-.265690E+04  mag=     1.0000
   9 F= -.26569224E+04 E0= -.26569224E+04  d E =-.265692E+04  mag=     1.0000
  10 F= -.26569281E+04 E0= -.26569281E+04  d E =-.265693E+04  mag=     1.0000
  11 F= -.26569310E+04 E0= -.26569310E+04  d E =-.265693E+04  mag=     1.0002
  12 F= -.26569321E+04 E0= -.26569321E+04  d E =-.265693E+04  mag=     1.0000
   1 F= -.26569327E+04 E0= -.26569327E+04  d E =-.915414E-54  mag=     1.0000

       N       E                     dE             d eps       ncg     rms          rms(c)
...
DAV:   3    -0.265693815457E+04    0.63287E-01   -0.17578E-01  2832   0.149E+00    0.489E-01
DAV:   4    -0.265693477318E+04    0.33814E-02   -0.10692E-01  3048   0.980E-01    0.355E-01
DAV:   5    -0.265693441400E+04    0.35918E-03   -0.39865E-02  2864   0.468E-01    0.210E-01
DAV:   6    -0.265693365113E+04    0.76287E-03   -0.58816E-03  2504   0.197E-01    0.147E-01
DAV:   7    -0.265693294413E+04    0.70701E-03   -0.42752E-03  2056   0.193E-01    0.637E-02
DAV:   8    -0.265693274187E+04    0.20225E-03   -0.13739E-03  1840   0.136E-01
   1 F= -.26569327E+04 E0= -.26569327E+04  d E =-.915414E-54  mag=     1.0000

  free  energy   TOTEN  =     -2656.93274187 eV
  energy  without entropy=    -2656.93274187  energy(sigma->0) =    -2656.93274187
```

It has 1 electron more than the nominal charges would give. It started from the perfect crystal's positions, with the bonds round one or two ions bent to hold the extra charge, slightly shaken. In 14 steps F fell by 1.55 eV, E0 ended at −2656.9327 eV, and the largest force ended at 0.036 eV/Å. The cell's moment is 1.00 μB. The relaxation and the second sampling of k took 77 min of wall time on 16 CPU cores.

Its atoms are O 1 to 40, Ca 41 to 49, Br 50 to 65, Ba 66 to 72 and Pb 73 to 104. These are the relaxed atoms nearest to the defect, and any others that moved far or hold much spin, with the moments that VASP found in their spheres.

| Atom | From the defect (Å) | Offset x, y, z (Å) | Moved (Å) | Moment (μB) |
|---|---|---|---|---|
| Ca45 (the defect's) | 0.00 | 0.00 0.00 0.00 | 0.24 | 0.00 |
| O1 | 2.33 | 1.03 −1.45 −1.50 | 0.34 | 0.03 |
| O24 | 2.44 | 1.39 −1.42 1.41 | 0.15 | 0.02 |
| O30 | 2.45 | 1.44 1.41 1.38 | 0.13 | 0.00 |
| O8 | 2.47 | 1.12 1.56 −1.55 | 0.21 | 0.00 |
| O2 | 2.70 | −2.69 0.02 −0.25 | 0.34 | 0.00 |
| Pb73 | 3.49 | 2.82 −2.05 −0.23 | 0.14 | 0.03 |
| Pb80 | 3.53 | 2.89 2.02 −0.20 | 0.08 | 0.00 |
| Br58 | 3.61 | −1.86 −1.94 2.42 | 0.04 | 0.00 |
| Br61 | 3.63 | −1.84 1.96 2.44 | 0.02 | 0.00 |
| O12 | 3.65 | 3.58 −0.01 −0.72 | 0.05 | 0.01 |
| Ca41 | 3.67 | 2.28 −0.02 −2.87 | 0.13 | 0.00 |
| Ca46 | 3.86 | 2.35 −0.03 3.06 | 0.06 | 0.00 |
| Pb81 | 4.10 | −3.51 −1.99 −0.72 | 0.19 | 0.00 |
| Pb75 | 4.47 | 1.08 −3.13 −3.01 | 0.32 | 0.20 |

These pairs are much closer than any of their kind in the perfect crystal: Ca–Ca at 3.67 Å and Ca–Ca at 3.86 Å.

VASP's levels round the last filled one were these, in eV.

```
 spin component 1
 k-point     1 :       0.2300   -0.2300   -0.2500
  band No.  band energies     occupation
    476       2.4797      1.00000
    477       2.5056      1.00000
    478       2.5296      1.00000
    479       2.5559      1.00000
    480       2.6237      1.00000
    481       5.0121      1.00000
    482       5.5710      0.00000
    483       5.6042      0.00000
    484       5.6209      0.00000
    485       5.6777      0.00000
    486       5.7135      0.00000
    487       5.7439      0.00000
 spin component 2
 k-point     1 :       0.2300   -0.2300   -0.2500
  band No.  band energies     occupation
    475       2.4527      1.00000
    476       2.4867      1.00000
    477       2.5120      1.00000
    478       2.5425      1.00000
    479       2.5719      1.00000
    480       2.6272      1.00000
    481       5.5512      0.00000
    482       5.6055      0.00000
    483       5.6266      0.00000
    484       5.6599      0.00000
    485       5.7103      0.00000
    486       5.7472      0.00000
```

The mean potential at the atoms differs from the perfect cell's so that +0.027 eV is added to each, and the perfect cell's highest filled level, 2.606 eV, is taken away. The shares are from VASP's projections on the atoms.

| Spin | Band | Level (eV) | Filling | Atoms spanned | Largest shares |
|---|---|---|---|---|---|
| up | 481 | 2.43 | 1.00 | 5.7 | Pb75 40%, Pb73 6%, O1 6% |
| up | 482 | 2.99 | 0.00 | 37 | Pb102 9%, Pb94 6%, Pb85 5% |
| down | 480 | 0.05 | 1.00 | 24.6 | O2 10%, Pb81 8%, Pb88 7% |
| down | 481 | 2.97 | 0.00 | 48.8 | Pb85 6%, Pb102 6%, Pb99 4% |

VASP's potentials at the atoms were these, in eV.

```
       1 -74.1996       2 -74.2398       3 -74.4862       4 -74.3109       5 -74.4849
       6 -74.1747       7 -74.5387       8 -74.5511       9 -74.5573      10 -74.5712
      11 -74.4326      12 -74.1758      13 -74.5537      14 -74.4797      15 -74.5396
      16 -74.1809      17 -74.5640      18 -74.4995      19 -74.5631      20 -74.5582
      21 -74.5060      22 -74.1579      23 -74.3801      24 -74.4385      25 -74.4472
      26 -74.2108      27 -74.5591      28 -74.5702      29 -74.5660      30 -74.5771
      31 -74.4800      32 -74.1874      33 -74.5323      34 -74.4757      35 -74.4729
      36 -74.2120      37 -74.5594      38 -74.5578      39 -74.5427      40 -74.5280
      41 -48.1622      42 -48.2567      43 -48.1453      44 -48.2649      45 -48.9911
      46 -48.2745      47 -48.2325      48 -48.2960      49 -48.2845      50 -66.3389
      51 -66.8500      52 -66.9169      53 -66.9466      54 -66.7558      55 -66.8663
      56 -66.9385      57 -66.8690      58 -66.8682      59 -66.8512      60 -66.9194
      61 -66.9102      62 -66.8552      63 -66.8986      64 -66.9320      65 -66.9317
      66 -40.3084      67 -40.3693      68 -40.3236      69 -40.2862      70 -40.3267
      71 -40.3390      72 -40.3431      73 -98.8972      74 -98.9299      75 -98.8492
      76 -99.4642      77 -99.5346      78 -99.5840      79 -98.9763      80 -99.0112
      81 -98.9381      82 -98.9189      83 -99.4717      84 -99.5453      85 -99.5819
      86 -99.5334      87 -98.9775      88 -98.9791      89 -98.9222      90 -98.9346
      91 -99.5071      92 -99.4279      93 -99.5520      94 -99.5845      95 -99.0038
      96 -99.0106      97 -98.9169      98 -98.9863      99 -99.5180     100 -99.5193
     101 -99.5763     102 -99.5869     103 -99.0068     104 -98.9624
```

The point-charge model gives +0.119 eV for the images. Beyond 5.96 Å the 67 far atoms' potentials differ from the model's by +0.003 V, with a scatter of 0.043 V. So E_corr = 0.119 − (−1)(0.003) = +0.121 eV.

E_defect − E_perfect = −2656.9327 − (−2682.3481) = 25.415 eV.

With the second sampling of k the same atoms gave this.

```
   1 F= -.26568640E+04 E0= -.26568640E+04  d E =-.117400E-13  mag=     1.0000
```

There the difference is −2656.8640 − (−2682.2623) = 25.398 eV. The error bar is √(0.017² + 0.043² + 0.001²), which is rounded to 0.05 eV.

Against the pure elements, with E_F = 0, E_f = 25.415 + (0.121) + (−26.193) − (−6.749) + (−1)(2.330) = 3.76 ± 0.05 eV. It becomes 3.76 + (−4.94) − (−5.22) = 4.04 eV when O-rich and 3.76 + (−3.69) − (−3.98) = 4.04 eV when O-poor.

##### Charge −2

VASP printed this energy after each step of the relaxation, in eV, and then these last iterations.

```
   1 F= -.26504045E+04 E0= -.26503980E+04  d E =-.130948E-01
   1 F= -.26510018E+04 E0= -.26510013E+04  d E =-.265100E+04
   2 F= -.26511886E+04 E0= -.26511886E+04  d E =-.265119E+04
   3 F= -.26512424E+04 E0= -.26512424E+04  d E =-.265124E+04
   4 F= -.26512756E+04 E0= -.26512756E+04  d E =-.265128E+04
   5 F= -.26513076E+04 E0= -.26513076E+04  d E =-.265131E+04
   6 F= -.26513234E+04 E0= -.26513234E+04  d E =-.265132E+04
   7 F= -.26513382E+04 E0= -.26513382E+04  d E =-.265134E+04
   8 F= -.26513471E+04 E0= -.26513471E+04  d E =-.265135E+04
   9 F= -.26513775E+04 E0= -.26513775E+04  d E =-.265138E+04
  10 F= -.26512748E+04 E0= -.26512748E+04  d E =-.265127E+04
  11 F= -.26514142E+04 E0= -.26514142E+04  d E =-.265141E+04
  12 F= -.26514427E+04 E0= -.26514427E+04  d E =-.265144E+04
  13 F= -.26514923E+04 E0= -.26514923E+04  d E =-.265149E+04
  14 F= -.26515490E+04 E0= -.26515490E+04  d E =-.265155E+04
  15 F= -.26516165E+04 E0= -.26516165E+04  d E =-.265162E+04
  16 F= -.26516578E+04 E0= -.26516578E+04  d E =-.265166E+04
  17 F= -.26516687E+04 E0= -.26516687E+04  d E =-.265167E+04
  18 F= -.26516811E+04 E0= -.26516811E+04  d E =-.265168E+04
  19 F= -.26516922E+04 E0= -.26516922E+04  d E =-.265169E+04
  20 F= -.26517002E+04 E0= -.26517002E+04  d E =-.265170E+04
  21 F= -.26517050E+04 E0= -.26517050E+04  d E =-.265170E+04
  22 F= -.26517069E+04 E0= -.26517069E+04  d E =-.265171E+04
   1 F= -.26517082E+04 E0= -.26517082E+04  d E =-.107511E-31

       N       E                     dE             d eps       ncg     rms          rms(c)
...
DAV:   8    -0.265170825646E+04    0.18679E-02   -0.63980E-03  1200   0.423E-01    0.147E-01
DAV:   9    -0.265170928294E+04   -0.10265E-02   -0.20457E-02  1064   0.287E-01    0.252E-01
DAV:  10    -0.265170932214E+04   -0.39198E-04   -0.53782E-03  1136   0.141E-01    0.261E-01
DAV:  11    -0.265170842869E+04    0.89345E-03   -0.24372E-03   776   0.939E-02    0.131E-01
DAV:  12    -0.265170825940E+04    0.16929E-03   -0.23873E-03  1000   0.778E-02    0.247E-02
DAV:  13    -0.265170824760E+04    0.11803E-04   -0.16901E-04   560   0.426E-02
   1 F= -.26517082E+04 E0= -.26517082E+04  d E =-.107511E-31

  free  energy   TOTEN  =     -2651.70824760 eV
  energy  without entropy=    -2651.70824760  energy(sigma->0) =    -2651.70824760
```

It has 2 electrons more than the nominal charges would give. It started from the perfect crystal's positions, slightly shaken. In 24 steps F fell by 1.30 eV, E0 ended at −2651.7083 eV, and the largest force ended at 0.022 eV/Å. Its electrons are even in number, and this run had no unpaired spins. The relaxation and the second sampling of k took 95 min of wall time on 16 CPU cores.

Its atoms are O 1 to 40, Ca 41 to 49, Br 50 to 65, Ba 66 to 72 and Pb 73 to 104. These are the relaxed atoms nearest to the defect, and any others that moved far.

| Atom | From the defect (Å) | Offset x, y, z (Å) | Moved (Å) |
|---|---|---|---|
| Ca45 (the defect's) | 0.00 | 0.00 0.00 0.00 | 0.32 |
| O1 | 2.32 | 1.14 −1.43 −1.43 | 0.40 |
| O24 | 2.41 | 1.29 −1.39 1.49 | 0.31 |
| O30 | 2.45 | 1.46 1.41 1.38 | 0.17 |
| O8 | 2.49 | 1.13 1.57 −1.56 | 0.27 |
| O2 | 2.65 | −2.63 −0.01 −0.32 | 0.42 |
| Pb73 | 3.47 | 2.89 −1.92 −0.07 | 0.29 |
| Pb80 | 3.57 | 2.90 2.07 −0.20 | 0.14 |
| Br61 | 3.60 | −1.86 1.97 2.36 | 0.03 |
| Br58 | 3.63 | −1.90 −1.95 2.41 | 0.09 |
| Ca41 | 3.69 | 2.34 −0.03 −2.85 | 0.23 |
| O12 | 3.74 | 3.66 0.08 −0.77 | 0.10 |
| Ca46 | 3.87 | 2.31 −0.04 3.10 | 0.22 |
| Pb88 | 4.10 | −3.51 1.98 −0.72 | 0.24 |
| Pb75 | 4.47 | 1.36 −3.21 −2.80 | 0.78 |
| O4 | 4.97 | 1.63 −1.63 −4.40 | 0.37 |
| Ba69 | 5.91 | −0.20 −0.15 −5.90 | 0.33 |
| Br51 | 6.26 | 1.52 −6.06 −0.35 | 0.60 |
| Br54 | 6.37 | 5.03 −1.48 −3.62 | 0.52 |
| Pb84 | 6.72 | 5.10 −4.24 −1.10 | 0.71 |

These pairs are much closer than any of their kind in the perfect crystal: Ca–Ca at 3.69 Å and Ca–Ca at 3.87 Å.

VASP's levels round the last filled one were these, in eV.

```
 k-point     1 :       0.2300   -0.2300   -0.2500
  band No.  band energies     occupation
    476       2.4846      2.00000
    477       2.4981      2.00000
    478       2.5793      2.00000
    479       2.6159      2.00000
    480       2.6305      2.00000
    481       4.7431      2.00000
    482       5.5032      0.00000
    483       5.5393      0.00000
    484       5.5895      0.00000
    485       5.6218      0.00000
    486       5.7004      0.00000
    487       5.7271      0.00000
```

The mean potential at the atoms differs from the perfect cell's so that +0.026 eV is added to each, and the perfect cell's highest filled level, 2.606 eV, is taken away. The shares are from VASP's projections on the atoms.

| Band | Level (eV) | Filling | Atoms spanned | Largest shares |
|---|---|---|---|---|
| 481 | 2.16 | 1.00 | 9.7 | Pb75 22%, Pb84 20%, Pb73 8% |
| 482 | 2.92 | 0.00 | 31.3 | Pb102 10%, Pb94 7%, Pb77 6% |

VASP's potentials at the atoms were these, in eV.

```
       1 -74.2017       2 -74.2629       3 -74.4846       4 -74.2932       5 -74.5253
       6 -74.1736       7 -74.5796       8 -74.5730       9 -74.6121      10 -74.6319
      11 -74.4539      12 -74.1857      13 -74.2337      14 -74.5206      15 -74.2508
      16 -74.2207      17 -74.5679      18 -74.5308      19 -74.6006      20 -74.6115
      21 -74.5202      22 -74.1951      23 -74.4117      24 -74.3707      25 -74.4269
      26 -74.1890      27 -74.5905      28 -74.6128      29 -74.6071      30 -74.6005
      31 -74.4061      32 -74.1984      33 -74.4986      34 -74.4046      35 -74.4111
      36 -74.2331      37 -74.5695      38 -74.6064      39 -74.5580      40 -74.5830
      41 -48.1259      42 -48.2473      43 -48.1931      44 -48.1493      45 -48.9556
      46 -48.2715      47 -48.2841      48 -48.3320      49 -48.2318      50 -66.3162
      51 -66.8031      52 -66.9366      53 -67.0420      54 -66.7607      55 -66.3050
      56 -66.9869      57 -66.8935      58 -66.9050      59 -66.8650      60 -66.9587
      61 -66.9978      62 -66.8515      63 -66.9190      64 -66.9903      65 -66.9557
      66 -40.2693      67 -40.3557      68 -40.2481      69 -40.3857      70 -40.3571
      71 -40.3833      72 -40.3333      73 -98.8281      74 -98.9724      75 -98.8677
      76 -99.4545      77 -99.5975      78 -99.6440      79 -99.0518      80 -99.0356
      81 -98.9742      82 -98.8257      83 -99.4658      84 -98.8531      85 -99.6131
      86 -99.5885      87 -98.9965      88 -99.0475      89 -98.9641      90 -98.9483
      91 -99.5078      92 -99.4814      93 -99.6280      94 -99.6597      95 -99.0588
      96 -99.0771      97 -98.9369      98 -98.9257      99 -99.5078     100 -99.5001
     101 -99.6133     102 -99.6686     103 -99.0492     104 -99.0403
```

The point-charge model gives +0.474 eV for the images. Beyond 5.96 Å the 67 far atoms' potentials differ from the model's by −0.056 V, with a scatter of 0.144 V. So E_corr = 0.474 − (−2)(−0.056) = +0.362 eV.

E_defect − E_perfect = −2651.7083 − (−2682.3481) = 30.640 eV.

With the second sampling of k the same atoms gave this.

```
   1 F= -.26516334E+04 E0= -.26516334E+04  d E =-.242565E-48
```

There the difference is −2651.6334 − (−2682.2623) = 30.629 eV. The error bar is √(0.011² + 0.289² + 0.001²), which is rounded to 0.29 eV.

Against the pure elements, with E_F = 0, E_f = 30.640 + (0.362) + (−26.193) − (−6.749) + (−2)(2.330) = 6.90 ± 0.29 eV. It becomes 6.90 + (−4.94) − (−5.22) = 7.18 eV when O-rich and 6.90 + (−3.69) − (−3.98) = 7.18 eV when O-poor.

##### Its transition levels

Its lowest states cross where E_F = (6.90 − (0.58))/2 = 3.16 eV, from 0 to −2.

#### The Ca-on-Pb antisite, on site Pb1

##### Charge +2, started with one Pb oxidised by two

VASP printed this energy after each step of the relaxation, in eV, and then these last iterations.

```
   1 F= -.26363876E+04 E0= -.26363807E+04  d E =-.137888E-01
   1 F= -.26401741E+04 E0= -.26401668E+04  d E =-.264017E+04
   2 F= -.26408318E+04 E0= -.26408234E+04  d E =-.264083E+04
   3 F= -.26411034E+04 E0= -.26410937E+04  d E =-.264110E+04
   4 F= -.26412276E+04 E0= -.26412171E+04  d E =-.264123E+04
   5 F= -.26412747E+04 E0= -.26412640E+04  d E =-.264127E+04
   6 F= -.26412999E+04 E0= -.26412892E+04  d E =-.264130E+04
   7 F= -.26413119E+04 E0= -.26413012E+04  d E =-.264131E+04
   8 F= -.26413214E+04 E0= -.26413107E+04  d E =-.264132E+04
   9 F= -.26413327E+04 E0= -.26413220E+04  d E =-.264133E+04
  10 F= -.26413434E+04 E0= -.26413328E+04  d E =-.264134E+04
  11 F= -.26413497E+04 E0= -.26413391E+04  d E =-.264135E+04
  12 F= -.26413530E+04 E0= -.26413424E+04  d E =-.264135E+04
  13 F= -.26413548E+04 E0= -.26413442E+04  d E =-.264135E+04
  14 F= -.26413563E+04 E0= -.26413458E+04  d E =-.264136E+04
  15 F= -.26413567E+04 E0= -.26413462E+04  d E =-.264136E+04
   1 F= -.26413569E+04 E0= -.26413464E+04  d E =-.210118E-01

       N       E                     dE             d eps       ncg     rms          rms(c)
...
DAV:   4    -0.264136345998E+04    0.29269E-01   -0.44468E-01  1560   0.104E+00    0.104E+00
DAV:   5    -0.264135587097E+04    0.75890E-02   -0.13703E-01  1456   0.685E-01    0.340E-01
DAV:   6    -0.264135851814E+04   -0.26472E-02   -0.41227E-02  1480   0.353E-01    0.406E-01
DAV:   7    -0.264135684736E+04    0.16708E-02   -0.14762E-02  1136   0.246E-01    0.142E-01
DAV:   8    -0.264135692245E+04   -0.75091E-04   -0.35033E-03   976   0.145E-01    0.872E-02
DAV:   9    -0.264135687454E+04    0.47911E-04   -0.11266E-03   592   0.970E-02
   1 F= -.26413569E+04 E0= -.26413464E+04  d E =-.210118E-01

  free  energy   TOTEN  =     -2641.35687454 eV
  energy  without entropy=    -2641.33586271  energy(sigma->0) =    -2641.34636862
```

It started from the atoms of charge 0, with that cation's neighbours drawn in. In 17 steps F fell by 4.97 eV, E0 ended at −2641.3464 eV, and the largest force ended at 0.018 eV/Å. Its electrons are even in number, and this run had no unpaired spins. The relaxation and the second sampling of k took 97 min of wall time on 16 CPU cores.

Its atoms are O 1 to 40, Ca 41 to 49, Br 50 to 65, Ba 66 to 73 and Pb 74 to 104. These are the relaxed atoms nearest to the defect, and any others that moved far.

| Atom | From the defect (Å) | Offset x, y, z (Å) | Moved (Å) |
|---|---|---|---|
| Ca45 (the defect's) | 0.00 | 0.00 0.00 0.00 | 0.21 |
| O24 | 2.20 | −1.42 0.39 1.64 | 0.10 |
| O12 | 2.22 | 0.77 2.02 −0.52 | 0.16 |
| O1 | 2.23 | −1.63 0.33 −1.49 | 0.11 |
| Br62 | 3.10 | 1.80 −0.18 2.52 | 0.41 |
| Br51 | 3.19 | −0.73 −3.08 −0.33 | 0.75 |
| Br54 | 3.27 | 1.76 −0.29 −2.75 | 0.44 |
| Ca41 | 3.36 | −0.48 1.94 −2.70 | 0.06 |
| Ba66 | 3.62 | −3.09 1.89 0.14 | 0.04 |
| Ca46 | 3.73 | −0.50 1.87 3.19 | 0.09 |
| Pb75 | 3.78 | −2.00 −1.10 −3.01 | 0.09 |
| Pb91 | 3.78 | −2.04 −1.16 2.96 | 0.06 |
| Pb84 | 3.96 | 2.86 −2.72 −0.34 | 0.09 |
| O30 | 3.97 | −1.32 3.40 1.58 | 0.06 |
| Br52 | 7.34 | −1.20 −7.24 −0.07 | 0.46 |

These pairs are much closer than any of their kind in the perfect crystal: Ca–Ca at 3.36 Å and Ca–Ca at 3.73 Å.

VASP's levels round the last filled one were these, in eV.

```
 k-point     1 :       0.2300   -0.2300   -0.2500
  band No.  band energies     occupation
    472       2.3563      2.00000
    473       2.3985      2.00000
    474       2.4181      2.00000
    475       2.4437      2.00000
    476       2.4892      1.99637
    477       2.5247      1.31129
    478       2.5360      0.69233
    479       5.4982      0.00000
    480       5.5794      0.00000
    481       5.6419      0.00000
    482       5.6795      0.00000
    483       5.7118      0.00000
```

The mean potential at the atoms differs from the perfect cell's so that +0.083 eV is added to each, and the perfect cell's highest filled level, 2.606 eV, is taken away. The shares are from VASP's projections on the atoms.

| Band | Level (eV) | Filling | Atoms spanned | Largest shares |
|---|---|---|---|---|
| 477 | 0.00 | 0.66 | 43.5 | O32 6%, Pb96 5%, O10 4% |
| 478 | 0.01 | 0.35 | 54.7 | O2 3%, O36 3%, Pb88 3% |

The orbital that holds the hole, or part of it, spans 43.5 atoms and lies near the valence band's edge, so the hole has gone to the band. From this start the defect doesn't localise that carrier, so this isn't counted as a charge state of its own. The carrier is taken as free, which leaves out any weaker binding.

##### Charge 0

VASP printed this energy after each step of the relaxation, in eV, and then these last iterations.

```
   1 F= -.26361091E+04 E0= -.26361091E+04  d E =-.142761E-14
   1 F= -.26361702E+04 E0= -.26361702E+04  d E =-.263617E+04
   2 F= -.26362125E+04 E0= -.26362125E+04  d E =-.263621E+04
   3 F= -.26362287E+04 E0= -.26362287E+04  d E =-.263623E+04
   4 F= -.26362440E+04 E0= -.26362440E+04  d E =-.263624E+04
   5 F= -.26362544E+04 E0= -.26362544E+04  d E =-.263625E+04
   6 F= -.26362603E+04 E0= -.26362603E+04  d E =-.263626E+04
   7 F= -.26362641E+04 E0= -.26362641E+04  d E =-.263626E+04
   8 F= -.26362668E+04 E0= -.26362668E+04  d E =-.263627E+04
   9 F= -.26362693E+04 E0= -.26362693E+04  d E =-.263627E+04
   1 F= -.26362699E+04 E0= -.26362699E+04  d E =-.562506E-12

       N       E                     dE             d eps       ncg     rms          rms(c)
...
DAV:   6    -0.263627034411E+04    0.16169E-03   -0.20594E-02  1120   0.272E-01    0.174E-01
DAV:   7    -0.263627037415E+04   -0.30041E-04   -0.49928E-03  1296   0.172E-01    0.164E-01
DAV:   8    -0.263626991656E+04    0.45759E-03   -0.42628E-03  1016   0.207E-01    0.951E-02
DAV:   9    -0.263627023859E+04   -0.32203E-03   -0.46118E-03   920   0.123E-01    0.150E-01
DAV:  10    -0.263627001397E+04    0.22462E-03   -0.97883E-04   800   0.684E-02    0.109E-01
DAV:  11    -0.263626986976E+04    0.14421E-03   -0.11474E-03   848   0.581E-02
   1 F= -.26362699E+04 E0= -.26362699E+04  d E =-.562506E-12

  free  energy   TOTEN  =     -2636.26986976 eV
  energy  without entropy=    -2636.26986976  energy(sigma->0) =    -2636.26986976
```

At this charge every ion could keep its nominal one. It started from PET-MAD's structure, slightly shaken. In 11 steps F fell by 0.16 eV, E0 ended at −2636.2699 eV, and the largest force ended at 0.025 eV/Å. Its electrons are even in number, and this run had no unpaired spins. The relaxation and the second sampling of k took 44 min of wall time on 16 CPU cores.

Its atoms are O 1 to 40, Ca 41 to 49, Br 50 to 65, Ba 66 to 73 and Pb 74 to 104. These are the relaxed atoms nearest to the defect, and any others that moved far.

| Atom | From the defect (Å) | Offset x, y, z (Å) | Moved (Å) |
|---|---|---|---|
| Ca45 (the defect's) | 0.00 | 0.00 0.00 0.00 | 0.22 |
| O24 | 2.20 | −1.43 0.38 1.64 | 0.11 |
| O12 | 2.22 | 0.77 2.02 −0.51 | 0.17 |
| O1 | 2.23 | −1.63 0.33 −1.49 | 0.12 |
| Br62 | 3.09 | 1.81 −0.15 2.50 | 0.41 |
| Br51 | 3.19 | −0.74 −3.09 −0.32 | 0.77 |
| Br54 | 3.26 | 1.76 −0.27 −2.73 | 0.44 |
| Ca41 | 3.36 | −0.48 1.93 −2.72 | 0.07 |
| Ba66 | 3.62 | −3.09 1.88 0.13 | 0.04 |
| Ca46 | 3.74 | −0.50 1.86 3.20 | 0.08 |
| Pb91 | 3.78 | −2.04 −1.17 2.96 | 0.05 |
| Pb75 | 3.78 | −2.01 −1.11 −3.01 | 0.09 |
| O30 | 3.97 | −1.32 3.39 1.58 | 0.07 |
| Pb84 | 3.98 | 2.86 −2.75 −0.34 | 0.11 |
| Br52 | 7.29 | −1.22 −7.19 −0.06 | 0.53 |

These pairs are much closer than any of their kind in the perfect crystal: Ca–Ca at 3.36 Å and Ca–Ca at 3.74 Å.

VASP's levels round the last filled one were these, in eV.

```
 k-point     1 :       0.2300   -0.2300   -0.2500
  band No.  band energies     occupation
    473       2.4043      2.00000
    474       2.4338      2.00000
    475       2.4544      2.00000
    476       2.5066      2.00000
    477       2.5267      2.00000
    478       2.5469      2.00000
    479       5.4889      0.00000
    480       5.5728      0.00000
    481       5.6156      0.00000
    482       5.6439      0.00000
    483       5.6873      0.00000
    484       5.7090      0.00000
```

The mean potential at the atoms differs from the perfect cell's so that +0.045 eV is added to each, and the perfect cell's highest filled level, 2.606 eV, is taken away. The shares are from VASP's projections on the atoms.

| Band | Level (eV) | Filling | Atoms spanned | Largest shares |
|---|---|---|---|---|
| 478 | −0.01 | 1.00 | 40.5 | O6 6%, Pb82 6%, O35 5% |
| 479 | 2.93 | 0.00 | 12.5 | Pb76 22%, Pb84 14%, Pb81 5% |

E_defect − E_perfect = −2636.2699 − (−2682.3481) = 46.078 eV.

With the second sampling of k the same atoms gave this.

```
   1 F= -.26361974E+04 E0= -.26361974E+04  d E =-.946391E-12
```

There the difference is −2636.1974 − (−2682.2623) = 46.065 eV. The error bar is √(0.013² + 0.001²), which is rounded to 0.02 eV.

Against the pure elements, with E_F = 0, E_f = 46.078 − (−6.749) + (−55.900) = −3.07 ± 0.02 eV. It becomes −3.07 − (−5.22) + (−1.22) = 0.94 eV when O-rich and −3.07 − (−3.98) + (0.03) = 0.93 eV when O-poor.

##### Its transition levels

Only charge 0 counts as a state of its own, so no level is found.

#### The Pb vacancy, on site Pb2

##### Charge 0

VASP printed this energy after each step of the relaxation, in eV, and then these last iterations.

```
   1 F= -.26214064E+04 E0= -.26214041E+04  d E =-.463801E-02  mag=     1.9993
   1 F= -.26216821E+04 E0= -.26216821E+04  d E =-.262168E+04  mag=     2.0016
   2 F= -.26218183E+04 E0= -.26218183E+04  d E =-.262182E+04  mag=     2.0004
   3 F= -.26218691E+04 E0= -.26218691E+04  d E =-.262187E+04  mag=     2.0001
   4 F= -.26218883E+04 E0= -.26218883E+04  d E =-.262189E+04  mag=     2.0002
   5 F= -.26218959E+04 E0= -.26218959E+04  d E =-.262190E+04  mag=     1.9994
   6 F= -.26219019E+04 E0= -.26219019E+04  d E =-.262190E+04  mag=     1.9995
   7 F= -.26219060E+04 E0= -.26219060E+04  d E =-.262191E+04  mag=     2.0002
   8 F= -.26219087E+04 E0= -.26219087E+04  d E =-.262191E+04  mag=     2.0004
   9 F= -.26219109E+04 E0= -.26219109E+04  d E =-.262191E+04  mag=     2.0000
  10 F= -.26219134E+04 E0= -.26219134E+04  d E =-.262191E+04  mag=     2.0003
  11 F= -.26219131E+04 E0= -.26219131E+04  d E =-.262191E+04  mag=     2.0000
  12 F= -.26219154E+04 E0= -.26219154E+04  d E =-.262192E+04  mag=     2.0001
  13 F= -.26219149E+04 E0= -.26219149E+04  d E =-.262191E+04  mag=     2.0002
  14 F= -.26219176E+04 E0= -.26219176E+04  d E =-.262192E+04  mag=     2.0000
   1 F= -.26219144E+04 E0= -.26219144E+04  d E =-.147590E-17  mag=     2.0000

       N       E                     dE             d eps       ncg     rms          rms(c)
...
DAV:  10    -0.262191459122E+04    0.30587E-02   -0.63878E-02  2464   0.579E-01    0.438E-01
DAV:  11    -0.262191384591E+04    0.74530E-03   -0.28079E-02  2248   0.306E-01    0.142E-01
DAV:  12    -0.262191497706E+04   -0.11312E-02   -0.96855E-03  2840   0.335E-01    0.165E-01
DAV:  13    -0.262191439575E+04    0.58132E-03   -0.25038E-03  2248   0.172E-01    0.979E-02
DAV:  14    -0.262191439112E+04    0.46270E-05   -0.20603E-03  1712   0.799E-02    0.339E-02
DAV:  15    -0.262191440815E+04   -0.17032E-04   -0.18119E-04  1072   0.368E-02
   1 F= -.26219144E+04 E0= -.26219144E+04  d E =-.147590E-17  mag=     2.0000

  free  energy   TOTEN  =     -2621.91440815 eV
  energy  without entropy=    -2621.91440815  energy(sigma->0) =    -2621.91440815
```

It has 2 holes more than the nominal charges would give. It started from PET-MAD's structure, with the bonds round one or two ions bent to hold the extra charge, slightly shaken. In 16 steps F fell by 0.51 eV, E0 ended at −2621.9144 eV, and the largest force ended at 0.034 eV/Å. The cell's moment is 2.00 μB. The relaxation and the second sampling of k took 112 min of wall time on 16 CPU cores.

Its atoms are O 1 to 40, Ca 41 to 48, Br 49 to 64, Ba 65 to 72 and Pb 73 to 103. These are the relaxed atoms nearest to the defect, and any others that moved far or hold much spin, with the moments that VASP found in their spheres.

| Atom | From the defect (Å) | Offset x, y, z (Å) | Moved (Å) | Moment (μB) |
|---|---|---|---|---|
| O1 | 2.26 | 0.39 1.46 1.68 | 0.14 | 0.26 |
| O4 | 2.48 | 0.70 1.87 −1.47 | 0.33 | 0.52 |
| Br49 | 2.91 | −2.68 1.08 −0.32 | 0.06 | 0.01 |
| Ca41 | 3.30 | 1.50 2.92 0.35 | 0.16 | −0.01 |
| Pb81 | 3.64 | 2.70 −2.42 −0.41 | 0.07 | 0.00 |
| Pb91 | 3.65 | −1.72 −1.38 −2.91 | 0.12 | 0.00 |
| Pb75 | 3.66 | −1.72 −1.37 2.93 | 0.12 | 0.00 |
| Pb88 | 3.71 | 2.05 1.04 −2.91 | 0.08 | 0.02 |
| Pb73 | 3.72 | 1.96 1.03 3.00 | 0.14 | 0.13 |
| Br50 | 3.84 | 0.96 −2.55 2.71 | 0.05 | 0.01 |
| O5 | 3.86 | −2.18 −2.86 −1.41 | 0.04 | 0.00 |
| Br53 | 4.09 | 3.93 1.11 −0.11 | 0.01 | 0.00 |
| O3 | 4.17 | −2.44 −2.96 1.63 | 0.07 | 0.00 |
| Br58 | 4.29 | 0.94 −2.59 −3.28 | 0.03 | 0.00 |
| O10 | 4.65 | 0.67 4.39 −1.36 | 0.16 | 0.15 |
| O12 | 4.90 | 2.84 3.00 2.64 | 0.15 | 0.12 |

VASP's levels round the last filled one were these, in eV.

```
 spin component 1
 k-point     1 :       0.2300   -0.2300   -0.2500
  band No.  band energies     occupation
    469       2.2637      1.00000
    470       2.3298      1.00000
    471       2.3648      1.00000
    472       2.3948      1.00000
    473       2.4160      1.00000
    474       2.4638      1.00000
    475       5.4761      0.00000
    476       5.5221      0.00000
    477       5.5574      0.00000
    478       5.5663      0.00000
    479       5.6282      0.00000
    480       5.6653      0.00000
 spin component 2
 k-point     1 :       0.2300   -0.2300   -0.2500
  band No.  band energies     occupation
    467       2.2481      1.00000
    468       2.3303      1.00000
    469       2.3709      1.00000
    470       2.3967      1.00000
    471       2.4116      1.00000
    472       2.4674      1.00000
    473       2.7995      0.00000
    474       3.0572      0.00000
    475       5.4898      0.00000
    476       5.5304      0.00000
    477       5.5647      0.00000
    478       5.5796      0.00000
```

The mean potential at the atoms differs from the perfect cell's so that +0.171 eV is added to each, and the perfect cell's highest filled level, 2.606 eV, is taken away. The shares are from VASP's projections on the atoms.

| Spin | Band | Level (eV) | Filling | Atoms spanned | Largest shares |
|---|---|---|---|---|---|
| up | 474 | 0.03 | 1.00 | 33.2 | O16 7%, Pb74 6%, Pb78 5% |
| up | 475 | 3.04 | 0.00 | 40.3 | Pb93 8%, Pb100 7%, Pb84 5% |
| down | 472 | 0.03 | 1.00 | 34 | O16 7%, Pb74 6%, Pb78 5% |
| down | 473 | 0.37 | 0.00 | 6.7 | O1 26%, Pb73 23%, O12 12% |
| down | 474 | 0.62 | 0.00 | 3.2 | O4 53%, O10 14%, O32 8% |

E_defect − E_perfect = −2621.9144 − (−2682.3481) = 60.434 eV.

With the second sampling of k the same atoms gave this.

```
   1 F= -.26218338E+04 E0= -.26218338E+04  d E =-.107241E-22  mag=     2.0000
```

There the difference is −2621.8338 − (−2682.2623) = 60.428 eV. The error bar is √(0.005² + 0.005²), which is rounded to 0.01 eV.

Against the pure elements, with E_F = 0, E_f = 60.434 + (−55.900) = 4.53 ± 0.01 eV. It becomes 4.53 + (−1.22) = 3.32 eV when O-rich and 4.53 + (0.03) = 4.57 eV when O-poor.

##### Charge 0, another start, started with one Pb oxidised by two

VASP printed this energy after each step of the relaxation, in eV, and then these last iterations.

```
   1 F= -.26121619E+04 E0= -.26121619E+04  d E =-.103838E-33
   1 F= -.26184358E+04 E0= -.26184358E+04  d E =-.261844E+04
   2 F= -.26198823E+04 E0= -.26198823E+04  d E =-.261988E+04
   3 F= -.26202867E+04 E0= -.26202867E+04  d E =-.262029E+04
   4 F= -.26205519E+04 E0= -.26205519E+04  d E =-.262055E+04
   5 F= -.26206336E+04 E0= -.26206336E+04  d E =-.262063E+04
   6 F= -.26207037E+04 E0= -.26207036E+04  d E =-.262070E+04
   7 F= -.26207516E+04 E0= -.26207507E+04  d E =-.262075E+04
   8 F= -.26208248E+04 E0= -.26208194E+04  d E =-.262082E+04
   9 F= -.26209700E+04 E0= -.26209603E+04  d E =-.262097E+04
  10 F= -.26210417E+04 E0= -.26210404E+04  d E =-.262104E+04
  11 F= -.26211525E+04 E0= -.26211512E+04  d E =-.262115E+04
  12 F= -.26213511E+04 E0= -.26213510E+04  d E =-.262135E+04
  13 F= -.26214277E+04 E0= -.26214277E+04  d E =-.262143E+04
  14 F= -.26214921E+04 E0= -.26214921E+04  d E =-.262149E+04
  15 F= -.26215473E+04 E0= -.26215473E+04  d E =-.262155E+04
  16 F= -.26215789E+04 E0= -.26215789E+04  d E =-.262158E+04
  17 F= -.26215992E+04 E0= -.26215992E+04  d E =-.262160E+04
  18 F= -.26216140E+04 E0= -.26216140E+04  d E =-.262161E+04
  19 F= -.26216276E+04 E0= -.26216275E+04  d E =-.262163E+04
  20 F= -.26216364E+04 E0= -.26216364E+04  d E =-.262164E+04
  21 F= -.26216444E+04 E0= -.26216443E+04  d E =-.262164E+04
  22 F= -.26216491E+04 E0= -.26216489E+04  d E =-.262165E+04
  23 F= -.26216518E+04 E0= -.26216517E+04  d E =-.262165E+04
  24 F= -.26216526E+04 E0= -.26216525E+04  d E =-.262165E+04
   1 F= -.26216538E+04 E0= -.26216537E+04  d E =-.312788E-03

       N       E                     dE             d eps       ncg     rms          rms(c)
...
DAV:   7    -0.262165612852E+04    0.51604E-02   -0.62816E-02  1400   0.816E-01    0.411E-01
DAV:   8    -0.262165415672E+04    0.19718E-02   -0.25939E-02  1312   0.455E-01    0.191E-01
DAV:   9    -0.262165371878E+04    0.43794E-03   -0.71415E-03  1448   0.273E-01    0.153E-01
DAV:  10    -0.262165398171E+04   -0.26293E-03   -0.90440E-03  1160   0.221E-01    0.146E-01
DAV:  11    -0.262165393733E+04    0.44376E-04   -0.21166E-03   920   0.111E-01    0.107E-01
DAV:  12    -0.262165383688E+04    0.10045E-03   -0.12159E-03   728   0.711E-02
   1 F= -.26216538E+04 E0= -.26216537E+04  d E =-.312788E-03

  free  energy   TOTEN  =     -2621.65383688 eV
  energy  without entropy=    -2621.65352409  energy(sigma->0) =    -2621.65368049
```

It started from the atoms of charge −2, with that cation's neighbours drawn in. In 26 steps F fell by 9.49 eV, E0 ended at −2621.6537 eV, and the largest force ended at 0.025 eV/Å. Its electrons are even in number, and this run had no unpaired spins. The relaxation and the second sampling of k took 120 min of wall time on 16 CPU cores.

Its atoms are O 1 to 40, Ca 41 to 48, Br 49 to 64, Ba 65 to 72 and Pb 73 to 103. These are the relaxed atoms nearest to the defect, and any others that moved far.

| Atom | From the defect (Å) | Offset x, y, z (Å) | Moved (Å) |
|---|---|---|---|
| O1 | 2.30 | 0.38 1.52 1.68 | 0.17 |
| O4 | 2.33 | 0.65 1.64 −1.52 | 0.18 |
| Br49 | 2.93 | −2.71 1.07 −0.29 | 0.05 |
| Ca41 | 3.18 | 1.37 2.86 0.19 | 0.27 |
| Pb91 | 3.62 | −1.70 −1.36 −2.90 | 0.15 |
| Pb75 | 3.64 | −1.71 −1.36 2.92 | 0.13 |
| Pb81 | 3.66 | 2.70 −2.43 −0.43 | 0.06 |
| Pb73 | 3.68 | 1.97 1.03 2.93 | 0.15 |
| Pb88 | 3.70 | 2.04 1.04 −2.91 | 0.09 |
| Br50 | 3.80 | 0.98 −2.52 2.66 | 0.08 |
| O5 | 3.85 | −2.16 −2.85 −1.41 | 0.06 |
| Br53 | 4.03 | 3.88 1.06 −0.09 | 0.08 |
| O3 | 4.16 | −2.44 −2.95 1.63 | 0.08 |
| Ba69 | 4.26 | −1.15 2.95 −2.85 | 0.13 |

VASP's levels round the last filled one were these, in eV.

```
 k-point     1 :       0.2300   -0.2300   -0.2500
  band No.  band energies     occupation
    468       2.3057      2.00000
    469       2.3589      2.00000
    470       2.3769      2.00000
    471       2.3880      2.00000
    472       2.4556      2.00000
    473       2.4805      1.99656
    474       2.5633      0.00344
    475       5.4874      0.00000
    476       5.5249      0.00000
    477       5.5557      0.00000
    478       5.5665      0.00000
    479       5.6299      0.00000
```

The mean potential at the atoms differs from the perfect cell's so that +0.172 eV is added to each, and the perfect cell's highest filled level, 2.606 eV, is taken away. The shares are from VASP's projections on the atoms.

| Band | Level (eV) | Filling | Atoms spanned | Largest shares |
|---|---|---|---|---|
| 473 | 0.05 | 1.00 | 25.7 | O4 9%, Pb73 7%, O1 7% |
| 474 | 0.13 | 0.00 | 18 | O4 10%, O1 10%, Pb73 10% |

The orbital that holds the hole, or part of it, spans 18 atoms and lies near the valence band's edge, so the hole has gone to the band. Another start for this charge left no carrier in a band, and that one counts as the defect's own state. Its cell's energy is 0.26 eV lower than this.

##### Charge −1

VASP printed this energy after each step of the relaxation, in eV, and then these last iterations.

```
   1 F= -.26184257E+04 E0= -.26184257E+04  d E =-.630556E-27  mag=     0.9999
   1 F= -.26188384E+04 E0= -.26188384E+04  d E =-.261884E+04  mag=     0.9974
   2 F= -.26190594E+04 E0= -.26190594E+04  d E =-.261906E+04  mag=     1.0019
   3 F= -.26190970E+04 E0= -.26190970E+04  d E =-.261910E+04  mag=     1.0003
   4 F= -.26191282E+04 E0= -.26191282E+04  d E =-.261913E+04  mag=     0.9992
   5 F= -.26191372E+04 E0= -.26191372E+04  d E =-.261914E+04  mag=     1.0003
   6 F= -.26191490E+04 E0= -.26191490E+04  d E =-.261915E+04  mag=     0.9999
   7 F= -.26191609E+04 E0= -.26191609E+04  d E =-.261916E+04  mag=     1.0005
   8 F= -.26191704E+04 E0= -.26191704E+04  d E =-.261917E+04  mag=     0.9992
   9 F= -.26191808E+04 E0= -.26191808E+04  d E =-.261918E+04  mag=     1.0002
  10 F= -.26191932E+04 E0= -.26191932E+04  d E =-.261919E+04  mag=     1.0000
  11 F= -.26191961E+04 E0= -.26191961E+04  d E =-.261920E+04  mag=     1.0001
  12 F= -.26191977E+04 E0= -.26191977E+04  d E =-.261920E+04  mag=     1.0000
  13 F= -.26191994E+04 E0= -.26191994E+04  d E =-.261920E+04  mag=     0.9999
  14 F= -.26191996E+04 E0= -.26191996E+04  d E =-.261920E+04  mag=     1.0001
  15 F= -.26191998E+04 E0= -.26191998E+04  d E =-.261920E+04  mag=     1.0002
   1 F= -.26191999E+04 E0= -.26191999E+04  d E =-.157446E-36  mag=     1.0000

       N       E                     dE             d eps       ncg     rms          rms(c)
...
DAV:   5    -0.261920149775E+04    0.14517E-03   -0.17140E-02  2768   0.297E-01    0.179E-01
DAV:   6    -0.261920074193E+04    0.75582E-03   -0.41807E-03  1936   0.167E-01    0.880E-02
DAV:   7    -0.261920017671E+04    0.56522E-03   -0.12869E-03  1888   0.144E-01    0.627E-02
DAV:   8    -0.261919977368E+04    0.40303E-03   -0.26368E-03  1992   0.228E-01    0.475E-02
DAV:   9    -0.261919995841E+04   -0.18473E-03   -0.22494E-03  1856   0.976E-02    0.776E-02
DAV:  10    -0.261919993923E+04    0.19181E-04   -0.17378E-04  1080   0.376E-02
   1 F= -.26191999E+04 E0= -.26191999E+04  d E =-.157446E-36  mag=     1.0000

  free  energy   TOTEN  =     -2619.19993923 eV
  energy  without entropy=    -2619.19993923  energy(sigma->0) =    -2619.19993923
```

It has 1 hole more than the nominal charges would give. It started from the perfect crystal's positions, with the bonds round one or two ions bent to hold the extra charge, slightly shaken. In 17 steps F fell by 0.77 eV, E0 ended at −2619.1999 eV, and the largest force ended at 0.019 eV/Å. The cell's moment is 1.00 μB. The relaxation and the second sampling of k took 115 min of wall time on 16 CPU cores.

Its atoms are O 1 to 40, Ca 41 to 48, Br 49 to 64, Ba 65 to 72 and Pb 73 to 103. These are the relaxed atoms nearest to the defect, and any others that moved far or hold much spin, with the moments that VASP found in their spheres.

| Atom | From the defect (Å) | Offset x, y, z (Å) | Moved (Å) | Moment (μB) |
|---|---|---|---|---|
| O1 | 2.26 | 0.37 1.44 1.71 | 0.17 | 0.03 |
| O4 | 2.46 | 0.70 1.85 −1.46 | 0.30 | 0.53 |
| Br49 | 2.93 | −2.71 1.06 −0.35 | 0.09 | 0.00 |
| Ca41 | 3.24 | 1.45 2.87 0.42 | 0.26 | −0.01 |
| Pb81 | 3.61 | 2.68 −2.38 −0.38 | 0.11 | 0.00 |
| Pb75 | 3.63 | −1.70 −1.35 2.91 | 0.14 | 0.00 |
| Pb73 | 3.65 | 1.99 0.86 2.93 | 0.19 | 0.00 |
| Pb91 | 3.65 | −1.72 −1.36 −2.92 | 0.12 | 0.00 |
| Pb88 | 3.71 | 2.05 1.01 −2.92 | 0.07 | 0.01 |
| O5 | 3.86 | −2.18 −2.85 −1.43 | 0.04 | 0.00 |
| Br50 | 4.05 | 0.85 −2.76 2.83 | 0.25 | 0.00 |
| Br53 | 4.13 | 3.97 1.13 −0.17 | 0.07 | 0.00 |
| O3 | 4.14 | −2.43 −2.93 1.61 | 0.09 | 0.00 |
| Br58 | 4.28 | 0.91 −2.63 −3.25 | 0.06 | 0.00 |
| O10 | 4.63 | 0.66 4.37 −1.37 | 0.19 | 0.14 |

VASP's levels round the last filled one were these, in eV.

```
 spin component 1
 k-point     1 :       0.2300   -0.2300   -0.2500
  band No.  band energies     occupation
    469       2.3265      1.00000
    470       2.3392      1.00000
    471       2.3648      1.00000
    472       2.4183      1.00000
    473       2.4893      1.00000
    474       2.6768      1.00000
    475       5.4652      0.00000
    476       5.4996      0.00000
    477       5.5502      0.00000
    478       5.5641      0.00000
    479       5.6193      0.00000
    480       5.6479      0.00000
 spin component 2
 k-point     1 :       0.2300   -0.2300   -0.2500
  band No.  band energies     occupation
    468       2.3348      1.00000
    469       2.3544      1.00000
    470       2.3666      1.00000
    471       2.4328      1.00000
    472       2.5160      1.00000
    473       2.6980      1.00000
    474       3.1459      0.00000
    475       5.4751      0.00000
    476       5.5027      0.00000
    477       5.5523      0.00000
    478       5.5731      0.00000
    479       5.6240      0.00000
```

The mean potential at the atoms differs from the perfect cell's so that +0.152 eV is added to each, and the perfect cell's highest filled level, 2.606 eV, is taken away. The shares are from VASP's projections on the atoms.

| Spin | Band | Level (eV) | Filling | Atoms spanned | Largest shares |
|---|---|---|---|---|---|
| up | 474 | 0.22 | 1.00 | 6.7 | O1 31%, Pb73 14%, O12 14% |
| up | 475 | 3.01 | 0.00 | 34.5 | Pb100 11%, Pb93 7%, Pb84 4% |
| down | 473 | 0.24 | 1.00 | 6 | O1 35%, O12 13%, Pb73 13% |
| down | 474 | 0.69 | 0.00 | 3 | O4 55%, O10 14%, O32 7% |

VASP's potentials at the atoms were these, in eV.

```
       1 -73.2752       2 -74.3361       3 -74.6535       4 -74.9996       5 -74.6780
       6 -74.2866       7 -74.6707       8 -74.6656       9 -74.6979      10 -74.9627
      11 -74.6710      12 -74.0727      13 -74.6387      14 -74.6289      15 -74.6943
      16 -74.3015      17 -74.7015      18 -74.6511      19 -74.6896      20 -74.6772
      21 -74.6409      22 -74.3277      23 -74.5649      24 -74.4751      25 -74.5108
      26 -74.3436      27 -74.6926      28 -74.6759      29 -74.6911      30 -74.6206
      31 -74.6494      32 -74.5855      33 -74.6920      34 -74.6696      35 -74.6323
      36 -74.3266      37 -74.7006      38 -74.6857      39 -74.6851      40 -74.6644
      41 -47.8335      42 -48.4112      43 -48.3908      44 -48.4228      45 -48.3299
      46 -48.4278      47 -48.4250      48 -48.4322      49 -66.1703      50 -66.9728
      51 -67.0295      52 -67.0545      53 -66.9572      54 -66.9758      55 -67.0469
      56 -66.9764      57 -67.0197      58 -67.0199      59 -67.0620      60 -67.0178
      61 -66.9399      62 -67.0474      63 -67.0598      64 -67.0415      65 -40.0833
      66 -40.4479      67 -40.3724      68 -40.5195      69 -40.3765      70 -40.4809
      71 -40.3937      72 -40.5281      73 -98.6398      74 -99.0825      75 -99.5711
      76 -99.6895      77 -99.7607      78 -99.1195      79 -99.0169      80 -99.0957
      81 -99.0532      82 -99.6464      83 -99.6330      84 -99.7105      85 -99.6541
      86 -99.1208      87 -99.1038      88 -99.1550      89 -99.0640      90 -99.5727
      91 -99.6031      92 -99.7099      93 -99.6670      94 -99.1341      95 -99.2035
      96 -99.0991      97 -99.1257      98 -99.6218      99 -99.6845     100 -99.7204
     101 -99.6935     102 -99.1341     103 -99.1197
```

The point-charge model gives +0.119 eV for the images. Beyond 5.96 Å the 66 far atoms' potentials differ from the model's by +0.155 V, with a scatter of 0.036 V. So E_corr = 0.119 − (−1)(0.155) = +0.274 eV.

E_defect − E_perfect = −2619.1999 − (−2682.3481) = 63.148 eV.

With the second sampling of k the same atoms gave this.

```
   1 F= -.26191188E+04 E0= -.26191188E+04  d E =-.565188E-13  mag=     1.0000
```

There the difference is −2619.1188 − (−2682.2623) = 63.144 eV. The error bar is √(0.005² + 0.036² + 0.000²), which is rounded to 0.04 eV.

Against the pure elements, with E_F = 0, E_f = 63.148 + (0.274) + (−55.900) + (−1)(2.330) = 5.19 ± 0.04 eV. It becomes 5.19 + (−1.22) = 3.98 eV when O-rich and 5.19 + (0.03) = 5.22 eV when O-poor.

##### Charge −2

VASP printed this energy after each step of the relaxation, in eV, and then these last iterations.

```
   1 F= -.26149935E+04 E0= -.26149935E+04  d E =-.212583E-21
   1 F= -.26159077E+04 E0= -.26159077E+04  d E =-.261591E+04
   2 F= -.26161657E+04 E0= -.26161657E+04  d E =-.261617E+04
   3 F= -.26162335E+04 E0= -.26162335E+04  d E =-.261623E+04
   4 F= -.26162759E+04 E0= -.26162759E+04  d E =-.261628E+04
   5 F= -.26162871E+04 E0= -.26162871E+04  d E =-.261629E+04
   6 F= -.26162982E+04 E0= -.26162982E+04  d E =-.261630E+04
   7 F= -.26163083E+04 E0= -.26163083E+04  d E =-.261631E+04
   8 F= -.26163212E+04 E0= -.26163212E+04  d E =-.261632E+04
   9 F= -.26163284E+04 E0= -.26163284E+04  d E =-.261633E+04
  10 F= -.26163308E+04 E0= -.26163308E+04  d E =-.261633E+04
  11 F= -.26163351E+04 E0= -.26163351E+04  d E =-.261634E+04
  12 F= -.26163349E+04 E0= -.26163349E+04  d E =-.261633E+04
  13 F= -.26163361E+04 E0= -.26163361E+04  d E =-.261634E+04
   1 F= -.26163373E+04 E0= -.26163373E+04  d E =-.152659E-34

       N       E                     dE             d eps       ncg     rms          rms(c)
...
DAV:   8    -0.261633953281E+04    0.13670E-01   -0.46268E-02  1496   0.117E+00    0.509E-01
DAV:   9    -0.261634069521E+04   -0.11624E-02   -0.18528E-01  1480   0.112E+00    0.497E-01
DAV:  10    -0.261633781687E+04    0.28783E-02   -0.39866E-02  1176   0.403E-01    0.371E-01
DAV:  11    -0.261633709414E+04    0.72273E-03   -0.23566E-02  1216   0.269E-01    0.968E-02
DAV:  12    -0.261633722107E+04   -0.12693E-03   -0.26298E-03   984   0.113E-01    0.566E-02
DAV:  13    -0.261633730501E+04   -0.83938E-04   -0.91087E-04   768   0.662E-02
   1 F= -.26163373E+04 E0= -.26163373E+04  d E =-.152659E-34

  free  energy   TOTEN  =     -2616.33730501 eV
  energy  without entropy=    -2616.33730501  energy(sigma->0) =    -2616.33730501
```

At this charge every ion could keep its nominal one. It started from the perfect crystal's positions, slightly shaken. In 15 steps F fell by 1.34 eV, E0 ended at −2616.3373 eV, and the largest force ended at 0.042 eV/Å. Its electrons are even in number, and this run had no unpaired spins. The relaxation and the second sampling of k took 50 min of wall time on 16 CPU cores.

Its atoms are O 1 to 40, Ca 41 to 48, Br 49 to 64, Ba 65 to 72 and Pb 73 to 103. These are the relaxed atoms nearest to the defect, and any others that moved far.

| Atom | From the defect (Å) | Offset x, y, z (Å) | Moved (Å) |
|---|---|---|---|
| O1 | 2.24 | 0.30 1.40 1.73 | 0.23 |
| O4 | 2.26 | 0.67 1.54 −1.51 | 0.17 |
| Br49 | 2.93 | −2.73 1.04 −0.32 | 0.11 |
| Ca41 | 3.04 | 1.29 2.74 0.24 | 0.42 |
| Pb81 | 3.57 | 2.66 −2.34 −0.37 | 0.15 |
| Pb73 | 3.60 | 1.96 0.85 2.89 | 0.25 |
| Pb91 | 3.62 | −1.70 −1.33 −2.90 | 0.16 |
| Pb75 | 3.63 | −1.70 −1.32 2.91 | 0.15 |
| Pb88 | 3.68 | 2.05 0.90 −2.92 | 0.14 |
| O5 | 3.85 | −2.19 −2.83 −1.42 | 0.05 |
| Br50 | 4.08 | 0.82 −2.79 2.86 | 0.30 |
| O3 | 4.13 | −2.43 −2.92 1.61 | 0.09 |
| Br53 | 4.14 | 3.98 1.11 −0.17 | 0.08 |
| Ba69 | 4.17 | −1.06 2.90 −2.79 | 0.17 |

VASP's levels round the last filled one were these, in eV.

```
 k-point     1 :       0.2300   -0.2300   -0.2500
  band No.  band energies     occupation
    469       2.3677      2.00000
    470       2.4016      2.00000
    471       2.4661      2.00000
    472       2.5941      2.00000
    473       2.7409      2.00000
    474       2.8420      2.00000
    475       5.4400      0.00000
    476       5.4751      0.00000
    477       5.5302      0.00000
    478       5.5512      0.00000
    479       5.5942      0.00000
    480       5.6066      0.00000
```

The mean potential at the atoms differs from the perfect cell's so that +0.134 eV is added to each, and the perfect cell's highest filled level, 2.606 eV, is taken away. The shares are from VASP's projections on the atoms.

| Band | Level (eV) | Filling | Atoms spanned | Largest shares |
|---|---|---|---|---|
| 472 | 0.12 | 1.00 | 6.3 | O1 35%, O4 14%, Pb73 9% |
| 473 | 0.27 | 1.00 | 11.3 | O1 19%, O4 16%, O12 9% |
| 474 | 0.37 | 1.00 | 7.1 | O4 28%, O1 22%, O32 7% |
| 475 | 2.97 | 0.00 | 34.1 | Pb100 10%, Pb84 7%, Pb93 6% |

VASP's potentials at the atoms were these, in eV.

```
       1 -73.1703       2 -74.3594       3 -74.6959       4 -73.2368       5 -74.7162
       6 -74.3404       7 -74.7275       8 -74.5224       9 -74.7466      10 -74.5098
      11 -74.6879      12 -74.0241      13 -74.6866      14 -74.6459      15 -74.7634
      16 -74.3553      17 -74.7792      18 -74.6693      19 -74.7725      20 -74.7042
      21 -74.4130      22 -74.3187      23 -74.5635      24 -74.3934      25 -74.5406
      26 -74.4143      27 -74.7419      28 -74.5658      29 -74.7544      30 -74.5511
      31 -74.6658      32 -74.0892      33 -74.7452      34 -74.6834      35 -74.6811
      36 -74.3880      37 -74.7794      38 -74.6922      39 -74.7725      40 -74.6793
      41 -47.7067      42 -48.4777      43 -48.4129      44 -48.5109      45 -48.1933
      46 -48.4845      47 -48.4531      48 -48.5152      49 -66.2093      50 -67.0349
      51 -67.0802      52 -66.9958      53 -66.9486      54 -67.0254      55 -67.1201
      56 -66.9600      57 -67.0080      58 -67.0543      59 -67.0924      60 -67.0107
      61 -66.9297      62 -67.0189      63 -67.1065      64 -67.0367      65 -39.9917
      66 -40.5319      67 -40.3990      68 -40.6284      69 -40.0287      70 -40.5511
      71 -40.4347      72 -40.6357      73 -98.5812      74 -99.1449      75 -99.6370
      76 -99.7528      77 -99.5574      78 -99.1827      79 -98.9433      80 -99.1392
      81 -99.1247      82 -99.6873      83 -99.7062      84 -99.7996      85 -99.6743
      86 -99.2050      87 -99.1378      88 -98.6165      89 -99.1237      90 -99.4894
      91 -99.6523      92 -99.7585      93 -99.6224      94 -99.1982      95 -98.9937
      96 -99.1274      97 -99.2139      98 -99.6664      99 -99.7053     100 -99.7977
     101 -99.7235     102 -99.2128     103 -99.1226
```

The point-charge model gives +0.474 eV for the images. Beyond 5.96 Å the 66 far atoms' potentials differ from the model's by +0.144 V, with a scatter of 0.067 V. So E_corr = 0.474 − (−2)(0.144) = +0.763 eV.

E_defect − E_perfect = −2616.3373 − (−2682.3481) = 66.011 eV.

With the second sampling of k the same atoms gave this.

```
   1 F= -.26162570E+04 E0= -.26162570E+04  d E =-.622086E-47
```

There the difference is −2616.2570 − (−2682.2623) = 66.005 eV. The error bar is √(0.006² + 0.133² + 0.002²), which is rounded to 0.14 eV.

Against the pure elements, with E_F = 0, E_f = 66.011 + (0.763) + (−55.900) + (−2)(2.330) = 6.21 ± 0.14 eV. It becomes 6.21 + (−1.22) = 5.00 eV when O-rich and 6.21 + (0.03) = 6.25 eV when O-poor.

##### Its transition levels

Its lowest states cross where E_F = (5.19 − (4.53))/1 = 0.66 eV, from 0 to −1 and E_F = (6.21 − (5.19))/1 = 1.02 eV, from −1 to −2.

#### The Pb interstitial, from void 5

##### Charge +2

VASP printed this energy after each step of the relaxation, in eV, and then these last iterations.

```
   1 F= -.27444387E+04 E0= -.27444387E+04  d E =-.326604E-20
   1 F= -.27446170E+04 E0= -.27446170E+04  d E =-.274462E+04
   2 F= -.27447422E+04 E0= -.27447422E+04  d E =-.274474E+04
   3 F= -.27447568E+04 E0= -.27447568E+04  d E =-.274476E+04
   4 F= -.27447810E+04 E0= -.27447810E+04  d E =-.274478E+04
   5 F= -.27447864E+04 E0= -.27447864E+04  d E =-.274479E+04
   6 F= -.27447923E+04 E0= -.27447923E+04  d E =-.274479E+04
   7 F= -.27447935E+04 E0= -.27447935E+04  d E =-.274479E+04
   8 F= -.27447951E+04 E0= -.27447951E+04  d E =-.274480E+04
   1 F= -.27447964E+04 E0= -.27447964E+04  d E =-.209941E-25

       N       E                     dE             d eps       ncg     rms          rms(c)
...
DAV:   5    -0.274479721577E+04   -0.44729E-04   -0.61985E-02  1304   0.544E-01    0.388E-01
DAV:   6    -0.274479669805E+04    0.51772E-03   -0.17157E-02  1048   0.251E-01    0.171E-01
DAV:   7    -0.274479677676E+04   -0.78708E-04   -0.74300E-03  1424   0.181E-01    0.150E-01
DAV:   8    -0.274479646597E+04    0.31079E-03   -0.34851E-03  1136   0.184E-01    0.107E-01
DAV:   9    -0.274479663129E+04   -0.16532E-03   -0.50713E-03   896   0.129E-01    0.139E-01
DAV:  10    -0.274479644631E+04    0.18498E-03   -0.18164E-03   960   0.777E-02
   1 F= -.27447964E+04 E0= -.27447964E+04  d E =-.209941E-25

  free  energy   TOTEN  =     -2744.79644631 eV
  energy  without entropy=    -2744.79644631  energy(sigma->0) =    -2744.79644631
```

At this charge every ion could keep its nominal one. It started from PET-MAD's structure, slightly shaken. In 10 steps F fell by 0.36 eV, E0 ended at −2744.7964 eV, and the largest force ended at 0.040 eV/Å. Its electrons are even in number, and this run had no unpaired spins. The relaxation and the second sampling of k took 49 min of wall time on 16 CPU cores.

Its atoms are O 1 to 40, Ca 41 to 48, Br 49 to 64, Ba 65 to 72 and Pb 73 to 105. These are the relaxed atoms nearest to the defect, and any others that moved far.

| Atom | From the defect (Å) | Offset x, y, z (Å) | Moved (Å) |
|---|---|---|---|
| Pb105 (the defect's) | 0.00 | 0.00 0.00 0.00 |  |
| O2 | 2.30 | −1.67 0.00 1.59 | 1.01 |
| O1 | 2.50 | 1.74 −1.52 0.96 | 0.34 |
| O8 | 2.50 | 1.74 1.52 0.96 | 0.34 |
| Br49 | 2.97 | −1.26 −2.41 −1.20 | 0.59 |
| Br52 | 2.97 | −1.25 2.41 −1.20 | 0.59 |
| Ca41 | 3.22 | 3.21 0.00 −0.32 | 0.04 |
| Ba65 | 3.25 | 0.65 0.00 3.18 | 0.67 |
| O4 | 3.28 | 2.23 −1.49 −1.89 | 0.12 |
| O10 | 3.28 | 2.23 1.49 −1.89 | 0.12 |
| Pb75 | 3.58 | 1.65 −3.13 −0.58 | 0.09 |
| Pb78 | 3.59 | 1.65 3.13 −0.57 | 0.09 |
| Ba69 | 3.64 | 0.52 0.00 −3.60 | 0.16 |
| Ca43 | 3.78 | −3.55 0.00 −1.30 | 0.10 |

VASP's levels round the last filled one were these, in eV.

```
 k-point     1 :       0.2300   -0.2300   -0.2500
  band No.  band energies     occupation
    481       2.5503      2.00000
    482       2.6765      2.00000
    483       2.7234      2.00000
    484       2.7817      2.00000
    485       2.8005      2.00000
    486       2.9235      2.00000
    487       5.4281      0.00000
    488       5.6204      0.00000
    489       5.6702      0.00000
    490       5.7296      0.00000
    491       5.7455      0.00000
    492       5.7813      0.00000
```

The mean potential at the atoms differs from the perfect cell's so that −0.136 eV is added to each, and the perfect cell's highest filled level, 2.606 eV, is taken away. The shares are from VASP's projections on the atoms.

| Band | Level (eV) | Filling | Atoms spanned | Largest shares |
|---|---|---|---|---|
| 486 | 0.18 | 1.00 | 13 | O16 16%, Pb79 12%, Pb74 12% |
| 487 | 2.69 | 0.00 | 17.4 | Pb105 16%, Pb75 11%, Pb78 9% |
| 488 | 2.88 | 0.00 | 26.2 | Pb78 14%, Pb75 8%, Pb105 7% |
| 489 | 2.93 | 0.00 | 38.2 | Pb75 8%, Pb105 7%, Pb78 6% |

VASP's potentials at the atoms were these, in eV.

```
       1 -74.7511       2 -74.8451       3 -74.1841       4 -74.5670       5 -74.1646
       6 -73.8795       7 -74.1856       8 -74.7509       9 -74.1637      10 -74.5663
      11 -74.4396      12 -74.2202      13 -74.2281      14 -74.4653      15 -74.2342
      16 -73.8765      17 -74.2318      18 -74.4415      19 -74.2337      20 -74.4648
      21 -74.4592      22 -73.9882      23 -74.1769      24 -74.5932      25 -74.2130
      26 -73.8842      27 -74.1744      28 -74.4583      29 -74.2119      30 -74.5958
      31 -74.3646      32 -74.1408      33 -74.2093      34 -74.3333      35 -74.1954
      36 -73.8885      37 -74.2069      38 -74.3622      39 -74.1974      40 -74.3338
      41 -48.4786      42 -47.8914      43 -48.1507      44 -47.9036      45 -48.2256
      46 -47.8343      47 -48.1124      48 -47.8963      49 -67.1947      50 -66.6007
      51 -66.5972      52 -67.1981      53 -66.7224      54 -66.6122      55 -66.6116
      56 -66.7215      57 -66.9086      58 -66.5843      59 -66.5837      60 -66.9094
      61 -66.6934      62 -66.5515      63 -66.5516      64 -66.6984      65 -40.1914
      66 -39.9228      67 -40.3708      68 -39.8886      69 -40.3914      70 -39.8876
      71 -40.0278      72 -39.8954      73 -99.0791      74 -98.5509      75 -99.6587
      76 -99.1681      77 -99.1709      78 -99.6551      79 -98.5511      80 -99.0815
      81 -99.0574      82 -98.6252      83 -99.3251      84 -99.2012      85 -99.2033
      86 -99.3241      87 -98.6199      88 -99.0596      89 -98.9048      90 -98.5972
      91 -99.4654      92 -99.1271      93 -99.1264      94 -99.4646      95 -98.5960
      96 -98.9039      97 -98.7225      98 -98.6265      99 -99.3524     100 -99.1605
     101 -99.1606     102 -99.3508     103 -98.6266     104 -98.7234     105 -99.8522
```

The point-charge model gives +0.474 eV for the images. Beyond 5.96 Å the 62 far atoms' potentials differ from the model's by −0.159 V, with a scatter of 0.081 V. So E_corr = 0.474 − (+2)(−0.159) = +0.793 eV.

E_defect − E_perfect = −2744.7964 − (−2682.3481) = −62.448 eV.

With the second sampling of k the same atoms gave this.

```
   1 F= -.27447073E+04 E0= -.27447073E+04  d E =-.118827E-27
```

There the difference is −2744.7073 − (−2682.2623) = −62.445 eV. The error bar is √(0.003² + 0.161² + 0.001²), which is rounded to 0.16 eV.

Against the pure elements, with E_F = 0, E_f = −62.448 + (0.793) − (−55.900) + (+2)(2.330) = −1.10 ± 0.16 eV. It becomes −1.10 − (−1.22) = 0.12 eV when O-rich and −1.10 − (0.03) = −1.13 eV when O-poor.

##### Charge +1

VASP printed this energy after each step of the relaxation, in eV, and then these last iterations.

```
   1 F= -.27391607E+04 E0= -.27391607E+04  d E =-.398546E-16  mag=     1.0000
   1 F= -.27393552E+04 E0= -.27393552E+04  d E =-.273936E+04  mag=     1.0028
   2 F= -.27394809E+04 E0= -.27394809E+04  d E =-.273948E+04  mag=     1.0000
   3 F= -.27394933E+04 E0= -.27394933E+04  d E =-.273949E+04  mag=     0.9993
   4 F= -.27395153E+04 E0= -.27395153E+04  d E =-.273952E+04  mag=     1.0007
   5 F= -.27395162E+04 E0= -.27395162E+04  d E =-.273952E+04  mag=     1.0002
   6 F= -.27395231E+04 E0= -.27395231E+04  d E =-.273952E+04  mag=     0.9999
   7 F= -.27395234E+04 E0= -.27395234E+04  d E =-.273952E+04  mag=     0.9995
   8 F= -.27395257E+04 E0= -.27395257E+04  d E =-.273953E+04  mag=     0.9999
   9 F= -.27395278E+04 E0= -.27395278E+04  d E =-.273953E+04  mag=     0.9992
  10 F= -.27395309E+04 E0= -.27395309E+04  d E =-.273953E+04  mag=     1.0006
  11 F= -.27395352E+04 E0= -.27395352E+04  d E =-.273954E+04  mag=     0.9998
  12 F= -.27395402E+04 E0= -.27395402E+04  d E =-.273954E+04  mag=     0.9995
  13 F= -.27395523E+04 E0= -.27395523E+04  d E =-.273955E+04  mag=     1.0006
  14 F= -.27395860E+04 E0= -.27395860E+04  d E =-.273959E+04  mag=     1.0003
  15 F= -.27396053E+04 E0= -.27396053E+04  d E =-.273961E+04  mag=     0.9998
  16 F= -.27396739E+04 E0= -.27396739E+04  d E =-.273967E+04  mag=     1.0002
  17 F= -.27397357E+04 E0= -.27397357E+04  d E =-.273974E+04  mag=     0.9997
  18 F= -.27397954E+04 E0= -.27397954E+04  d E =-.273980E+04  mag=     1.0000
  19 F= -.27398493E+04 E0= -.27398493E+04  d E =-.273985E+04  mag=     0.9998
  20 F= -.27398589E+04 E0= -.27398589E+04  d E =-.273986E+04  mag=     1.0000
  21 F= -.27398815E+04 E0= -.27398815E+04  d E =-.273988E+04  mag=     1.0000
  22 F= -.27398812E+04 E0= -.27398812E+04  d E =-.273988E+04  mag=     1.0001
  23 F= -.27398848E+04 E0= -.27398848E+04  d E =-.273988E+04  mag=     0.9999
   1 F= -.27398845E+04 E0= -.27398845E+04  d E =-.337402E-20  mag=     1.0000

       N       E                     dE             d eps       ncg     rms          rms(c)
...
DAV:   4    -0.273988761409E+04    0.52231E-02   -0.21329E-01  2968   0.124E+00    0.493E-01
DAV:   5    -0.273988677850E+04    0.83560E-03   -0.72826E-02  2936   0.597E-01    0.290E-01
DAV:   6    -0.273988572147E+04    0.10570E-02   -0.10900E-02  2440   0.243E-01    0.214E-01
DAV:   7    -0.273988465605E+04    0.10654E-02   -0.83730E-03  2376   0.219E-01    0.949E-02
DAV:   8    -0.273988441796E+04    0.23809E-03   -0.23791E-03  2176   0.147E-01    0.589E-02
DAV:   9    -0.273988449030E+04   -0.72342E-04   -0.11650E-03  1704   0.846E-02
   1 F= -.27398845E+04 E0= -.27398845E+04  d E =-.337402E-20  mag=     1.0000

  free  energy   TOTEN  =     -2739.88449030 eV
  energy  without entropy=    -2739.88449030  energy(sigma->0) =    -2739.88449030
```

It has 1 electron more than the nominal charges would give. It started from PET-MAD's structure, with the bonds round one or two ions bent to hold the extra charge, slightly shaken. In 25 steps F fell by 0.72 eV, E0 ended at −2739.8845 eV, and the largest force ended at 0.046 eV/Å. The cell's moment is 1.00 μB. The relaxation and the second sampling of k took 146 min of wall time on 16 CPU cores.

Its atoms are O 1 to 40, Ca 41 to 48, Br 49 to 64, Ba 65 to 72 and Pb 73 to 105. These are the relaxed atoms nearest to the defect, and any others that moved far or hold much spin, with the moments that VASP found in their spheres.

| Atom | From the defect (Å) | Offset x, y, z (Å) | Moved (Å) | Moment (μB) |
|---|---|---|---|---|
| Pb105 (the defect's) | 0.00 | 0.00 0.00 0.00 |  | 0.30 |
| O1 | 2.45 | 1.70 −1.53 0.87 | 0.21 | 0.01 |
| O8 | 2.46 | 1.70 1.54 0.88 | 0.21 | 0.01 |
| Br49 | 2.99 | −1.45 −2.39 −1.04 | 0.54 | 0.01 |
| Br52 | 2.99 | −1.45 2.40 −1.04 | 0.53 | 0.01 |
| Ca41 | 3.15 | 3.12 0.01 −0.40 | 0.18 | 0.01 |
| Ba65 | 3.24 | 0.24 0.02 3.23 | 0.67 | 0.05 |
| O4 | 3.28 | 2.15 −1.52 −1.96 | 0.07 | 0.02 |
| O10 | 3.29 | 2.14 1.54 −1.96 | 0.06 | 0.02 |
| Pb75 | 3.54 | 1.52 −3.13 −0.65 | 0.14 | 0.00 |
| Pb78 | 3.54 | 1.51 3.14 −0.65 | 0.13 | 0.00 |
| Ba69 | 3.58 | 0.38 0.01 −3.56 | 0.17 | 0.03 |
| O2 | 3.66 | −2.47 0.02 2.69 | 0.22 | 0.04 |
| Ca43 | 3.91 | −3.71 0.02 −1.23 | 0.05 | 0.00 |

VASP's levels round the last filled one were these, in eV.

```
 spin component 1
 k-point     1 :       0.2300   -0.2300   -0.2500
  band No.  band energies     occupation
    482       2.6891      1.00000
    483       2.7172      1.00000
    484       2.7556      1.00000
    485       2.7705      1.00000
    486       2.8897      1.00000
    487       4.1937      1.00000
    488       5.5194      0.00000
    489       5.6561      0.00000
    490       5.7406      0.00000
    491       5.7970      0.00000
    492       5.8217      0.00000
    493       5.8649      0.00000
 spin component 2
 k-point     1 :       0.2300   -0.2300   -0.2500
  band No.  band energies     occupation
    481       2.5990      1.00000
    482       2.6905      1.00000
    483       2.7209      1.00000
    484       2.7567      1.00000
    485       2.7720      1.00000
    486       2.9007      1.00000
    487       5.3164      0.00000
    488       5.5647      0.00000
    489       5.6983      0.00000
    490       5.7653      0.00000
    491       5.8149      0.00000
    492       5.8344      0.00000
```

The mean potential at the atoms differs from the perfect cell's so that −0.138 eV is added to each, and the perfect cell's highest filled level, 2.606 eV, is taken away. The shares are from VASP's projections on the atoms.

| Spin | Band | Level (eV) | Filling | Atoms spanned | Largest shares |
|---|---|---|---|---|---|
| up | 486 | 0.15 | 1.00 | 12.8 | O16 17%, Pb74 13%, Pb79 13% |
| up | 487 | 1.45 | 1.00 | 3.3 | Pb105 53%, Ba65 8%, O2 6% |
| up | 488 | 2.78 | 0.00 | 16.6 | Pb75 16%, Pb78 15%, Pb105 7% |
| up | 489 | 2.91 | 0.00 | 32.7 | Pb105 10%, Pb78 6%, Pb75 6% |
| down | 486 | 0.16 | 1.00 | 12.2 | O16 17%, Pb74 13%, Pb79 13% |
| down | 487 | 2.57 | 0.00 | 5 | Pb105 43%, Ba65 7%, Ba69 5% |
| down | 488 | 2.82 | 0.00 | 16.5 | Pb75 16%, Pb78 15%, Pb105 7% |

VASP's potentials at the atoms were these, in eV.

```
       1 -74.7654       2 -74.0368       3 -74.2613       4 -74.5381       5 -74.2168
       6 -73.9745       7 -74.2644       8 -74.7647       9 -74.2176      10 -74.5409
      11 -74.3352      12 -74.1923      13 -74.2838      14 -74.3340      15 -74.2795
      16 -73.8940      17 -74.2808      18 -74.3379      19 -74.2826      20 -74.3352
      21 -74.4574      22 -73.9616      23 -74.2465      24 -74.5427      25 -74.2637
      26 -73.9558      27 -74.2485      28 -74.4553      29 -74.2669      30 -74.5462
      31 -74.2872      32 -74.1090      33 -74.2605      34 -74.3075      35 -74.2931
      36 -73.9269      37 -74.2622      38 -74.2898      39 -74.2913      40 -74.3095
      41 -48.4853      42 -47.9745      43 -48.0843      44 -47.9890      45 -48.2126
      46 -47.9156      47 -47.9695      48 -47.9786      49 -67.0692      50 -66.6428
      51 -66.6436      52 -67.0773      53 -66.7510      54 -66.6209      55 -66.6213
      56 -66.7497      57 -66.8663      58 -66.6353      59 -66.6338      60 -66.8700
      61 -66.7152      62 -66.6155      63 -66.6134      64 -66.7178      65 -40.1991
      66 -40.0290      67 -40.1991      68 -39.9839      69 -40.2909      70 -40.0097
      71 -40.0293      72 -39.9945      73 -98.9863      74 -98.6041      75 -99.6366
      76 -99.2486      77 -99.2468      78 -99.6334      79 -98.6040      80 -98.9884
      81 -98.7930      82 -98.7064      83 -99.3146      84 -99.2549      85 -99.2529
      86 -99.3099      87 -98.7010      88 -98.7918      89 -98.8556      90 -98.6645
      91 -99.4335      92 -99.2082      93 -99.2064      94 -99.4299      95 -98.6617
      96 -98.8558      97 -98.7091      98 -98.6876      99 -99.2813     100 -99.2335
     101 -99.2327     102 -99.2768     103 -98.6840     104 -98.7098     105 -99.3218
```

The point-charge model gives +0.119 eV for the images. Beyond 5.96 Å the 64 far atoms' potentials differ from the model's by −0.164 V, with a scatter of 0.050 V. So E_corr = 0.119 − (+1)(−0.164) = +0.282 eV.

E_defect − E_perfect = −2739.8845 − (−2682.3481) = −57.536 eV.

With the second sampling of k the same atoms gave this.

```
   1 F= -.27398018E+04 E0= -.27398018E+04  d E =-.100424E-11  mag=     1.0000
```

There the difference is −2739.8018 − (−2682.2623) = −57.540 eV. The error bar is √(0.003² + 0.050² + 0.002²), which is rounded to 0.05 eV.

Against the pure elements, with E_F = 0, E_f = −57.536 + (0.282) − (−55.900) + (+1)(2.330) = 0.98 ± 0.05 eV. It becomes 0.98 − (−1.22) = 2.19 eV when O-rich and 0.98 − (0.03) = 0.94 eV when O-poor.

##### Charge 0

VASP printed this energy after each step of the relaxation, in eV, and then these last iterations.

```
   1 F= -.27335348E+04 E0= -.27335348E+04  d E =-.569948E-05
   1 F= -.27337475E+04 E0= -.27337475E+04  d E =-.273375E+04
   2 F= -.27339742E+04 E0= -.27339742E+04  d E =-.273397E+04
   3 F= -.27340143E+04 E0= -.27340143E+04  d E =-.273401E+04
   4 F= -.27340762E+04 E0= -.27340762E+04  d E =-.273408E+04
   5 F= -.27341180E+04 E0= -.27341180E+04  d E =-.273412E+04
   6 F= -.27341843E+04 E0= -.27341843E+04  d E =-.273418E+04
   7 F= -.27341270E+04 E0= -.27341270E+04  d E =-.273413E+04
   8 F= -.27343107E+04 E0= -.27343107E+04  d E =-.273431E+04
   9 F= -.27343825E+04 E0= -.27343825E+04  d E =-.273438E+04
  10 F= -.27345001E+04 E0= -.27345001E+04  d E =-.273450E+04
  11 F= -.27345615E+04 E0= -.27345615E+04  d E =-.273456E+04
  12 F= -.27346478E+04 E0= -.27346478E+04  d E =-.273465E+04
  13 F= -.27346737E+04 E0= -.27346737E+04  d E =-.273467E+04
  14 F= -.27346987E+04 E0= -.27346987E+04  d E =-.273470E+04
  15 F= -.27347105E+04 E0= -.27347105E+04  d E =-.273471E+04
  16 F= -.27347193E+04 E0= -.27347193E+04  d E =-.273472E+04
  17 F= -.27347250E+04 E0= -.27347250E+04  d E =-.273473E+04
  18 F= -.27347270E+04 E0= -.27347270E+04  d E =-.273473E+04
  19 F= -.27347292E+04 E0= -.27347292E+04  d E =-.273473E+04
  20 F= -.27347302E+04 E0= -.27347302E+04  d E =-.273473E+04
   1 F= -.27347312E+04 E0= -.27347312E+04  d E =-.239892E-44

       N       E                     dE             d eps       ncg     rms          rms(c)
...
DAV:   7    -0.273473203637E+04   -0.58827E-04   -0.12948E-02  1472   0.285E-01    0.207E-01
DAV:   8    -0.273473141866E+04    0.61772E-03   -0.48657E-03  1216   0.239E-01    0.136E-01
DAV:   9    -0.273473173614E+04   -0.31748E-03   -0.93858E-03  1000   0.183E-01    0.182E-01
DAV:  10    -0.273473147280E+04    0.26333E-03   -0.31206E-03  1008   0.102E-01    0.134E-01
DAV:  11    -0.273473121607E+04    0.25673E-03   -0.14393E-03   816   0.694E-02    0.444E-02
DAV:  12    -0.273473120931E+04    0.67696E-05   -0.44157E-04   632   0.459E-02
   1 F= -.27347312E+04 E0= -.27347312E+04  d E =-.239892E-44

  free  energy   TOTEN  =     -2734.73120931 eV
  energy  without entropy=    -2734.73120931  energy(sigma->0) =    -2734.73120931
```

It has 2 electrons more than the nominal charges would give. It started from PET-MAD's structure, slightly shaken. In 22 steps F fell by 1.20 eV, E0 ended at −2734.7312 eV, and the largest force ended at 0.032 eV/Å. Its electrons are even in number, and this run had no unpaired spins. The relaxation and the second sampling of k took 84 min of wall time on 16 CPU cores.

Its atoms are O 1 to 40, Ca 41 to 48, Br 49 to 64, Ba 65 to 72 and Pb 73 to 105. These are the relaxed atoms nearest to the defect, and any others that moved far.

| Atom | From the defect (Å) | Offset x, y, z (Å) | Moved (Å) |
|---|---|---|---|
| Pb105 (the defect's) | 0.00 | 0.00 0.00 0.00 |  |
| O1 | 2.13 | 1.58 −1.16 0.85 | 1.10 |
| O2 | 2.29 | −1.38 −0.04 1.83 | 0.80 |
| Br49 | 2.82 | −0.95 −2.40 −1.13 | 0.75 |
| Br52 | 3.11 | −0.84 2.76 −1.15 | 0.90 |
| O8 | 3.11 | 2.36 1.69 1.11 | 0.23 |
| Ba65 | 3.38 | 1.24 −0.06 3.14 | 0.53 |
| Ca43 | 3.39 | −3.14 −0.01 −1.27 | 0.24 |
| Ca41 | 3.48 | 3.48 −0.03 −0.15 | 0.25 |
| O10 | 3.52 | 2.64 1.45 −1.81 | 0.22 |
| Ba69 | 3.63 | 1.06 −0.12 −3.47 | 0.24 |
| O4 | 3.64 | 2.76 −1.54 −1.79 | 0.15 |
| Pb88 | 3.70 | −2.39 2.07 1.93 | 0.15 |
| Pb81 | 3.75 | −2.39 −2.13 1.94 | 0.19 |
| Pb75 | 3.84 | 2.31 −3.06 −0.16 | 0.38 |
| O24 | 5.36 | 3.02 −1.70 4.08 | 0.33 |
| Pb73 | 5.41 | 4.33 −2.31 2.27 | 0.40 |

VASP's levels round the last filled one were these, in eV.

```
 k-point     1 :       0.2300   -0.2300   -0.2500
  band No.  band energies     occupation
    482       2.6275      2.00000
    483       2.6820      2.00000
    484       2.7452      2.00000
    485       2.7602      2.00000
    486       3.0086      2.00000
    487       4.5916      2.00000
    488       5.5706      0.00000
    489       5.6310      0.00000
    490       5.6879      0.00000
    491       5.7703      0.00000
    492       5.7903      0.00000
    493       5.8386      0.00000
```

The mean potential at the atoms differs from the perfect cell's so that −0.141 eV is added to each, and the perfect cell's highest filled level, 2.606 eV, is taken away. The shares are from VASP's projections on the atoms.

| Band | Level (eV) | Filling | Atoms spanned | Largest shares |
|---|---|---|---|---|
| 486 | 0.26 | 1.00 | 10.3 | O16 20%, Pb79 14%, Pb74 13% |
| 487 | 1.84 | 1.00 | 6.3 | Pb73 29%, Pb75 25%, Pb84 9% |
| 488 | 2.82 | 0.00 | 20.7 | Pb78 17%, Pb86 7%, Pb85 5% |
| 489 | 2.88 | 0.00 | 37.5 | Pb105 9%, Pb81 6%, Pb88 4% |

E_defect − E_perfect = −2734.7312 − (−2682.3481) = −52.383 eV.

With the second sampling of k the same atoms gave this.

```
   1 F= -.27346418E+04 E0= -.27346418E+04  d E =-.280764E-56
```

There the difference is −2734.6418 − (−2682.2623) = −52.379 eV. The error bar is √(0.004² + 0.002²), which is rounded to 0.01 eV.

Against the pure elements, with E_F = 0, E_f = −52.383 − (−55.900) = 3.52 ± 0.01 eV. It becomes 3.52 − (−1.22) = 4.73 eV when O-rich and 3.52 − (0.03) = 3.48 eV when O-poor.

##### Its transition levels

Its lowest states cross where E_F = (0.98 − (−1.10))/1 = 2.07 eV, from +2 to +1 and E_F = (3.52 − (0.98))/1 = 2.54 eV, from +1 to 0.

#### The Pb-on-Ba antisite, on site Ba1

##### Charge +2, started with one Pb oxidised by two

VASP printed this energy after each step of the relaxation, in eV, and then these last iterations.

```
   1 F= -.27050672E+04 E0= -.27050672E+04  d E =-.320594E-18
   1 F= -.27101281E+04 E0= -.27101281E+04  d E =-.271013E+04
   2 F= -.27118606E+04 E0= -.27118606E+04  d E =-.271186E+04
   3 F= -.27120730E+04 E0= -.27120730E+04  d E =-.271207E+04
   4 F= -.27124014E+04 E0= -.27124014E+04  d E =-.271240E+04
   5 F= -.27125498E+04 E0= -.27125498E+04  d E =-.271255E+04
   6 F= -.27126299E+04 E0= -.27126299E+04  d E =-.271263E+04
   7 F= -.27126897E+04 E0= -.27126897E+04  d E =-.271269E+04
   8 F= -.27127707E+04 E0= -.27127707E+04  d E =-.271277E+04
   9 F= -.27128859E+04 E0= -.27128859E+04  d E =-.271289E+04
  10 F= -.27129294E+04 E0= -.27129294E+04  d E =-.271293E+04
  11 F= -.27129714E+04 E0= -.27129714E+04  d E =-.271297E+04
  12 F= -.27129786E+04 E0= -.27129786E+04  d E =-.271298E+04
  13 F= -.27129864E+04 E0= -.27129864E+04  d E =-.271299E+04
  14 F= -.27129892E+04 E0= -.27129892E+04  d E =-.271299E+04
  15 F= -.27129908E+04 E0= -.27129908E+04  d E =-.271299E+04
   1 F= -.27129919E+04 E0= -.27129919E+04  d E =-.579262E-14

       N       E                     dE             d eps       ncg     rms          rms(c)
...
DAV:   5    -0.271299195866E+04    0.20822E-02   -0.52315E-02  1432   0.541E-01    0.291E-01
DAV:   6    -0.271299284748E+04   -0.88882E-03   -0.16541E-02  1152   0.208E-01    0.238E-01
DAV:   7    -0.271299245271E+04    0.39478E-03   -0.18457E-03  1000   0.124E-01    0.176E-01
DAV:   8    -0.271299187931E+04    0.57340E-03   -0.62238E-03   984   0.191E-01    0.807E-02
DAV:   9    -0.271299205618E+04   -0.17687E-03   -0.22078E-03  1040   0.860E-02    0.105E-01
DAV:  10    -0.271299191756E+04    0.13862E-03   -0.44273E-04   656   0.422E-02
   1 F= -.27129919E+04 E0= -.27129919E+04  d E =-.579262E-14

  free  energy   TOTEN  =     -2712.99191756 eV
  energy  without entropy=    -2712.99191756  energy(sigma->0) =    -2712.99191756
```

It has 2 holes more than the nominal charges would give. It started from the atoms of charge 0, with that cation's neighbours drawn in. In 17 steps F fell by 7.92 eV, E0 ended at −2712.9919 eV, and the largest force ended at 0.050 eV/Å. Its electrons are even in number, and this run had no unpaired spins. The relaxation and the second sampling of k took 101 min of wall time on 16 CPU cores.

Its atoms are O 1 to 40, Ca 41 to 48, Br 49 to 64, Ba 65 to 71 and Pb 72 to 104. These are the relaxed atoms nearest to the defect, and any others that moved far.

| Atom | From the defect (Å) | Offset x, y, z (Å) | Moved (Å) |
|---|---|---|---|
| Pb72 (the defect's) | 0.00 | 0.00 0.00 0.00 | 0.37 |
| O2 | 2.12 | −2.11 0.00 −0.16 | 1.05 |
| O8 | 2.25 | 0.98 1.43 −1.43 | 0.25 |
| O1 | 2.25 | 0.98 −1.43 −1.43 | 0.26 |
| O24 | 2.26 | 1.15 −1.37 1.38 | 0.35 |
| O30 | 2.26 | 1.15 1.37 1.38 | 0.35 |
| Pb80 | 3.46 | 2.79 2.04 −0.08 | 0.08 |
| Pb73 | 3.46 | 2.79 −2.04 −0.08 | 0.08 |
| O12 | 3.49 | 3.46 0.00 −0.51 | 0.04 |
| Ca41 | 3.65 | 2.25 0.00 −2.87 | 0.13 |
| Ca45 | 3.88 | 2.24 0.00 3.17 | 0.07 |
| Br60 | 3.97 | −2.02 1.96 2.80 | 0.15 |
| Br57 | 3.98 | −2.03 −1.96 2.81 | 0.15 |
| Pb88 | 4.12 | −3.55 2.06 −0.39 | 0.27 |
| Ca47 | 5.07 | −4.32 0.00 2.66 | 0.38 |
| O20 | 5.46 | −5.13 1.51 1.09 | 0.37 |
| O14 | 5.46 | −5.13 −1.51 1.09 | 0.37 |

VASP's levels round the last filled one were these, in eV.

```
 k-point     1 :       0.2300   -0.2300   -0.2500
  band No.  band energies     occupation
    476       2.4443      2.00000
    477       2.5807      2.00000
    478       2.5982      2.00000
    479       2.6265      2.00000
    480       2.6856      2.00000
    481       2.7146      2.00000
    482       3.5433      0.00000
    483       5.4723      0.00000
    484       5.5076      0.00000
    485       5.6749      0.00000
    486       5.7226      0.00000
    487       5.7487      0.00000
```

The mean potential at the atoms differs from the perfect cell's so that +0.011 eV is added to each, and the perfect cell's highest filled level, 2.606 eV, is taken away. The shares are from VASP's projections on the atoms.

| Band | Level (eV) | Filling | Atoms spanned | Largest shares |
|---|---|---|---|---|
| 481 | 0.12 | 1.00 | 35.2 | O6 5%, O26 5%, Pb98 5% |
| 482 | 0.95 | 0.00 | 7 | Pb72 29%, O2 17%, O24 9% |
| 483 | 2.88 | 0.00 | 36.4 | Pb81 6%, Pb94 6%, Pb99 6% |
| 484 | 2.91 | 0.00 | 40.1 | Pb78 7%, Pb75 7%, Pb72 4% |

VASP's potentials at the atoms were these, in eV.

```
       1 -75.2923       2 -75.2697       3 -74.3438       4 -74.6632       5 -74.3644
       6 -73.9605       7 -74.3431       8 -75.2947       9 -74.3658      10 -74.6628
      11 -74.5259      12 -74.4091      13 -74.3285      14 -74.5889      15 -74.3271
      16 -74.0321      17 -74.3245      18 -74.5256      19 -74.3278      20 -74.5876
      21 -74.6627      22 -74.0320      23 -74.3607      24 -75.3720      25 -74.3607
      26 -73.9707      27 -74.3622      28 -74.6641      29 -74.3617      30 -75.3711
      31 -74.4831      32 -74.1835      33 -74.2926      34 -74.4329      35 -74.3023
      36 -74.0302      37 -74.2911      38 -74.4811      39 -74.2990      40 -74.4329
      41 -48.5468      42 -48.0709      43 -48.1478      44 -48.0106      45 -48.5458
      46 -48.0666      47 -48.2634      48 -48.0165      49 -66.9125      50 -66.7231
      51 -66.7224      52 -66.9147      53 -66.7831      54 -66.7991      55 -66.8036
      56 -66.7820      57 -66.8669      58 -66.6877      59 -66.6855      60 -66.8700
      61 -66.8310      62 -66.6633      63 -66.6652      64 -66.8315      65 -40.0534
      66 -40.5201      67 -40.0325      68 -40.4348      69 -40.0372      70 -40.2310
      71 -40.0217      72-100.0710      73 -99.3500      74 -98.7460      75 -99.7698
      76 -99.3226      77 -99.3228      78 -99.7696      79 -98.7448      80 -99.3498
      81 -99.3791      82 -98.7032      83 -99.4398      84 -99.3188      85 -99.3197
      86 -99.4387      87 -98.7012      88 -99.3792      89 -98.9744      90 -98.7545
      91 -99.7516      92 -99.3117      93 -99.3109      94 -99.7526      95 -98.7541
      96 -98.9747      97 -98.8141      98 -98.6981      99 -99.5178     100 -99.2547
     101 -99.2534     102 -99.5162     103 -98.6995     104 -98.8128
```

The point-charge model gives +0.474 eV for the images. Beyond 5.96 Å the 64 far atoms' potentials differ from the model's by −0.036 V, with a scatter of 0.074 V. So E_corr = 0.474 − (+2)(−0.036) = +0.545 eV.

E_defect − E_perfect = −2712.9919 − (−2682.3481) = −30.644 eV.

With the second sampling of k the same atoms gave this.

```
   1 F= -.27128918E+04 E0= -.27128918E+04  d E =-.283281E-16
```

There the difference is −2712.8918 − (−2682.2623) = −30.629 eV. The error bar is √(0.014² + 0.147² + 0.001²), which is rounded to 0.15 eV.

Against the pure elements, with E_F = 0, E_f = −30.644 + (0.545) + (−26.193) − (−55.900) + (+2)(2.330) = 4.27 ± 0.15 eV. It becomes 4.27 + (−4.94) − (−1.22) = 0.54 eV when O-rich and 4.27 + (−3.69) − (0.03) = 0.54 eV when O-poor.

##### Charge 0

VASP printed this energy after each step of the relaxation, in eV, and then these last iterations.

```
   1 F= -.27077391E+04 E0= -.27077391E+04  d E =-.349525E-42
   1 F= -.27077705E+04 E0= -.27077705E+04  d E =-.270777E+04
   2 F= -.27077972E+04 E0= -.27077972E+04  d E =-.270780E+04
   3 F= -.27078005E+04 E0= -.27078005E+04  d E =-.270780E+04
   4 F= -.27078039E+04 E0= -.27078039E+04  d E =-.270780E+04
   1 F= -.27078038E+04 E0= -.27078038E+04  d E =-.386841E-40
   1 F= -.27078048E+04 E0= -.27078048E+04  d E =-.272227E-41

       N       E                     dE             d eps       ncg     rms          rms(c)
...
DAV:   2    -0.270782330949E+04    0.30191E-01   -0.23162E-01  1208   0.104E+00    0.702E-01
DAV:   3    -0.270780478632E+04    0.18523E-01   -0.54906E-02  1504   0.818E-01    0.306E-01
DAV:   4    -0.270780544205E+04   -0.65573E-03   -0.43841E-02  1432   0.534E-01    0.252E-01
DAV:   5    -0.270780487146E+04    0.57059E-03   -0.11463E-02  1544   0.252E-01    0.119E-01
DAV:   6    -0.270780485706E+04    0.14404E-04   -0.26116E-03   960   0.106E-01    0.702E-02
DAV:   7    -0.270780476678E+04    0.90277E-04   -0.44333E-04   616   0.769E-02
   1 F= -.27078048E+04 E0= -.27078048E+04  d E =-.272227E-41

  free  energy   TOTEN  =     -2707.80476678 eV
  energy  without entropy=    -2707.80476678  energy(sigma->0) =    -2707.80476678
```

At this charge every ion could keep its nominal one. It started from PET-MAD's structure, slightly shaken. In 7 steps F fell by 0.07 eV, E0 ended at −2707.8048 eV, and the largest force ended at 0.018 eV/Å. Its electrons are even in number, and this run had no unpaired spins. The relaxation and the second sampling of k took 33 min of wall time on 16 CPU cores.

Its atoms are O 1 to 40, Ca 41 to 48, Br 49 to 64, Ba 65 to 71 and Pb 72 to 104. These are the relaxed atoms nearest to the defect, and any others that moved far.

| Atom | From the defect (Å) | Offset x, y, z (Å) | Moved (Å) |
|---|---|---|---|
| Pb72 (the defect's) | 0.00 | 0.00 0.00 0.00 | 0.36 |
| O24 | 2.43 | 1.39 −1.42 1.39 | 0.10 |
| O30 | 2.43 | 1.40 1.42 1.39 | 0.09 |
| O1 | 2.48 | 1.17 −1.54 −1.55 | 0.11 |
| O8 | 2.48 | 1.17 1.54 −1.55 | 0.10 |
| O2 | 3.32 | −3.32 0.00 −0.07 | 0.17 |
| Pb80 | 3.55 | 2.89 2.05 −0.16 | 0.08 |
| Pb73 | 3.55 | 2.89 −2.05 −0.16 | 0.08 |
| O12 | 3.61 | 3.55 0.00 −0.62 | 0.08 |
| Ca41 | 3.71 | 2.29 0.00 −2.92 | 0.05 |
| Br60 | 3.75 | −1.98 1.93 2.54 | 0.02 |
| Br57 | 3.76 | −1.98 −1.94 2.54 | 0.02 |
| Ca45 | 3.84 | 2.27 0.00 3.10 | 0.03 |
| Pb94 | 4.14 | 0.69 3.02 2.75 | 0.07 |

VASP's levels round the last filled one were these, in eV.

```
 k-point     1 :       0.2300   -0.2300   -0.2500
  band No.  band energies     occupation
    477       2.4892      2.00000
    478       2.5376      2.00000
    479       2.5615      2.00000
    480       2.6010      2.00000
    481       2.6142      2.00000
    482       2.6553      2.00000
    483       5.6394      0.00000
    484       5.6808      0.00000
    485       5.7177      0.00000
    486       5.7484      0.00000
    487       5.7802      0.00000
    488       5.8021      0.00000
```

The mean potential at the atoms differs from the perfect cell's so that −0.021 eV is added to each, and the perfect cell's highest filled level, 2.606 eV, is taken away. The shares are from VASP's projections on the atoms.

| Band | Level (eV) | Filling | Atoms spanned | Largest shares |
|---|---|---|---|---|
| 482 | 0.03 | 1.00 | 35.7 | O2 7%, Pb88 6%, Pb81 5% |
| 483 | 3.01 | 0.00 | 50.5 | Pb78 5%, Pb75 5%, Pb91 5% |

E_defect − E_perfect = −2707.8048 − (−2682.3481) = −25.457 eV.

With the second sampling of k the same atoms gave this.

```
   1 F= -.27077149E+04 E0= -.27077149E+04  d E =-.660673E-49
```

There the difference is −2707.7149 − (−2682.2623) = −25.453 eV. The error bar is √(0.004² + 0.001²), which is rounded to 0.01 eV.

Against the pure elements, with E_F = 0, E_f = −25.457 + (−26.193) − (−55.900) = 4.25 ± 0.01 eV. It becomes 4.25 + (−4.94) − (−1.22) = 0.52 eV when O-rich and 4.25 + (−3.69) − (0.03) = 0.52 eV when O-poor.

##### Charge −1, from the atoms of charge −2

VASP printed this energy after each step of the relaxation, in eV, and then these last iterations.

```
   1 F= -.27018409E+04 E0= -.27018409E+04  d E =-.424811E-47  mag=     1.0000
   1 F= -.27021797E+04 E0= -.27021797E+04  d E =-.270218E+04  mag=     1.0013
   2 F= -.27022708E+04 E0= -.27022708E+04  d E =-.270227E+04  mag=     0.9998
   3 F= -.27023151E+04 E0= -.27023151E+04  d E =-.270232E+04  mag=     1.0008
   4 F= -.27023456E+04 E0= -.27023456E+04  d E =-.270235E+04  mag=     1.0003
   5 F= -.27023670E+04 E0= -.27023670E+04  d E =-.270237E+04  mag=     1.0002
   6 F= -.27023781E+04 E0= -.27023781E+04  d E =-.270238E+04  mag=     1.0000
   7 F= -.27023839E+04 E0= -.27023839E+04  d E =-.270238E+04  mag=     1.0002
   8 F= -.27023862E+04 E0= -.27023862E+04  d E =-.270239E+04  mag=     0.9999
   9 F= -.27023859E+04 E0= -.27023859E+04  d E =-.270239E+04  mag=     0.9999
  10 F= -.27023868E+04 E0= -.27023868E+04  d E =-.270239E+04  mag=     0.9999
  11 F= -.27023856E+04 E0= -.27023856E+04  d E =-.270239E+04  mag=     1.0000
  12 F= -.27023862E+04 E0= -.27023862E+04  d E =-.270239E+04  mag=     1.0000
   1 F= -.27023875E+04 E0= -.27023875E+04  d E =-.394799E-45  mag=     1.0000

       N       E                     dE             d eps       ncg     rms          rms(c)
...
DAV:   5    -0.270238754224E+04    0.21861E-02   -0.56634E-02  2880   0.603E-01    0.332E-01
DAV:   6    -0.270238820317E+04   -0.66093E-03   -0.17335E-02  2328   0.245E-01    0.205E-01
DAV:   7    -0.270238810788E+04    0.95285E-04   -0.29399E-03  2392   0.161E-01    0.178E-01
DAV:   8    -0.270238752538E+04    0.58250E-03   -0.60821E-03  1864   0.197E-01    0.104E-01
DAV:   9    -0.270238767173E+04   -0.14636E-03   -0.31414E-03  2016   0.107E-01    0.126E-01
DAV:  10    -0.270238753807E+04    0.13367E-03   -0.36723E-04  1152   0.425E-02
   1 F= -.27023875E+04 E0= -.27023875E+04  d E =-.394799E-45  mag=     1.0000

  free  energy   TOTEN  =     -2702.38753807 eV
  energy  without entropy=    -2702.38753807  energy(sigma->0) =    -2702.38753807
```

It has 1 electron more than the nominal charges would give. It started from an earlier relaxed structure of charge −2, whose atoms had ended in other places. In 14 steps F fell by 0.55 eV, E0 ended at −2702.3875 eV, and the largest force ended at 0.033 eV/Å. The cell's moment is 1.00 μB. The relaxation and the second sampling of k took 38 min of wall time on 16 CPU cores.

Its atoms are O 1 to 40, Ca 41 to 48, Br 49 to 64, Ba 65 to 71 and Pb 72 to 104. These are the relaxed atoms nearest to the defect, and any others that moved far or hold much spin, with the moments that VASP found in their spheres.

| Atom | From the defect (Å) | Offset x, y, z (Å) | Moved (Å) | Moment (μB) |
|---|---|---|---|---|
| Pb72 (the defect's) | 0.00 | 0.00 0.00 0.00 | 0.31 | 0.01 |
| O1 | 2.34 | 1.09 −1.43 −1.50 | 0.24 | 0.02 |
| O24 | 2.44 | 1.40 −1.43 1.40 | 0.08 | 0.01 |
| O30 | 2.47 | 1.47 1.42 1.39 | 0.09 | 0.00 |
| O8 | 2.54 | 1.20 1.60 −1.56 | 0.08 | 0.00 |
| O2 | 3.29 | −3.29 −0.01 −0.09 | 0.19 | 0.00 |
| Pb73 | 3.53 | 2.86 −2.06 −0.22 | 0.04 | 0.03 |
| Pb80 | 3.58 | 2.94 2.04 −0.18 | 0.08 | 0.00 |
| O12 | 3.66 | 3.59 −0.01 −0.69 | 0.07 | 0.01 |
| Br57 | 3.69 | −1.93 −1.90 2.51 | 0.03 | 0.00 |
| Ca41 | 3.70 | 2.29 0.00 −2.90 | 0.01 | 0.00 |
| Br60 | 3.77 | −1.99 2.00 2.51 | 0.08 | 0.00 |
| Ca45 | 3.86 | 2.30 −0.02 3.10 | 0.06 | 0.00 |
| Pb94 | 4.13 | 0.73 3.00 2.74 | 0.09 | 0.00 |
| Pb75 | 4.46 | 1.04 −3.13 −3.01 | 0.33 | 0.19 |

VASP's levels round the last filled one were these, in eV.

```
 spin component 1
 k-point     1 :       0.2300   -0.2300   -0.2500
  band No.  band energies     occupation
    478       2.5158      1.00000
    479       2.5563      1.00000
    480       2.5690      1.00000
    481       2.5997      1.00000
    482       2.6462      1.00000
    483       5.0140      1.00000
    484       5.6317      0.00000
    485       5.6566      0.00000
    486       5.6836      0.00000
    487       5.7346      0.00000
    488       5.7535      0.00000
    489       5.7833      0.00000
 spin component 2
 k-point     1 :       0.2300   -0.2300   -0.2500
  band No.  band energies     occupation
    477       2.4920      1.00000
    478       2.5205      1.00000
    479       2.5615      1.00000
    480       2.5782      1.00000
    481       2.6112      1.00000
    482       2.6495      1.00000
    483       5.6010      0.00000
    484       5.6583      0.00000
    485       5.6737      0.00000
    486       5.7263      0.00000
    487       5.7575      0.00000
    488       5.7793      0.00000
```

The mean potential at the atoms differs from the perfect cell's so that −0.021 eV is added to each, and the perfect cell's highest filled level, 2.606 eV, is taken away. The shares are from VASP's projections on the atoms.

| Spin | Band | Level (eV) | Filling | Atoms spanned | Largest shares |
|---|---|---|---|---|---|
| up | 483 | 2.39 | 1.00 | 6 | Pb75 38%, Pb73 7%, O1 5% |
| up | 484 | 3.01 | 0.00 | 47.9 | Pb75 5%, Pb78 5%, Pb85 4% |
| down | 482 | 0.02 | 1.00 | 36.4 | O2 6%, Pb81 5%, Pb88 5% |
| down | 483 | 2.97 | 0.00 | 44.6 | Pb75 8%, Pb78 4%, Pb92 4% |

VASP's potentials at the atoms were these, in eV.

```
       1 -74.4792       2 -73.9559       3 -74.4728       4 -74.3167       5 -74.4648
       6 -74.1547       7 -74.4926       8 -74.6672       9 -74.5035      10 -74.5255
      11 -74.3811      12 -74.1828      13 -74.5142      14 -74.3501      15 -74.4878
      16 -74.1317      17 -74.5098      18 -74.4264      19 -74.5024      20 -74.4119
      21 -74.4834      22 -74.0937      23 -74.3369      24 -74.6395      25 -74.4087
      26 -74.1526      27 -74.4944      28 -74.5235      29 -74.4992      30 -74.7220
      31 -74.3976      32 -74.1452      33 -74.4758      34 -74.4088      35 -74.4493
      36 -74.1183      37 -74.5098      38 -74.4492      39 -74.5072      40 -74.4470
      41 -48.1895      42 -48.2066      43 -48.1289      44 -48.2252      45 -48.2308
      46 -48.2026      47 -48.1147      48 -48.2325      49 -66.2424      50 -66.8005
      51 -66.8541      52 -66.8255      53 -66.7374      54 -66.8162      55 -66.8756
      56 -66.8445      57 -66.7463      58 -66.8164      59 -66.8694      60 -66.7571
      61 -66.8181      62 -66.8415      63 -66.8697      64 -66.8658      65 -40.2742
      66 -40.1508      67 -40.2696      68 -40.2538      69 -40.2825      70 -40.2606
      71 -40.3058      72 -99.2077      73 -98.9626      74 -98.9004      75 -98.9085
      76 -99.4355      77 -99.4897      78 -99.5519      79 -98.9287      80 -99.0308
      81 -98.7820      82 -98.8871      83 -99.4122      84 -99.4890      85 -99.5024
      86 -99.4578      87 -98.9276      88 -98.8124      89 -98.8942      90 -98.8785
      91 -99.5267      92 -99.3904      93 -99.5091      94 -99.5698      95 -98.9360
      96 -98.9685      97 -98.8469      98 -98.9309      99 -99.4021     100 -99.4824
     101 -99.5141     102 -99.4541     103 -98.9400     104 -98.8780
```

The point-charge model gives +0.119 eV for the images. Beyond 5.96 Å the 67 far atoms' potentials differ from the model's by −0.054 V, with a scatter of 0.036 V. So E_corr = 0.119 − (−1)(−0.054) = +0.065 eV.

E_defect − E_perfect = −2702.3875 − (−2682.3481) = −20.039 eV.

With the second sampling of k the same atoms gave this.

```
   1 F= -.27023160E+04 E0= -.27023160E+04  d E =-.550666E-39  mag=     1.0000
```

There the difference is −2702.3160 − (−2682.2623) = −20.054 eV. The error bar is √(0.014² + 0.036² + 0.001²), which is rounded to 0.04 eV.

Against the pure elements, with E_F = 0, E_f = −20.039 + (0.065) + (−26.193) − (−55.900) + (−1)(2.330) = 7.40 ± 0.04 eV. It becomes 7.40 + (−4.94) − (−1.22) = 3.67 eV when O-rich and 7.40 + (−3.69) − (0.03) = 3.68 eV when O-poor.

##### Charge −1, another start

VASP printed this energy after each step of the relaxation, in eV, and then these last iterations.

```
   1 F= -.27015072E+04 E0= -.27015072E+04  d E =-.610559E-11  mag=     1.0000
   1 F= -.27016780E+04 E0= -.27016780E+04  d E =-.270168E+04  mag=     1.0000
   2 F= -.27017835E+04 E0= -.27017835E+04  d E =-.270178E+04  mag=     1.0000
   3 F= -.27018296E+04 E0= -.27018296E+04  d E =-.270183E+04  mag=     1.0000
   4 F= -.27019283E+04 E0= -.27019248E+04  d E =-.270193E+04  mag=     1.0000
   5 F= -.27017419E+04 E0= -.27017395E+04  d E =-.270174E+04  mag=     1.0000
   6 F= -.27019939E+04 E0= -.27019922E+04  d E =-.270199E+04  mag=     0.9999
   7 F= -.27020527E+04 E0= -.27020527E+04  d E =-.270205E+04  mag=     1.0000
   8 F= -.27021321E+04 E0= -.27021321E+04  d E =-.270213E+04  mag=     1.0000
   9 F= -.27022042E+04 E0= -.27022042E+04  d E =-.270220E+04  mag=     1.0000
  10 F= -.27022664E+04 E0= -.27022664E+04  d E =-.270227E+04  mag=     1.0000
  11 F= -.27022950E+04 E0= -.27022950E+04  d E =-.270229E+04  mag=     1.0000
  12 F= -.27023069E+04 E0= -.27023069E+04  d E =-.270231E+04  mag=     1.0000
  13 F= -.27023133E+04 E0= -.27023133E+04  d E =-.270231E+04  mag=     1.0000
  14 F= -.27023158E+04 E0= -.27023158E+04  d E =-.270232E+04  mag=     1.0000
  15 F= -.27023176E+04 E0= -.27023176E+04  d E =-.270232E+04  mag=     1.0000
  16 F= -.27023186E+04 E0= -.27023186E+04  d E =-.270232E+04  mag=     1.0000
   1 F= -.27023194E+04 E0= -.27023194E+04  d E =-.125485E-48  mag=     1.0000

       N       E                     dE             d eps       ncg     rms          rms(c)
...
DAV:   3    -0.270231867491E+04    0.57431E-01   -0.15596E-01  2808   0.129E+00    0.503E-01
DAV:   4    -0.270232092318E+04   -0.22483E-02   -0.10801E-01  2888   0.837E-01    0.382E-01
DAV:   5    -0.270231982081E+04    0.11024E-02   -0.29527E-02  2872   0.414E-01    0.184E-01
DAV:   6    -0.270231977425E+04    0.46552E-04   -0.55945E-03  2088   0.160E-01    0.135E-01
DAV:   7    -0.270231941857E+04    0.35569E-03   -0.22900E-03  1872   0.138E-01    0.603E-02
DAV:   8    -0.270231939327E+04    0.25302E-04   -0.13728E-03  1672   0.979E-02
   1 F= -.27023194E+04 E0= -.27023194E+04  d E =-.125485E-48  mag=     1.0000

  free  energy   TOTEN  =     -2702.31939327 eV
  energy  without entropy=    -2702.31939327  energy(sigma->0) =    -2702.31939327
```

It has 1 electron more than the nominal charges would give. It started from the perfect crystal's positions, with the bonds round one or two ions bent to hold the extra charge, slightly shaken. In 18 steps F fell by 0.81 eV, E0 ended at −2702.3194 eV, and the largest force ended at 0.021 eV/Å. The cell's moment is 1.00 μB. The relaxation and the second sampling of k took 137 min of wall time on 16 CPU cores.

Its atoms are O 1 to 40, Ca 41 to 48, Br 49 to 64, Ba 65 to 71 and Pb 72 to 104. These are the relaxed atoms nearest to the defect, and any others that moved far or hold much spin, with the moments that VASP found in their spheres.

| Atom | From the defect (Å) | Offset x, y, z (Å) | Moved (Å) | Moment (μB) |
|---|---|---|---|---|
| Pb72 (the defect's) | 0.00 | 0.00 0.00 0.00 | 0.37 | 0.00 |
| O24 | 2.41 | 1.36 −1.41 1.40 | 0.07 | 0.00 |
| O30 | 2.45 | 1.39 1.46 1.39 | 0.11 | 0.00 |
| O1 | 2.45 | 1.16 −1.50 −1.56 | 0.09 | 0.01 |
| O8 | 2.51 | 1.18 1.57 −1.55 | 0.11 | 0.00 |
| O2 | 3.36 | −3.36 0.04 −0.07 | 0.21 | 0.00 |
| Pb73 | 3.51 | 2.85 −2.04 −0.15 | 0.05 | 0.00 |
| Pb80 | 3.56 | 2.89 2.07 −0.15 | 0.09 | 0.00 |
| O12 | 3.60 | 3.55 0.02 −0.59 | 0.10 | 0.00 |
| Ca41 | 3.70 | 2.28 0.03 −2.91 | 0.05 | 0.00 |
| Br57 | 3.74 | −2.00 −1.88 2.53 | 0.02 | 0.00 |
| Br60 | 3.78 | −1.98 1.97 2.55 | 0.04 | 0.00 |
| Ca45 | 3.83 | 2.26 0.03 3.09 | 0.02 | 0.00 |
| Pb94 | 4.16 | 0.69 3.05 2.75 | 0.08 | 0.00 |
| Pb92 | 7.43 | −1.32 −4.33 5.89 | 0.31 | 0.19 |

VASP's levels round the last filled one were these, in eV.

```
 spin component 1
 k-point     1 :       0.2300   -0.2300   -0.2500
  band No.  band energies     occupation
    478       2.5200      1.00000
    479       2.5551      1.00000
    480       2.5878      1.00000
    481       2.6019      1.00000
    482       2.6466      1.00000
    483       5.1687      1.00000
    484       5.5993      0.00000
    485       5.6670      0.00000
    486       5.6874      0.00000
    487       5.7262      0.00000
    488       5.7471      0.00000
    489       5.7628      0.00000
 spin component 2
 k-point     1 :       0.2300   -0.2300   -0.2500
  band No.  band energies     occupation
    477       2.4782      1.00000
    478       2.5259      1.00000
    479       2.5644      1.00000
    480       2.5958      1.00000
    481       2.6089      1.00000
    482       2.6644      1.00000
    483       5.6192      0.00000
    484       5.6485      0.00000
    485       5.6850      0.00000
    486       5.7193      0.00000
    487       5.7482      0.00000
    488       5.7815      0.00000
```

The mean potential at the atoms differs from the perfect cell's so that −0.023 eV is added to each, and the perfect cell's highest filled level, 2.606 eV, is taken away. The shares are from VASP's projections on the atoms.

| Spin | Band | Level (eV) | Filling | Atoms spanned | Largest shares |
|---|---|---|---|---|---|
| up | 483 | 2.54 | 1.00 | 6.2 | Pb92 38%, Pb97 8%, Br58 5% |
| up | 484 | 2.97 | 0.00 | 44.7 | Pb91 6%, Pb75 6%, Pb78 5% |
| down | 482 | 0.03 | 1.00 | 29.1 | O22 8%, Pb97 6%, Pb104 5% |
| down | 483 | 2.99 | 0.00 | 47.1 | Pb94 6%, Pb91 5%, Pb78 5% |

VASP's potentials at the atoms were these, in eV.

```
       1 -74.6325       2 -73.9666       3 -74.3789       4 -74.5105       5 -74.2231
       6 -74.1518       7 -74.4848       8 -74.7313       9 -74.4860      10 -74.5595
      11 -74.4267      12 -74.2477      13 -74.4354      14 -74.3824      15 -74.4096
      16 -74.1047      17 -74.5029      18 -74.4567      19 -74.4814      20 -74.4275
      21 -74.5194      22 -74.0928      23 -74.1997      24 -74.6878      25 -74.4051
      26 -74.0966      27 -74.4862      28 -74.5702      29 -74.4841      30 -74.7973
      31 -74.3543      32 -74.1558      33 -74.4293      34 -74.4487      35 -74.4271
      36 -74.1044      37 -74.4700      38 -74.4689      39 -74.4932      40 -74.4756
      41 -48.2805      42 -48.1847      43 -48.1813      44 -48.2105      45 -48.2631
      46 -48.1358      47 -48.1209      48 -48.1294      49 -66.7900      50 -66.8094
      51 -66.8538      52 -66.8553      53 -66.8243      54 -66.7895      55 -66.8647
      56 -66.9122      57 -66.7432      58 -66.2579      59 -66.8375      60 -66.7838
      61 -66.8685      62 -66.7379      63 -66.8372      64 -66.9161      65 -40.1664
      66 -40.2035      67 -40.2314      68 -40.3272      69 -40.1777      70 -40.2374
      71 -40.2502      72 -99.3828      73 -99.0531      74 -98.8119      75 -99.5290
      76 -99.4247      77 -99.4905      78 -99.6003      79 -98.9196      80 -99.0993
      81 -98.8138      82 -98.8893      83 -99.4296      84 -99.4372      85 -99.4931
      86 -99.4895      87 -98.9331      88 -98.8382      89 -98.9429      90 -98.8240
      91 -99.5281      92 -98.7297      93 -99.4806      94 -99.6078      95 -98.9237
      96 -98.9880      97 -98.7963      98 -98.8572      99 -99.4024     100 -99.4325
     101 -99.4859     102 -99.4733     103 -98.8912     104 -98.8869
```

The point-charge model gives +0.119 eV for the images. Beyond 5.96 Å the 66 far atoms' potentials differ from the model's by −0.099 V, with a scatter of 0.124 V. So E_corr = 0.119 − (−1)(−0.099) = +0.020 eV.

E_defect − E_perfect = −2702.3194 − (−2682.3481) = −19.971 eV.

With the second sampling of k the same atoms gave this.

```
   1 F= -.27022529E+04 E0= -.27022529E+04  d E =-.492736E-16  mag=     1.0000
```

There the difference is −2702.2529 − (−2682.2623) = −19.991 eV. The error bar is √(0.019² + 0.124² + 0.001²), which is rounded to 0.13 eV.

Against the pure elements, with E_F = 0, E_f = −19.971 + (0.020) + (−26.193) − (−55.900) + (−1)(2.330) = 7.43 ± 0.13 eV. It becomes 7.43 + (−4.94) − (−1.22) = 3.70 eV when O-rich and 7.43 + (−3.69) − (0.03) = 3.70 eV when O-poor. The first start shown for this charge has a formation energy lower by 0.023 eV, and that one counts.

##### Charge −2

VASP printed this energy after each step of the relaxation, in eV, and then these last iterations.

```
   1 F= -.26961342E+04 E0= -.26961259E+04  d E =-.165386E-01
   1 F= -.26964511E+04 E0= -.26964498E+04  d E =-.269645E+04
   2 F= -.26966042E+04 E0= -.26966042E+04  d E =-.269660E+04
   3 F= -.26966458E+04 E0= -.26966458E+04  d E =-.269665E+04
   4 F= -.26966826E+04 E0= -.26966826E+04  d E =-.269668E+04
   5 F= -.26967265E+04 E0= -.26967265E+04  d E =-.269673E+04
   6 F= -.26967335E+04 E0= -.26967335E+04  d E =-.269673E+04
   7 F= -.26967587E+04 E0= -.26967587E+04  d E =-.269676E+04
   8 F= -.26967632E+04 E0= -.26967632E+04  d E =-.269676E+04
   9 F= -.26967702E+04 E0= -.26967702E+04  d E =-.269677E+04
  10 F= -.26968090E+04 E0= -.26968090E+04  d E =-.269681E+04
  11 F= -.26967667E+04 E0= -.26967667E+04  d E =-.269677E+04
  12 F= -.26968721E+04 E0= -.26968721E+04  d E =-.269687E+04
  13 F= -.26967403E+04 E0= -.26967403E+04  d E =-.269674E+04
  14 F= -.26969499E+04 E0= -.26969499E+04  d E =-.269695E+04
  15 F= -.26969491E+04 E0= -.26969491E+04  d E =-.269695E+04
  16 F= -.26970068E+04 E0= -.26970068E+04  d E =-.269701E+04
  17 F= -.26970150E+04 E0= -.26970150E+04  d E =-.269701E+04
  18 F= -.26970297E+04 E0= -.26970297E+04  d E =-.269703E+04
  19 F= -.26970473E+04 E0= -.26970473E+04  d E =-.269705E+04
  20 F= -.26970637E+04 E0= -.26970637E+04  d E =-.269706E+04
  21 F= -.26970749E+04 E0= -.26970749E+04  d E =-.269707E+04
  22 F= -.26970986E+04 E0= -.26970986E+04  d E =-.269710E+04
  23 F= -.26971083E+04 E0= -.26971083E+04  d E =-.269711E+04
  24 F= -.26971164E+04 E0= -.26971164E+04  d E =-.269712E+04
  25 F= -.26971151E+04 E0= -.26971151E+04  d E =-.269712E+04
  26 F= -.26971214E+04 E0= -.26971214E+04  d E =-.269712E+04
  27 F= -.26971116E+04 E0= -.26971116E+04  d E =-.269711E+04
  28 F= -.26971239E+04 E0= -.26971239E+04  d E =-.269712E+04
  29 F= -.26970913E+04 E0= -.26970913E+04  d E =-.269709E+04
  30 F= -.26971249E+04 E0= -.26971249E+04  d E =-.269712E+04
   1 F= -.26971252E+04 E0= -.26971252E+04  d E =-.114857E-19

       N       E                     dE             d eps       ncg     rms          rms(c)
...
DAV:   4    -0.269712578756E+04   -0.34138E-02   -0.98710E-02  1448   0.767E-01    0.332E-01
DAV:   5    -0.269712538618E+04    0.40138E-03   -0.13340E-02  1440   0.274E-01    0.246E-01
DAV:   6    -0.269712525236E+04    0.13382E-03   -0.75785E-03   944   0.145E-01    0.111E-01
DAV:   7    -0.269712541024E+04   -0.15788E-03   -0.22435E-03  1072   0.119E-01    0.117E-01
DAV:   8    -0.269712514056E+04    0.26968E-03   -0.16842E-03   912   0.126E-01    0.637E-02
DAV:   9    -0.269712523871E+04   -0.98151E-04   -0.20023E-03   848   0.832E-02
   1 F= -.26971252E+04 E0= -.26971252E+04  d E =-.114857E-19

  free  energy   TOTEN  =     -2697.12523871 eV
  energy  without entropy=    -2697.12523871  energy(sigma->0) =    -2697.12523871
```

It has 2 electrons more than the nominal charges would give. It started from the perfect crystal's positions, slightly shaken. In 32 steps F fell by 0.99 eV, E0 ended at −2697.1252 eV, and the largest force ended at 0.035 eV/Å. Its electrons are even in number, and this run had no unpaired spins. The relaxation and the second sampling of k took 108 min of wall time on 16 CPU cores.

Its atoms are O 1 to 40, Ca 41 to 48, Br 49 to 64, Ba 65 to 71 and Pb 72 to 104. These are the relaxed atoms nearest to the defect, and any others that moved far.

| Atom | From the defect (Å) | Offset x, y, z (Å) | Moved (Å) |
|---|---|---|---|
| Pb72 (the defect's) | 0.00 | 0.00 0.00 0.00 | 0.43 |
| O1 | 2.30 | 1.18 −1.37 −1.42 | 0.44 |
| O24 | 2.41 | 1.32 −1.39 1.46 | 0.22 |
| O30 | 2.46 | 1.49 1.41 1.35 | 0.19 |
| O8 | 2.59 | 1.19 1.65 −1.61 | 0.21 |
| O2 | 3.33 | −3.32 −0.03 −0.21 | 0.20 |
| Pb73 | 3.52 | 2.96 −1.89 −0.10 | 0.33 |
| Pb80 | 3.62 | 2.92 2.13 −0.22 | 0.18 |
| Br57 | 3.63 | −1.99 −1.88 2.38 | 0.06 |
| Ca41 | 3.71 | 2.32 0.02 −2.90 | 0.20 |
| Br60 | 3.71 | −2.02 2.05 2.35 | 0.08 |
| O12 | 3.74 | 3.65 0.13 −0.80 | 0.21 |
| Ca45 | 3.85 | 2.25 −0.04 3.13 | 0.26 |
| Pb94 | 4.08 | 0.71 2.98 2.69 | 0.15 |
| Pb75 | 4.45 | 1.34 −3.20 −2.78 | 0.88 |
| O4 | 4.92 | 1.53 −1.61 −4.39 | 0.39 |
| Br61 | 5.75 | 4.63 −1.95 2.79 | 0.30 |
| Ba68 | 5.90 | −0.32 −0.15 −5.89 | 0.36 |
| Br50 | 6.20 | 1.42 −6.02 −0.41 | 0.55 |
| Br53 | 6.31 | 4.92 −1.45 −3.67 | 0.57 |
| Pb84 | 6.76 | 5.09 −4.31 −1.09 | 0.59 |

VASP's levels round the last filled one were these, in eV.

```
 k-point     1 :       0.2300   -0.2300   -0.2500
  band No.  band energies     occupation
    478       2.5348      2.00000
    479       2.5433      2.00000
    480       2.5886      2.00000
    481       2.6196      2.00000
    482       2.6602      2.00000
    483       4.7663      2.00000
    484       5.5854      0.00000
    485       5.6080      0.00000
    486       5.6349      0.00000
    487       5.6730      0.00000
    488       5.7304      0.00000
    489       5.7780      0.00000
```

The mean potential at the atoms differs from the perfect cell's so that −0.023 eV is added to each, and the perfect cell's highest filled level, 2.606 eV, is taken away. The shares are from VASP's projections on the atoms.

| Band | Level (eV) | Filling | Atoms spanned | Largest shares |
|---|---|---|---|---|
| 483 | 2.14 | 1.00 | 9.2 | Pb75 25%, Pb84 17%, Pb73 10% |
| 484 | 2.96 | 0.00 | 38.7 | Pb94 9%, Pb101 6%, Pb91 5% |

VASP's potentials at the atoms were these, in eV.

```
       1 -74.4393       2 -73.9822       3 -74.4494       4 -74.1952       5 -74.4825
       6 -74.1350       7 -74.5155       8 -74.6297       9 -74.5571      10 -74.5739
      11 -74.4126      12 -74.1727      13 -74.2565      14 -74.4058      15 -74.2860
      16 -74.1566      17 -74.5087      18 -74.4635      19 -74.5404      20 -74.4618
      21 -74.4640      22 -74.1540      23 -74.3800      24 -74.5931      25 -74.3629
      26 -74.1588      27 -74.5443      28 -74.5650      29 -74.5486      30 -74.7615
      31 -74.3591      32 -74.1309      33 -74.4680      34 -74.3766      35 -74.3925
      36 -74.1751      37 -74.5306      38 -74.4910      39 -74.5144      40 -74.4981
      41 -48.0987      42 -48.1957      43 -48.1783      44 -48.1307      45 -48.2053
      46 -48.2465      47 -48.1356      48 -48.1986      49 -66.1814      50 -66.7481
      51 -66.8792      52 -66.9116      53 -66.7315      54 -66.3138      55 -66.9275
      56 -66.8714      57 -66.7824      58 -66.8326      59 -66.9132      60 -66.8333
      61 -66.8558      62 -66.8740      63 -66.9368      64 -66.9102      65 -40.2149
      66 -40.0842      67 -40.2237      68 -40.3150      69 -40.3232      70 -40.2887
      71 -40.3250      72 -99.1904      73 -98.8751      74 -98.9294      75 -98.7832
      76 -99.4074      77 -99.5338      78 -99.5933      79 -98.9905      80 -99.0393
      81 -98.8343      82 -98.8274      83 -99.4225      84 -98.9415      85 -99.5370
      86 -99.4977      87 -98.9542      88 -98.8736      89 -98.9116      90 -98.9000
      91 -99.5224      92 -99.4409      93 -99.5753      94 -99.6418      95 -98.9867
      96 -99.0293      97 -98.8778      98 -98.9053      99 -99.4106     100 -99.4736
     101 -99.5667     102 -99.5239     103 -98.9993     104 -98.9472
```

The point-charge model gives +0.474 eV for the images. Beyond 5.96 Å the 67 far atoms' potentials differ from the model's by −0.105 V, with a scatter of 0.119 V. So E_corr = 0.474 − (−2)(−0.105) = +0.265 eV.

E_defect − E_perfect = −2697.1252 − (−2682.3481) = −14.777 eV.

With the second sampling of k the same atoms gave this.

```
   1 F= -.26970476E+04 E0= -.26970476E+04  d E =-.280982E-41
```

There the difference is −2697.0476 − (−2682.2623) = −14.785 eV. The error bar is √(0.008² + 0.239² + 0.001²), which is rounded to 0.24 eV.

Against the pure elements, with E_F = 0, E_f = −14.777 + (0.265) + (−26.193) − (−55.900) + (−2)(2.330) = 10.53 ± 0.24 eV. It becomes 10.53 + (−4.94) − (−1.22) = 6.81 eV when O-rich and 10.53 + (−3.69) − (0.03) = 6.81 eV when O-poor.

##### Charge −2, another start, from the atoms of charge −1

VASP printed this energy after each step of the relaxation, in eV, and then these last iterations.

```
   1 F= -.26966552E+04 E0= -.26966543E+04  d E =-.188913E-02
   1 F= -.26967178E+04 E0= -.26967178E+04  d E =-.269672E+04
   2 F= -.26967829E+04 E0= -.26967829E+04  d E =-.269678E+04
   3 F= -.26968156E+04 E0= -.26968156E+04  d E =-.269682E+04
   4 F= -.26968756E+04 E0= -.26968756E+04  d E =-.269688E+04
   5 F= -.26969177E+04 E0= -.26969177E+04  d E =-.269692E+04
   6 F= -.26969417E+04 E0= -.26969417E+04  d E =-.269694E+04
   7 F= -.26969647E+04 E0= -.26969647E+04  d E =-.269696E+04
   8 F= -.26969821E+04 E0= -.26969821E+04  d E =-.269698E+04
   9 F= -.26969930E+04 E0= -.26969930E+04  d E =-.269699E+04
  10 F= -.26969999E+04 E0= -.26969999E+04  d E =-.269700E+04
  11 F= -.26970025E+04 E0= -.26970025E+04  d E =-.269700E+04
  12 F= -.26970051E+04 E0= -.26970051E+04  d E =-.269701E+04
   1 F= -.26970049E+04 E0= -.26970049E+04  d E =-.171383E-35

       N       E                     dE             d eps       ncg     rms          rms(c)
...
DAV:   5    -0.269700479926E+04    0.24955E-02   -0.10104E-01  1456   0.795E-01    0.510E-01
DAV:   6    -0.269700536746E+04   -0.56820E-03   -0.27980E-02  1240   0.313E-01    0.256E-01
DAV:   7    -0.269700564639E+04   -0.27893E-03   -0.86311E-03  1424   0.231E-01    0.207E-01
DAV:   8    -0.269700503355E+04    0.61284E-03   -0.59171E-03  1152   0.194E-01    0.143E-01
DAV:   9    -0.269700501945E+04    0.14098E-04   -0.50541E-03   904   0.129E-01    0.139E-01
DAV:  10    -0.269700488070E+04    0.13875E-03   -0.20420E-03  1008   0.817E-02
   1 F= -.26970049E+04 E0= -.26970049E+04  d E =-.171383E-35

  free  energy   TOTEN  =     -2697.00488070 eV
  energy  without entropy=    -2697.00488070  energy(sigma->0) =    -2697.00488070
```

It has 2 electrons more than the nominal charges would give. It started from an earlier relaxed structure of charge −1, whose atoms had ended in other places. In 14 steps F fell by 0.35 eV, E0 ended at −2697.0049 eV, and the largest force ended at 0.043 eV/Å. Its electrons are even in number, and this run had no unpaired spins. The relaxation and the second sampling of k took 66 min of wall time on 16 CPU cores.

Its atoms are O 1 to 40, Ca 41 to 48, Br 49 to 64, Ba 65 to 71 and Pb 72 to 104. These are the relaxed atoms nearest to the defect, and any others that moved far.

| Atom | From the defect (Å) | Offset x, y, z (Å) | Moved (Å) |
|---|---|---|---|
| Pb72 (the defect's) | 0.00 | 0.00 0.00 0.00 | 0.44 |
| O24 | 2.42 | 1.37 −1.39 1.42 | 0.07 |
| O1 | 2.45 | 1.19 −1.49 −1.53 | 0.13 |
| O30 | 2.46 | 1.38 1.49 1.40 | 0.17 |
| O8 | 2.50 | 1.17 1.59 −1.54 | 0.20 |
| O2 | 3.44 | −3.44 0.08 −0.18 | 0.25 |
| Pb73 | 3.51 | 2.88 −2.01 −0.12 | 0.15 |
| Br57 | 3.52 | −1.98 −1.71 2.35 | 0.21 |
| Pb80 | 3.57 | 2.89 2.10 −0.14 | 0.17 |
| O12 | 3.61 | 3.56 0.06 −0.58 | 0.17 |
| Ca41 | 3.70 | 2.30 0.04 −2.90 | 0.15 |
| Br60 | 3.80 | −2.04 2.09 2.43 | 0.10 |
| Ca45 | 3.83 | 2.23 0.08 3.11 | 0.07 |
| Br49 | 3.95 | −1.80 −1.41 −3.22 | 0.50 |
| O11 | 5.87 | −5.12 −1.52 −2.43 | 0.34 |
| Ba66 | 6.42 | 6.34 −0.04 −0.97 | 0.33 |
| Pb92 | 7.28 | −1.69 −4.17 −5.73 | 0.73 |
| Pb83 | 7.39 | −5.39 −3.14 −3.97 | 0.75 |
| Br62 | 9.62 | −5.28 −5.93 5.43 | 0.56 |

VASP's levels round the last filled one were these, in eV.

```
 k-point     1 :       0.2300   -0.2300   -0.2500
  band No.  band energies     occupation
    478       2.5100      2.00000
    479       2.5389      2.00000
    480       2.5835      2.00000
    481       2.6613      2.00000
    482       2.7337      2.00000
    483       4.8552      2.00000
    484       5.5507      0.00000
    485       5.5887      0.00000
    486       5.6475      0.00000
    487       5.6704      0.00000
    488       5.7424      0.00000
    489       5.7669      0.00000
```

The mean potential at the atoms differs from the perfect cell's so that −0.027 eV is added to each, and the perfect cell's highest filled level, 2.606 eV, is taken away. The shares are from VASP's projections on the atoms.

| Band | Level (eV) | Filling | Atoms spanned | Largest shares |
|---|---|---|---|---|
| 482 | 0.10 | 1.00 | 29 | Pb97 7%, O22 7%, O34 6% |
| 483 | 2.22 | 1.00 | 9.7 | Pb92 22%, Pb83 20%, Pb74 7% |
| 484 | 2.92 | 0.00 | 38.5 | Pb78 8%, Pb93 7%, Pb86 6% |

VASP's potentials at the atoms were these, in eV.

```
       1 -74.6660       2 -73.9291       3 -74.3183       4 -74.5224       5 -74.1460
       6 -74.1720       7 -74.5085       8 -74.7601       9 -74.5122      10 -74.5902
      11 -74.1407      12 -74.2846      13 -74.4703      14 -74.3509      15 -74.3272
      16 -74.1230      17 -74.5540      18 -74.4845      19 -74.5148      20 -74.4230
      21 -74.5509      22 -74.0978      23 -74.1752      24 -74.6831      25 -74.4406
      26 -74.1493      27 -74.5465      28 -74.6191      29 -74.5165      30 -74.8162
      31 -74.3106      32 -74.1990      33 -74.3658      34 -74.1432      35 -74.4492
      36 -74.1218      37 -74.5214      38 -74.4737      39 -74.5195      40 -74.4696
      41 -48.2831      42 -48.1659      43 -48.0650      44 -48.2221      45 -48.2862
      46 -48.0813      47 -48.0730      48 -48.1838      49 -66.7369      50 -66.8505
      51 -66.9325      52 -66.8815      53 -66.3379      54 -66.8040      55 -66.8972
      56 -66.9701      57 -66.7258      58 -66.2555      59 -66.9415      60 -66.8220
      61 -66.8975      62 -66.7449      63 -66.8746      64 -66.9763      65 -40.1344
      66 -40.1898      67 -40.2000      68 -40.2576      69 -40.2761      70 -40.1465
      71 -40.2859      72 -99.4095      73 -99.0759      74 -98.7317      75 -99.5456
      76 -99.4265      77 -99.5589      78 -99.6497      79 -98.9414      80 -99.1408
      81 -98.7566      82 -98.9244      83 -98.7539      84 -99.4157      85 -99.5625
      86 -99.5176      87 -98.9985      88 -98.8840      89 -98.9916      90 -98.8645
      91 -99.5660      92 -98.7156      93 -99.5492      94 -99.6733      95 -98.9867
      96 -99.0616      97 -98.7297      98 -98.8724      99 -99.3880     100 -99.4272
     101 -99.5390     102 -99.5226     103 -98.9691     104 -98.9187
```

The point-charge model gives +0.474 eV for the images. Beyond 5.96 Å the 67 far atoms' potentials differ from the model's by −0.147 V, with a scatter of 0.178 V. So E_corr = 0.474 − (−2)(−0.147) = +0.181 eV.

E_defect − E_perfect = −2697.0049 − (−2682.3481) = −14.657 eV.

With the second sampling of k the same atoms gave this.

```
   1 F= -.26969287E+04 E0= -.26969287E+04  d E =-.503453E-15
```

There the difference is −2696.9287 − (−2682.2623) = −14.666 eV. The error bar is √(0.010² + 0.356² + 0.003²), which is rounded to 0.36 eV.

Against the pure elements, with E_F = 0, E_f = −14.657 + (0.181) + (−26.193) − (−55.900) + (−2)(2.330) = 10.57 ± 0.36 eV. It becomes 10.57 + (−4.94) − (−1.22) = 6.84 eV when O-rich and 10.57 + (−3.69) − (0.03) = 6.84 eV when O-poor. The first start shown for this charge has a formation energy lower by 0.037 eV, and that one counts.

##### Its transition levels

Its lowest states cross where E_F = (10.53 − (4.25))/2 = 3.14 eV, from 0 to −2.

#### The Pb-on-Ca antisite, on site Ca1

##### Charge +2, started with one Pb oxidised by two

VASP printed this energy after each step of the relaxation, in eV, and then these last iterations.

```
   1 F= -.27306082E+04 E0= -.27306082E+04  d E =-.272641E-20
   1 F= -.27323609E+04 E0= -.27323609E+04  d E =-.273236E+04
   2 F= -.27330132E+04 E0= -.27330132E+04  d E =-.273301E+04
   3 F= -.27331187E+04 E0= -.27331187E+04  d E =-.273312E+04
   4 F= -.27332438E+04 E0= -.27332438E+04  d E =-.273324E+04
   5 F= -.27332663E+04 E0= -.27332663E+04  d E =-.273327E+04
   6 F= -.27332909E+04 E0= -.27332909E+04  d E =-.273329E+04
   7 F= -.27333030E+04 E0= -.27333030E+04  d E =-.273330E+04
   8 F= -.27333109E+04 E0= -.27333109E+04  d E =-.273331E+04
   9 F= -.27333161E+04 E0= -.27333161E+04  d E =-.273332E+04
  10 F= -.27333185E+04 E0= -.27333185E+04  d E =-.273332E+04
  11 F= -.27333200E+04 E0= -.27333200E+04  d E =-.273332E+04
   1 F= -.27333208E+04 E0= -.27333208E+04  d E =-.881225E-17

       N       E                     dE             d eps       ncg     rms          rms(c)
...
DAV:   5    -0.273332145827E+04    0.79945E-03   -0.23464E-02  1336   0.334E-01    0.362E-01
DAV:   6    -0.273332115677E+04    0.30150E-03   -0.80141E-03  1024   0.152E-01    0.171E-01
DAV:   7    -0.273332120696E+04   -0.50193E-04   -0.67435E-03  1392   0.164E-01    0.140E-01
DAV:   8    -0.273332094665E+04    0.26031E-03   -0.34251E-03  1128   0.140E-01    0.104E-01
DAV:   9    -0.273332094312E+04    0.35292E-05   -0.26098E-03   864   0.948E-02    0.966E-02
DAV:  10    -0.273332084686E+04    0.96259E-04   -0.11461E-03   832   0.648E-02
   1 F= -.27333208E+04 E0= -.27333208E+04  d E =-.881225E-17

  free  energy   TOTEN  =     -2733.32084686 eV
  energy  without entropy=    -2733.32084686  energy(sigma->0) =    -2733.32084686
```

It has 2 holes more than the nominal charges would give. It started from the atoms of charge 0, with that cation's neighbours drawn in. In 13 steps F fell by 2.71 eV, E0 ended at −2733.3209 eV, and the largest force ended at 0.031 eV/Å. Its electrons are even in number, and this run had no unpaired spins. The relaxation and the second sampling of k took 41 min of wall time on 16 CPU cores.

Its atoms are O 1 to 40, Ca 41 to 47, Br 48 to 63, Ba 64 to 71 and Pb 72 to 104. These are the relaxed atoms nearest to the defect, and any others that moved far.

| Atom | From the defect (Å) | Offset x, y, z (Å) | Moved (Å) |
|---|---|---|---|
| Pb72 (the defect's) | 0.00 | 0.00 0.00 0.00 | 0.16 |
| O10 | 2.20 | −0.65 1.39 −1.59 | 0.23 |
| O4 | 2.22 | −0.67 −1.39 −1.59 | 0.19 |
| O12 | 2.22 | 1.16 0.01 1.89 | 0.30 |
| O1 | 2.22 | −1.04 −1.59 1.15 | 0.03 |
| O8 | 2.23 | −1.05 1.59 1.15 | 0.06 |
| Br52 | 3.11 | 2.48 −1.81 −0.51 | 0.11 |
| Br55 | 3.18 | 2.45 1.98 −0.44 | 0.08 |
| Pb78 | 3.45 | −1.44 3.11 −0.40 | 0.03 |
| Pb75 | 3.46 | −1.48 −3.10 −0.40 | 0.08 |
| Pb73 | 3.48 | 0.63 −2.13 2.68 | 0.12 |
| Pb80 | 3.49 | 0.62 2.14 2.68 | 0.10 |
| Ba64 | 3.89 | −2.60 0.01 2.88 | 0.16 |
| Pb89 | 3.98 | 0.72 −2.03 −3.34 | 0.06 |

VASP's levels round the last filled one were these, in eV.

```
 k-point     1 :       0.2300   -0.2300   -0.2500
  band No.  band energies     occupation
    476       2.5296      2.00000
    477       2.6217      2.00000
    478       2.6357      2.00000
    479       2.6740      2.00000
    480       2.7130      2.00000
    481       2.7425      2.00000
    482       3.6324      0.00000
    483       5.5345      0.00000
    484       5.6108      0.00000
    485       5.7397      0.00000
    486       5.7626      0.00000
    487       5.7914      0.00000
```

The mean potential at the atoms differs from the perfect cell's so that −0.032 eV is added to each, and the perfect cell's highest filled level, 2.606 eV, is taken away. The shares are from VASP's projections on the atoms.

| Band | Level (eV) | Filling | Atoms spanned | Largest shares |
|---|---|---|---|---|
| 481 | 0.10 | 1.00 | 46.9 | O26 4%, O6 4%, O36 4% |
| 482 | 0.99 | 0.00 | 5.8 | Pb72 34%, O12 13%, O10 11% |
| 483 | 2.90 | 0.00 | 19.9 | Pb75 14%, Pb78 13%, Pb92 4% |

VASP's potentials at the atoms were these, in eV.

```
       1 -75.4478       2 -74.0548       3 -74.3457       4 -75.4832       5 -74.3449
       6 -73.9741       7 -74.3367       8 -75.4326       9 -74.3336      10 -75.5206
      11 -74.4141      12 -75.3140      13 -74.2865      14 -74.3585      15 -74.2880
      16 -73.9964      17 -74.2813      18 -74.4041      19 -74.2679      20 -74.3612
      21 -74.5939      22 -74.0211      23 -74.3498      24 -74.6637      25 -74.3584
      26 -73.9897      27 -74.3407      28 -74.5954      29 -74.3508      30 -74.6420
      31 -74.3524      32 -74.3339      33 -74.3009      34 -74.3773      35 -74.2917
      36 -73.9790      37 -74.2881      38 -74.3472      39 -74.2830      40 -74.3583
      41 -48.0343      42 -48.0901      43 -48.0002      44 -48.3146      45 -48.0325
      46 -48.0520      47 -47.9916      48 -66.8774      49 -66.8049      50 -66.7936
      51 -66.8736      52 -66.9193      53 -66.6631      54 -66.6485      55 -66.8522
      56 -66.7877      57 -66.6715      58 -66.6670      59 -66.7747      60 -66.8066
      61 -66.6529      62 -66.6403      63 -66.8027      64 -40.4141      65 -40.0655
      66 -40.3129      67 -39.9789      68 -40.4895      69 -40.0351      70 -40.0726
      71 -39.9888      72-100.2041      73 -99.4312      74 -98.7325      75 -99.9458
      76 -99.3159      77 -99.3110      78 -99.9527      79 -98.7269      80 -99.4109
      81 -98.7907      82 -98.7079      83 -99.3671      84 -99.2632      85 -99.2447
      86 -99.3405      87 -98.6914      88 -98.7881      89 -99.1543      90 -98.7185
      91 -99.5082      92 -99.3005      93 -99.2899      94 -99.5053      95 -98.7169
      96 -99.1597      97 -98.7633      98 -98.7054      99 -99.3172     100 -99.2586
     101 -99.2505     102 -99.3129     103 -98.6895     104 -98.7565
```

The point-charge model gives +0.474 eV for the images. Beyond 5.96 Å the 74 far atoms' potentials differ from the model's by −0.075 V, with a scatter of 0.045 V. So E_corr = 0.474 − (+2)(−0.075) = +0.624 eV.

E_defect − E_perfect = −2733.3209 − (−2682.3481) = −50.973 eV.

With the second sampling of k the same atoms gave this.

```
   1 F= -.27332284E+04 E0= -.27332284E+04  d E =-.319093E-18
```

There the difference is −2733.2284 − (−2682.2623) = −50.966 eV. The error bar is √(0.007² + 0.089² + 0.001²), which is rounded to 0.09 eV.

Against the pure elements, with E_F = 0, E_f = −50.973 + (0.624) + (−6.749) − (−55.900) + (+2)(2.330) = 3.46 ± 0.09 eV. It becomes 3.46 + (−5.22) − (−1.22) = −0.55 eV when O-rich and 3.46 + (−3.98) − (0.03) = −0.55 eV when O-poor.

##### Charge 0

VASP printed this energy after each step of the relaxation, in eV, and then these last iterations.

```
   1 F= -.27272058E+04 E0= -.27272058E+04  d E =-.223773E-36
   1 F= -.27272265E+04 E0= -.27272265E+04  d E =-.272723E+04
   2 F= -.27272447E+04 E0= -.27272447E+04  d E =-.272724E+04
   3 F= -.27272465E+04 E0= -.27272465E+04  d E =-.272725E+04
   4 F= -.27272499E+04 E0= -.27272499E+04  d E =-.272725E+04
   1 F= -.27272510E+04 E0= -.27272510E+04  d E =-.685830E-22

       N       E                     dE             d eps       ncg     rms          rms(c)
...
DAV:   6    -0.272725185670E+04   -0.36069E-04   -0.35234E-02  1128   0.314E-01    0.228E-01
DAV:   7    -0.272725301366E+04   -0.11570E-02   -0.10414E-02  1448   0.220E-01    0.291E-01
DAV:   8    -0.272725124875E+04    0.17649E-02   -0.79656E-03  1160   0.234E-01    0.154E-01
DAV:   9    -0.272725150533E+04   -0.25658E-03   -0.97090E-03   944   0.179E-01    0.176E-01
DAV:  10    -0.272725119840E+04    0.30693E-03   -0.24385E-03  1008   0.103E-01    0.118E-01
DAV:  11    -0.272725104458E+04    0.15383E-03   -0.76992E-04   712   0.545E-02
   1 F= -.27272510E+04 E0= -.27272510E+04  d E =-.685830E-22

  free  energy   TOTEN  =     -2727.25104458 eV
  energy  without entropy=    -2727.25104458  energy(sigma->0) =    -2727.25104458
```

At this charge every ion could keep its nominal one. It started from PET-MAD's structure, slightly shaken. In 6 steps F fell by 0.05 eV, E0 ended at −2727.2510 eV, and the largest force ended at 0.028 eV/Å. Its electrons are even in number, and this run had no unpaired spins. The relaxation and the second sampling of k took 30 min of wall time on 16 CPU cores.

Its atoms are O 1 to 40, Ca 41 to 47, Br 48 to 63, Ba 64 to 71 and Pb 72 to 104. These are the relaxed atoms nearest to the defect, and any others that moved far.

| Atom | From the defect (Å) | Offset x, y, z (Å) | Moved (Å) |
|---|---|---|---|
| Pb72 (the defect's) | 0.00 | 0.00 0.00 0.00 | 0.17 |
| O8 | 2.42 | −1.18 1.59 1.38 | 0.06 |
| O1 | 2.42 | −1.19 −1.59 1.38 | 0.06 |
| O10 | 2.47 | −1.09 1.57 −1.57 | 0.20 |
| O4 | 2.47 | −1.09 −1.57 −1.56 | 0.20 |
| O12 | 2.86 | 1.22 0.00 2.59 | 0.19 |
| Br52 | 3.23 | 2.43 −2.12 −0.22 | 0.20 |
| Br55 | 3.23 | 2.43 2.12 −0.22 | 0.20 |
| Pb78 | 3.51 | −1.66 3.09 −0.12 | 0.07 |
| Pb75 | 3.51 | −1.66 −3.09 −0.12 | 0.07 |
| Pb73 | 3.56 | 0.50 −2.06 2.87 | 0.02 |
| Pb80 | 3.57 | 0.50 2.06 2.87 | 0.02 |
| O32 | 3.69 | 1.12 0.00 −3.52 | 0.06 |
| Pb89 | 3.77 | 0.45 −2.07 −3.12 | 0.06 |

VASP's levels round the last filled one were these, in eV.

```
 k-point     1 :       0.2300   -0.2300   -0.2500
  band No.  band energies     occupation
    477       2.5576      2.00000
    478       2.5778      2.00000
    479       2.6162      2.00000
    480       2.6483      2.00000
    481       2.6631      2.00000
    482       2.7355      2.00000
    483       5.6642      0.00000
    484       5.7418      0.00000
    485       5.7550      0.00000
    486       5.7910      0.00000
    487       5.8250      0.00000
    488       5.8495      0.00000
```

The mean potential at the atoms differs from the perfect cell's so that −0.054 eV is added to each, and the perfect cell's highest filled level, 2.606 eV, is taken away. The shares are from VASP's projections on the atoms.

| Band | Level (eV) | Filling | Atoms spanned | Largest shares |
|---|---|---|---|---|
| 482 | 0.08 | 1.00 | 22.3 | Pb72 11%, O16 7%, Pb74 6% |
| 483 | 3.00 | 0.00 | 46.3 | Pb75 7%, Pb78 6%, Pb100 4% |

E_defect − E_perfect = −2727.2510 − (−2682.3481) = −44.903 eV.

With the second sampling of k the same atoms gave this.

```
   1 F= -.27271671E+04 E0= -.27271671E+04  d E =-.209980E-34
```

There the difference is −2727.1671 − (−2682.2623) = −44.905 eV. The error bar is √(0.002² + 0.001²), which is rounded to 0.01 eV.

Against the pure elements, with E_F = 0, E_f = −44.903 + (−6.749) − (−55.900) = 4.25 ± 0.01 eV. It becomes 4.25 + (−5.22) − (−1.22) = 0.24 eV when O-rich and 4.25 + (−3.98) − (0.03) = 0.24 eV when O-poor.

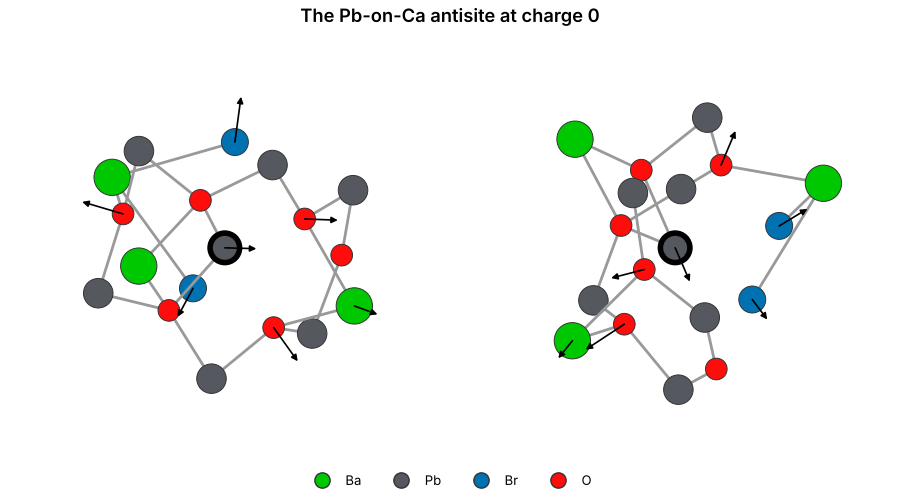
The relaxed atoms within 4.6 Å of the Pb-on-Ca antisite at charge 0, in two views. The defect's own atom has a thick black ring. An arrow starts at an atom's new place and shows the move that brought it there, 6 times enlarged, where that is over 0.1 Å.

##### Charge −1, from the atoms of charge −2

VASP printed this energy after each step of the relaxation, in eV, and then these last iterations.

```
   1 F= -.27209796E+04 E0= -.27209796E+04  d E =-.377445E-30  mag=     1.0000
   1 F= -.27213508E+04 E0= -.27213508E+04  d E =-.272135E+04  mag=     1.0000
   2 F= -.27215707E+04 E0= -.27215707E+04  d E =-.272157E+04  mag=     1.0000
   3 F= -.27216918E+04 E0= -.27216918E+04  d E =-.272169E+04  mag=     1.0000
   4 F= -.27217342E+04 E0= -.27217342E+04  d E =-.272173E+04  mag=     1.0000
   5 F= -.27217569E+04 E0= -.27217569E+04  d E =-.272176E+04  mag=     1.0000
   6 F= -.27217645E+04 E0= -.27217645E+04  d E =-.272176E+04  mag=     1.0000
   7 F= -.27217701E+04 E0= -.27217701E+04  d E =-.272177E+04  mag=     1.0000
   8 F= -.27217731E+04 E0= -.27217731E+04  d E =-.272177E+04  mag=     1.0000
   9 F= -.27217749E+04 E0= -.27217749E+04  d E =-.272177E+04  mag=     1.0000
  10 F= -.27217766E+04 E0= -.27217766E+04  d E =-.272178E+04  mag=     1.0000
  11 F= -.27217750E+04 E0= -.27217750E+04  d E =-.272177E+04  mag=     1.0000
  12 F= -.27217769E+04 E0= -.27217769E+04  d E =-.272178E+04  mag=     1.0000
  13 F= -.27217780E+04 E0= -.27217780E+04  d E =-.272178E+04  mag=     1.0000
  14 F= -.27217791E+04 E0= -.27217791E+04  d E =-.272178E+04  mag=     1.0000
   1 F= -.27217791E+04 E0= -.27217791E+04  d E =-.257221E-15  mag=     1.0000

       N       E                     dE             d eps       ncg     rms          rms(c)
...
DAV:   4    -0.272178093077E+04    0.60707E-02   -0.11839E-01  3120   0.121E+00    0.347E-01
DAV:   5    -0.272178075707E+04    0.17370E-03   -0.38520E-02  2880   0.497E-01    0.216E-01
DAV:   6    -0.272178002871E+04    0.72836E-03   -0.62449E-03  2328   0.238E-01    0.125E-01
DAV:   7    -0.272177925298E+04    0.77573E-03   -0.34113E-03  2552   0.211E-01    0.623E-02
DAV:   8    -0.272177898724E+04    0.26574E-03   -0.17585E-03  1872   0.176E-01    0.392E-02
DAV:   9    -0.272177911436E+04   -0.12712E-03   -0.17374E-03  1856   0.107E-01
   1 F= -.27217791E+04 E0= -.27217791E+04  d E =-.257221E-15  mag=     1.0000

  free  energy   TOTEN  =     -2721.77911436 eV
  energy  without entropy=    -2721.77911436  energy(sigma->0) =    -2721.77911436
```

It has 1 electron more than the nominal charges would give. It started from an earlier relaxed structure of charge −2, whose atoms had ended in other places. In 16 steps F fell by 0.80 eV, E0 ended at −2721.7791 eV, and the largest force ended at 0.026 eV/Å. The cell's moment is 1.00 μB. The relaxation and the second sampling of k took 45 min of wall time on 16 CPU cores.

Its atoms are O 1 to 40, Ca 41 to 47, Br 48 to 63, Ba 64 to 71 and Pb 72 to 104. These are the relaxed atoms nearest to the defect, and any others that moved far or hold much spin, with the moments that VASP found in their spheres.

| Atom | From the defect (Å) | Offset x, y, z (Å) | Moved (Å) | Moment (μB) |
|---|---|---|---|---|
| Pb72 (the defect's) | 0.00 | 0.00 0.00 0.00 | 0.21 | 0.00 |
| O8 | 2.37 | −1.06 1.53 1.47 | 0.05 | 0.01 |
| O10 | 2.38 | −1.16 1.46 −1.48 | 0.31 | 0.03 |
| O1 | 2.44 | −1.15 −1.62 1.42 | 0.11 | 0.00 |
| O4 | 2.49 | −1.07 −1.65 −1.53 | 0.23 | 0.00 |
| O12 | 3.03 | 1.32 −0.07 2.72 | 0.31 | 0.00 |
| Br55 | 3.24 | 2.51 2.04 −0.17 | 0.22 | 0.00 |
| Br52 | 3.30 | 2.47 −2.18 −0.17 | 0.17 | 0.00 |
| Pb78 | 3.52 | −1.54 3.16 0.03 | 0.23 | 0.18 |
| Pb75 | 3.53 | −1.59 −3.15 −0.07 | 0.07 | 0.00 |
| Pb80 | 3.59 | 0.60 1.99 2.93 | 0.05 | 0.00 |
| Pb73 | 3.62 | 0.54 −2.10 2.90 | 0.06 | 0.00 |
| O32 | 3.62 | 1.14 −0.03 −3.44 | 0.14 | 0.00 |
| Pb96 | 3.63 | 0.41 2.04 −2.98 | 0.19 | 0.00 |

VASP's levels round the last filled one were these, in eV.

```
 spin component 1
 k-point     1 :       0.2300   -0.2300   -0.2500
  band No.  band energies     occupation
    478       2.5693      1.00000
    479       2.6095      1.00000
    480       2.6457      1.00000
    481       2.6527      1.00000
    482       2.7453      1.00000
    483       5.1563      1.00000
    484       5.6630      0.00000
    485       5.6784      0.00000
    486       5.7125      0.00000
    487       5.7742      0.00000
    488       5.7888      0.00000
    489       5.8252      0.00000
 spin component 2
 k-point     1 :       0.2300   -0.2300   -0.2500
  band No.  band energies     occupation
    477       2.5594      1.00000
    478       2.5784      1.00000
    479       2.6203      1.00000
    480       2.6531      1.00000
    481       2.6629      1.00000
    482       2.7571      1.00000
    483       5.6474      0.00000
    484       5.7030      0.00000
    485       5.7207      0.00000
    486       5.7674      0.00000
    487       5.8007      0.00000
    488       5.8264      0.00000
```

The mean potential at the atoms differs from the perfect cell's so that −0.057 eV is added to each, and the perfect cell's highest filled level, 2.606 eV, is taken away. The shares are from VASP's projections on the atoms.

| Spin | Band | Level (eV) | Filling | Atoms spanned | Largest shares |
|---|---|---|---|---|---|
| up | 483 | 2.49 | 1.00 | 6.4 | Pb78 35%, Pb77 12%, Pb87 6% |
| up | 484 | 3.00 | 0.00 | 46.9 | Pb77 7%, Pb76 5%, Pb99 5% |
| down | 482 | 0.09 | 1.00 | 15.6 | Pb72 17%, O10 10%, O8 7% |
| down | 483 | 2.98 | 0.00 | 48.1 | Pb100 6%, Pb75 6%, Pb84 5% |

VASP's potentials at the atoms were these, in eV.

```
       1 -74.6506       2 -74.1419       3 -74.4652       4 -74.6072       5 -74.4694
       6 -74.0405       7 -74.3495       8 -74.5177       9 -74.4442      10 -74.2885
      11 -74.4280      12 -74.0905      13 -74.4655      14 -74.4934      15 -74.4560
      16 -74.0949      17 -74.3863      18 -74.3765      19 -74.4182      20 -74.4427
      21 -74.4655      22 -74.0783      23 -74.4770      24 -74.4741      25 -74.4787
      26 -74.1224      27 -74.3907      28 -74.3875      29 -74.1591      30 -74.4345
      31 -74.4864      32 -74.0711      33 -74.4608      34 -74.4318      35 -74.4591
      36 -74.0983      37 -74.4311      38 -74.4177      39 -74.3509      40 -74.3938
      41 -48.0593      42 -48.0995      43 -48.1636      44 -48.2533      45 -48.1891
      46 -48.2086      47 -48.1758      48 -66.8173      49 -66.8153      50 -66.7270
      51 -66.3285      52 -66.7818      53 -66.8368      54 -66.7819      55 -66.7495
      56 -66.8268      57 -66.8292      58 -66.7912      59 -66.7792      60 -66.8499
      61 -66.8300      62 -66.7662      63 -66.7916      64 -40.2432      65 -40.2278
      66 -40.1358      67 -40.2452      68 -40.1056      69 -40.1980      70 -40.2905
      71 -40.2678      72 -98.7952      73 -98.9083      74 -98.8914      75 -99.5284
      76 -99.4749      77 -99.2407      78 -98.9000      79 -98.8305      80 -98.8319
      81 -98.9045      82 -98.8635      83 -99.3895      84 -99.4659      85 -99.3992
      86 -99.3472      87 -98.7734      88 -98.8806      89 -98.9029      90 -98.9022
      91 -99.4607      92 -99.4701      93 -99.4371      94 -99.4228      95 -98.8253
      96 -98.8398      97 -98.8690      98 -98.8890      99 -99.4886     100 -99.4756
     101 -99.4107     102 -99.4508     103 -98.8863     104 -98.8440
```

The point-charge model gives +0.119 eV for the images. Beyond 5.96 Å the 76 far atoms' potentials differ from the model's by −0.090 V, with a scatter of 0.057 V. So E_corr = 0.119 − (−1)(−0.090) = +0.029 eV.

E_defect − E_perfect = −2721.7791 − (−2682.3481) = −39.431 eV.

With the second sampling of k the same atoms gave this.

```
   1 F= -.27217135E+04 E0= -.27217135E+04  d E =-.206930E-18  mag=     1.0000
```

There the difference is −2721.7135 − (−2682.2623) = −39.451 eV. The error bar is √(0.020² + 0.057² + 0.001²), which is rounded to 0.06 eV.

Against the pure elements, with E_F = 0, E_f = −39.431 + (0.029) + (−6.749) − (−55.900) + (−1)(2.330) = 7.42 ± 0.06 eV. It becomes 7.42 + (−5.22) − (−1.22) = 3.41 eV when O-rich and 7.42 + (−3.98) − (0.03) = 3.41 eV when O-poor.

Another start ended at nearly the same energy, in 111 min of wall time on 16 CPU cores.

```
1 F= -.27217770E+04 E0= -.27217770E+04  d E =-.329792E-14  mag=    -1.0000
```

##### Charge −2

VASP printed this energy after each step of the relaxation, in eV, and then these last iterations.

```
   1 F= -.27154644E+04 E0= -.27154589E+04  d E =-.108980E-01
   1 F= -.27158559E+04 E0= -.27158558E+04  d E =-.271586E+04
   2 F= -.27159917E+04 E0= -.27159917E+04  d E =-.271599E+04
   3 F= -.27160295E+04 E0= -.27160295E+04  d E =-.271603E+04
   4 F= -.27160620E+04 E0= -.27160620E+04  d E =-.271606E+04
   5 F= -.27160757E+04 E0= -.27160757E+04  d E =-.271608E+04
   6 F= -.27160937E+04 E0= -.27160937E+04  d E =-.271609E+04
   7 F= -.27161102E+04 E0= -.27161102E+04  d E =-.271611E+04
   8 F= -.27161199E+04 E0= -.27161199E+04  d E =-.271612E+04
   9 F= -.27161228E+04 E0= -.27161228E+04  d E =-.271612E+04
  10 F= -.27161276E+04 E0= -.27161276E+04  d E =-.271613E+04
  11 F= -.27161266E+04 E0= -.27161266E+04  d E =-.271613E+04
  12 F= -.27161318E+04 E0= -.27161318E+04  d E =-.271613E+04
  13 F= -.27161215E+04 E0= -.27161215E+04  d E =-.271612E+04
  14 F= -.27161486E+04 E0= -.27161486E+04  d E =-.271615E+04
  15 F= -.27161570E+04 E0= -.27161570E+04  d E =-.271616E+04
  16 F= -.27162103E+04 E0= -.27162103E+04  d E =-.271621E+04
  17 F= -.27162488E+04 E0= -.27162488E+04  d E =-.271625E+04
  18 F= -.27162452E+04 E0= -.27162452E+04  d E =-.271625E+04
  19 F= -.27162917E+04 E0= -.27162917E+04  d E =-.271629E+04
  20 F= -.27163012E+04 E0= -.27163012E+04  d E =-.271630E+04
  21 F= -.27163148E+04 E0= -.27163148E+04  d E =-.271631E+04
  22 F= -.27163235E+04 E0= -.27163235E+04  d E =-.271632E+04
  23 F= -.27163401E+04 E0= -.27163401E+04  d E =-.271634E+04
  24 F= -.27163609E+04 E0= -.27163609E+04  d E =-.271636E+04
  25 F= -.27163696E+04 E0= -.27163696E+04  d E =-.271637E+04
  26 F= -.27163807E+04 E0= -.27163807E+04  d E =-.271638E+04
  27 F= -.27163883E+04 E0= -.27163883E+04  d E =-.271639E+04
  28 F= -.27163951E+04 E0= -.27163951E+04  d E =-.271640E+04
  29 F= -.27163983E+04 E0= -.27163983E+04  d E =-.271640E+04
  30 F= -.27164053E+04 E0= -.27164053E+04  d E =-.271641E+04
  31 F= -.27164092E+04 E0= -.27164092E+04  d E =-.271641E+04
  32 F= -.27164122E+04 E0= -.27164122E+04  d E =-.271641E+04
  33 F= -.27164099E+04 E0= -.27164099E+04  d E =-.271641E+04
  34 F= -.27164136E+04 E0= -.27164136E+04  d E =-.271641E+04
  35 F= -.27164035E+04 E0= -.27164035E+04  d E =-.271640E+04
  36 F= -.27164165E+04 E0= -.27164165E+04  d E =-.271642E+04
  37 F= -.27164144E+04 E0= -.27164144E+04  d E =-.271641E+04
   1 F= -.27164161E+04 E0= -.27164161E+04  d E =-.102522E-11

       N       E                     dE             d eps       ncg     rms          rms(c)
...
DAV:   5    -0.271641638878E+04    0.30698E-03   -0.23035E-02  1352   0.349E-01    0.287E-01
DAV:   6    -0.271641624956E+04    0.13922E-03   -0.83221E-03   992   0.157E-01    0.121E-01
DAV:   7    -0.271641639769E+04   -0.14813E-03   -0.33097E-03  1224   0.134E-01    0.121E-01
DAV:   8    -0.271641612911E+04    0.26858E-03   -0.18321E-03   968   0.145E-01    0.703E-02
DAV:   9    -0.271641625462E+04   -0.12551E-03   -0.25791E-03   848   0.909E-02    0.973E-02
DAV:  10    -0.271641613762E+04    0.11700E-03   -0.67346E-04   752   0.574E-02
   1 F= -.27164161E+04 E0= -.27164161E+04  d E =-.102522E-11

  free  energy   TOTEN  =     -2716.41613762 eV
  energy  without entropy=    -2716.41613762  energy(sigma->0) =    -2716.41613762
```

It has 2 electrons more than the nominal charges would give. It started from the perfect crystal's positions, slightly shaken. In 39 steps F fell by 0.95 eV, E0 ended at −2716.4161 eV, and the largest force ended at 0.037 eV/Å. Its electrons are even in number, and this run had no unpaired spins. The relaxation and the second sampling of k took 135 min of wall time on 16 CPU cores.

Its atoms are O 1 to 40, Ca 41 to 47, Br 48 to 63, Ba 64 to 71 and Pb 72 to 104. These are the relaxed atoms nearest to the defect, and any others that moved far.

| Atom | From the defect (Å) | Offset x, y, z (Å) | Moved (Å) |
|---|---|---|---|
| Pb72 (the defect's) | 0.00 | 0.00 0.00 0.00 | 0.40 |
| O10 | 2.24 | −1.03 1.30 −1.51 | 0.28 |
| O8 | 2.33 | −1.02 1.38 1.58 | 0.05 |
| O4 | 2.51 | −1.00 −1.77 −1.48 | 0.23 |
| O1 | 2.56 | −1.12 −1.74 1.51 | 0.16 |
| Br55 | 3.20 | 2.57 1.90 −0.10 | 0.25 |
| O12 | 3.21 | 1.42 −0.20 2.87 | 0.36 |
| Br52 | 3.40 | 2.52 −2.29 −0.10 | 0.12 |
| Pb96 | 3.53 | 0.46 1.92 −2.93 | 0.18 |
| Pb75 | 3.58 | −1.50 −3.25 0.01 | 0.06 |
| Pb80 | 3.60 | 0.68 1.85 3.01 | 0.09 |
| O32 | 3.67 | 1.25 −0.15 −3.45 | 0.11 |
| Pb73 | 3.72 | 0.59 −2.21 2.94 | 0.14 |
| Pb89 | 3.77 | 0.59 −2.22 −2.99 | 0.11 |
| Pb78 | 3.88 | −1.98 3.23 0.82 | 1.03 |
| Pb77 | 6.59 | −3.97 4.16 3.21 | 0.74 |
| Br54 | 8.67 | 5.88 5.77 2.70 | 0.46 |

VASP's levels round the last filled one were these, in eV.

```
 k-point     1 :       0.2300   -0.2300   -0.2500
  band No.  band energies     occupation
    478       2.6035      2.00000
    479       2.6460      2.00000
    480       2.7004      2.00000
    481       2.7304      2.00000
    482       2.8994      2.00000
    483       4.6442      2.00000
    484       5.5756      0.00000
    485       5.6727      0.00000
    486       5.6907      0.00000
    487       5.7446      0.00000
    488       5.7765      0.00000
    489       5.7931      0.00000
```

The mean potential at the atoms differs from the perfect cell's so that −0.058 eV is added to each, and the perfect cell's highest filled level, 2.606 eV, is taken away. The shares are from VASP's projections on the atoms.

| Band | Level (eV) | Filling | Atoms spanned | Largest shares |
|---|---|---|---|---|
| 482 | 0.24 | 1.00 | 7.6 | Pb72 24%, O10 23%, O1 9% |
| 483 | 1.98 | 1.00 | 6.4 | Pb77 28%, Pb78 26%, O29 7% |
| 484 | 2.91 | 0.00 | 40.5 | Pb77 7%, Pb94 7%, Pb78 5% |

VASP's potentials at the atoms were these, in eV.

```
       1 -74.5458       2 -74.1962       3 -74.5281       4 -74.5546       5 -74.5075
       6 -74.0714       7 -74.1313       8 -74.5360       9 -74.3936      10 -73.7560
      11 -74.4858      12 -74.0655      13 -74.5308      14 -74.5367      15 -74.5191
      16 -74.1490      17 -74.3913      18 -74.4075      19 -74.4310      20 -74.4715
      21 -74.4801      22 -74.1291      23 -74.5091      24 -74.4660      25 -74.4872
      26 -74.1669      27 -74.2252      28 -74.2960      29 -73.8721      30 -74.4101
      31 -74.5415      32 -74.0091      33 -74.5330      34 -74.4939      35 -74.5188
      36 -74.1146      37 -74.4427      38 -74.4599      39 -74.3525      40 -74.4446
      41 -48.0443      42 -48.1862      43 -48.1846      44 -48.2053      45 -48.1527
      46 -48.2392      47 -48.2234      48 -66.8645      49 -66.8753      50 -66.3666
      51 -66.5772      52 -66.8156      53 -66.8656      54 -66.7280      55 -66.8013
      56 -66.8874      57 -66.9041      58 -66.8011      59 -66.8179      60 -66.8923
      61 -66.8752      62 -66.7683      63 -66.7805      64 -40.1609      65 -40.2134
      66 -40.1666      67 -40.2954      68 -40.0440      69 -40.0677      70 -40.3408
      71 -40.2883      72 -98.5980      73 -98.8892      74 -98.9748      75 -99.5038
      76 -99.5256      77 -98.5836      78 -99.0042      79 -98.8027      80 -98.8525
      81 -98.9543      82 -98.9359      83 -99.4579      84 -99.5311      85 -99.4339
      86 -99.4054      87 -98.8007      88 -98.8904      89 -98.9242      90 -98.9390
      91 -99.4956      92 -99.5323      93 -99.3468      94 -99.3811      95 -98.7396
      96 -98.6688      97 -98.9746      98 -98.9648      99 -99.5410     100 -99.5553
     101 -99.4244     102 -99.4972     103 -98.9241     104 -98.9117
```

The point-charge model gives +0.474 eV for the images. Beyond 5.96 Å the 75 far atoms' potentials differ from the model's by −0.124 V, with a scatter of 0.158 V. So E_corr = 0.474 − (−2)(−0.124) = +0.226 eV.

E_defect − E_perfect = −2716.4161 − (−2682.3481) = −34.068 eV.

With the second sampling of k the same atoms gave this.

```
   1 F= -.27163602E+04 E0= -.27163602E+04  d E =-.453865E-16
```

There the difference is −2716.3602 − (−2682.2623) = −34.098 eV. The error bar is √(0.030² + 0.315² + 0.002²), which is rounded to 0.32 eV.

Against the pure elements, with E_F = 0, E_f = −34.068 + (0.226) + (−6.749) − (−55.900) + (−2)(2.330) = 10.65 ± 0.32 eV. It becomes 10.65 + (−5.22) − (−1.22) = 6.64 eV when O-rich and 10.65 + (−3.98) − (0.03) = 6.64 eV when O-poor.

Another start, from the atoms of charge −1, ended at nearly the same energy, in 97 min of wall time on 16 CPU cores.

```
1 F= -.27164143E+04 E0= -.27164143E+04  d E =-.222906E-47
```

##### Its transition levels

Its lowest states cross where E_F = (4.25 − (3.46))/2 = 0.39 eV, from +2 to 0, E_F = (7.42 − (4.25))/1 = 3.17 eV, from 0 to −1 and E_F = (10.65 − (7.42))/1 = 3.23 eV, from −1 to −2.

#### The Br vacancy, on site Br1

##### Charge +1

VASP printed this energy after each step of the relaxation, in eV, and then these last iterations.

```
   1 F= -.26703006E+04 E0= -.26703006E+04  d E =-.535783E-14
   1 F= -.26703346E+04 E0= -.26703346E+04  d E =-.267033E+04
   2 F= -.26705398E+04 E0= -.26705398E+04  d E =-.267054E+04
   3 F= -.26705461E+04 E0= -.26705461E+04  d E =-.267055E+04
   4 F= -.26705718E+04 E0= -.26705718E+04  d E =-.267057E+04
   5 F= -.26705766E+04 E0= -.26705766E+04  d E =-.267058E+04
   6 F= -.26705846E+04 E0= -.26705846E+04  d E =-.267058E+04
   7 F= -.26705900E+04 E0= -.26705900E+04  d E =-.267059E+04
   8 F= -.26705943E+04 E0= -.26705943E+04  d E =-.267059E+04
   9 F= -.26705982E+04 E0= -.26705982E+04  d E =-.267060E+04
  10 F= -.26705990E+04 E0= -.26705990E+04  d E =-.267060E+04
   1 F= -.26705997E+04 E0= -.26705997E+04  d E =-.154190E-20
   1 F= -.26705785E+04 E0= -.26705785E+04  d E =-.390385E-19
   1 F= -.26705999E+04 E0= -.26705999E+04  d E =-.151863E-19

       N       E                     dE             d eps       ncg     rms          rms(c)
...
DAV:   7    -0.267059857154E+04    0.30100E-01   -0.14778E-01  1304   0.958E-01    0.689E-01
DAV:   8    -0.267060422376E+04   -0.56522E-02   -0.14850E-01  1216   0.635E-01    0.935E-01
DAV:   9    -0.267060189595E+04    0.23278E-02   -0.20794E-02  1320   0.347E-01    0.415E-01
DAV:  10    -0.267059981662E+04    0.20793E-02   -0.20742E-02   984   0.241E-01    0.124E-01
DAV:  11    -0.267060003136E+04   -0.21474E-03   -0.67849E-03  1232   0.145E-01    0.819E-02
DAV:  12    -0.267059994634E+04    0.85020E-04   -0.39721E-04   576   0.595E-02
   1 F= -.26705999E+04 E0= -.26705999E+04  d E =-.151863E-19

  free  energy   TOTEN  =     -2670.59994634 eV
  energy  without entropy=    -2670.59994634  energy(sigma->0) =    -2670.59994634
```

At this charge every ion could keep its nominal one. It started from the perfect crystal's positions, slightly shaken. In 14 steps F fell by 0.30 eV, E0 ended at −2670.5999 eV, and the largest force ended at 0.028 eV/Å. Its electrons are even in number, and this run had no unpaired spins. The relaxation and the second sampling of k took 64 min of wall time on 16 CPU cores.

Its atoms are O 1 to 40, Ca 41 to 48, Br 49 to 63, Ba 64 to 71 and Pb 72 to 103. These are the relaxed atoms nearest to the defect, and any others that moved far.

| Atom | From the defect (Å) | Offset x, y, z (Å) | Moved (Å) |
|---|---|---|---|
| Pb74 | 2.90 | 2.67 −1.11 0.28 | 0.03 |
| Br51 | 3.13 | 0.20 3.11 0.29 | 0.85 |
| Ca43 | 3.20 | −2.49 1.97 −0.41 | 0.10 |
| Pb80 | 3.35 | −1.78 −0.09 2.84 | 0.06 |
| O22 | 3.39 | −1.18 1.90 −2.56 | 0.09 |
| O11 | 3.44 | −3.19 0.43 1.20 | 0.08 |
| O4 | 3.49 | 3.29 0.43 −1.09 | 0.09 |
| O1 | 3.58 | 3.08 0.32 1.81 | 0.05 |
| Pb96 | 3.62 | −1.87 −0.14 −3.10 | 0.04 |
| Ba68 | 3.71 | 1.63 2.00 −2.66 | 0.13 |
| Pb73 | 3.78 | −1.14 −3.59 0.31 | 0.04 |
| Pb91 | 3.87 | 0.91 −2.61 −2.71 | 0.04 |
| O34 | 3.94 | −3.56 0.31 −1.67 | 0.05 |
| O2 | 4.09 | −1.17 1.96 3.39 | 0.06 |

VASP's levels round the last filled one were these, in eV.

```
 k-point     1 :       0.2300   -0.2300   -0.2500
  band No.  band energies     occupation
    471       2.3905      2.00000
    472       2.4065      2.00000
    473       2.4458      2.00000
    474       2.4828      2.00000
    475       2.5140      2.00000
    476       2.5502      2.00000
    477       4.6856      0.00000
    478       5.5100      0.00000
    479       5.5726      0.00000
    480       5.6188      0.00000
    481       5.6679      0.00000
    482       5.6787      0.00000
```

The mean potential at the atoms differs from the perfect cell's so that +0.070 eV is added to each, and the perfect cell's highest filled level, 2.606 eV, is taken away. The shares are from VASP's projections on the atoms.

| Band | Level (eV) | Filling | Atoms spanned | Largest shares |
|---|---|---|---|---|
| 476 | 0.01 | 1.00 | 23 | O26 10%, Pb102 8%, Pb97 7% |
| 477 | 2.15 | 0.00 | 4.9 | Pb74 43%, Pb81 7%, O4 6% |

VASP's potentials at the atoms were these, in eV.

```
       1 -74.7356       2 -74.1985       3 -74.5539       4 -74.7746       5 -74.5553
       6 -74.2053       7 -74.5353       8 -74.5331       9 -74.5377      10 -74.5599
      11 -74.6479      12 -74.1891      13 -74.5517      14 -74.6598      15 -74.5091
      16 -74.3322      17 -74.5000      18 -74.5685      19 -74.4970      20 -74.5359
      21 -74.5891      22 -74.3160      23 -74.6091      24 -74.5564      25 -74.5620
      26 -74.1732      27 -74.5591      28 -74.5407      29 -74.5332      30 -74.5058
      31 -74.6202      32 -74.2241      33 -74.5100      34 -74.5869      35 -74.5566
      36 -74.1947      37 -74.4984      38 -74.5808      39 -74.5017      40 -74.5912
      41 -48.3590      42 -48.2374      43 -48.2216      44 -48.2398      45 -48.2821
      46 -48.2746      47 -48.2546      48 -48.2436      49 -66.9145      50 -66.8635
      51 -66.9384      52 -66.9182      53 -66.8745      54 -66.8460      55 -66.8707
      56 -66.9034      57 -66.9102      58 -66.8733      59 -66.8832      60 -66.9090
      61 -66.8786      62 -66.8638      63 -66.8799      64 -40.3003      65 -40.2558
      66 -40.4252      67 -40.3119      68 -40.4137      69 -40.2662      70 -40.3439
      71 -40.2519      72 -98.9944      73 -99.0463      74 -99.8810      75 -99.5161
      76 -99.4974      77 -99.5851      78 -99.0216      79 -98.9108      80 -99.0658
      81 -99.0044      82 -99.5792      83 -99.4933      84 -99.4562      85 -99.5343
      86 -98.9386      87 -98.9755      88 -99.0412      89 -98.9587      90 -99.5141
      91 -99.5668      92 -99.5325      93 -99.4799      94 -98.9421      95 -98.9503
      96 -99.0536      97 -98.9217      98 -99.5621      99 -99.5007     100 -99.4625
     101 -99.5056     102 -98.9119     103 -99.0619
```

The point-charge model gives +0.119 eV for the images. Beyond 5.96 Å the 63 far atoms' potentials differ from the model's by +0.082 V, with a scatter of 0.027 V. So E_corr = 0.119 − (+1)(0.082) = +0.036 eV.

E_defect − E_perfect = −2670.5999 − (−2682.3481) = 11.748 eV.

With the second sampling of k the same atoms gave this.

```
   1 F= -.26705238E+04 E0= -.26705238E+04  d E =-.101063E-15
```

There the difference is −2670.5238 − (−2682.2623) = 11.738 eV. The error bar is √(0.010² + 0.027² + 0.003²), which is rounded to 0.03 eV.

Against the pure elements, with E_F = 0, E_f = 11.748 + (0.036) + (−13.063) + (+1)(2.330) = 1.05 ± 0.03 eV. It becomes 1.05 + (−1.27) = −0.22 eV when O-rich and 1.05 + (−1.90) = −0.84 eV when O-poor.

##### Charge 0

VASP printed this energy after each step of the relaxation, in eV, and then these last iterations.

```
   1 F= -.26658267E+04 E0= -.26658267E+04  d E =-.269857E-33  mag=     1.0000
   1 F= -.26659784E+04 E0= -.26659784E+04  d E =-.266598E+04  mag=     1.0000
   2 F= -.26660894E+04 E0= -.26660894E+04  d E =-.266609E+04  mag=     1.0000
   3 F= -.26661068E+04 E0= -.26661068E+04  d E =-.266611E+04  mag=     1.0000
   4 F= -.26661297E+04 E0= -.26661297E+04  d E =-.266613E+04  mag=     1.0000
   5 F= -.26661402E+04 E0= -.26661402E+04  d E =-.266614E+04  mag=     1.0000
   6 F= -.26661510E+04 E0= -.26661510E+04  d E =-.266615E+04  mag=     1.0000
   7 F= -.26661561E+04 E0= -.26661561E+04  d E =-.266616E+04  mag=     1.0000
   8 F= -.26661590E+04 E0= -.26661590E+04  d E =-.266616E+04  mag=     1.0000
   9 F= -.26661604E+04 E0= -.26661604E+04  d E =-.266616E+04  mag=     1.0000
   1 F= -.26661613E+04 E0= -.26661613E+04  d E =-.327393E-14  mag=     1.0000

       N       E                     dE             d eps       ncg     rms          rms(c)
...
DAV:   5    -0.266616254750E+04   -0.65381E-03   -0.33186E-02  2736   0.417E-01    0.486E-01
DAV:   6    -0.266616203210E+04    0.51540E-03   -0.13602E-02  2176   0.230E-01    0.244E-01
DAV:   7    -0.266616183460E+04    0.19750E-03   -0.71305E-03  2536   0.196E-01    0.181E-01
DAV:   8    -0.266616139115E+04    0.44346E-03   -0.67582E-03  2304   0.194E-01    0.119E-01
DAV:   9    -0.266616145201E+04   -0.60866E-04   -0.32474E-03  1872   0.106E-01    0.119E-01
DAV:  10    -0.266616127174E+04    0.18028E-03   -0.15316E-03  1736   0.777E-02
   1 F= -.26661613E+04 E0= -.26661613E+04  d E =-.327393E-14  mag=     1.0000

  free  energy   TOTEN  =     -2666.16127174 eV
  energy  without entropy=    -2666.16127174  energy(sigma->0) =    -2666.16127174
```

It has 1 electron more than the nominal charges would give. It started from PET-MAD's structure, slightly shaken. In 11 steps F fell by 0.33 eV, E0 ended at −2666.1613 eV, and the largest force ended at 0.029 eV/Å. The cell's moment is 1.00 μB. The relaxation and the second sampling of k took 99 min of wall time on 16 CPU cores.

Its atoms are O 1 to 40, Ca 41 to 48, Br 49 to 63, Ba 64 to 71 and Pb 72 to 103. These are the relaxed atoms nearest to the defect, and any others that moved far or hold much spin, with the moments that VASP found in their spheres.

| Atom | From the defect (Å) | Offset x, y, z (Å) | Moved (Å) | Moment (μB) |
|---|---|---|---|---|
| Pb74 | 2.36 | 2.17 −0.89 0.26 | 0.59 | 0.20 |
| Ca43 | 3.13 | −2.45 1.90 −0.39 | 0.07 | 0.00 |
| Pb80 | 3.35 | −1.76 −0.13 2.84 | 0.06 | 0.01 |
| O22 | 3.37 | −1.18 1.87 −2.55 | 0.10 | 0.00 |
| O11 | 3.43 | −3.19 0.37 1.22 | 0.08 | 0.00 |
| O4 | 3.44 | 3.22 0.51 −1.10 | 0.19 | 0.02 |
| Br51 | 3.50 | 0.09 3.49 0.18 | 0.42 | 0.01 |
| O1 | 3.51 | 2.97 0.42 1.83 | 0.20 | 0.02 |
| Pb96 | 3.60 | −1.84 −0.18 −3.09 | 0.04 | 0.01 |
| Ba68 | 3.68 | 1.62 2.01 −2.62 | 0.13 | 0.00 |
| Pb73 | 3.74 | −1.12 −3.55 0.30 | 0.06 | 0.01 |
| Pb91 | 3.85 | 0.98 −2.59 −2.69 | 0.05 | 0.01 |
| O34 | 3.90 | −3.52 0.25 −1.66 | 0.06 | 0.00 |
| O2 | 4.06 | −1.18 1.94 3.37 | 0.05 | 0.00 |

VASP's levels round the last filled one were these, in eV.

```
 spin component 1
 k-point     1 :       0.2300   -0.2300   -0.2500
  band No.  band energies     occupation
    472       2.4087      1.00000
    473       2.4209      1.00000
    474       2.4724      1.00000
    475       2.4888      1.00000
    476       2.5348      1.00000
    477       4.2926      1.00000
    478       5.4999      0.00000
    479       5.5536      0.00000
    480       5.5916      0.00000
    481       5.6303      0.00000
    482       5.6526      0.00000
    483       5.6894      0.00000
 spin component 2
 k-point     1 :       0.2300   -0.2300   -0.2500
  band No.  band energies     occupation
    471       2.3704      1.00000
    472       2.4176      1.00000
    473       2.4274      1.00000
    474       2.4796      1.00000
    475       2.4936      1.00000
    476       2.5430      1.00000
    477       5.1612      0.00000
    478       5.5453      0.00000
    479       5.5973      0.00000
    480       5.6059      0.00000
    481       5.6447      0.00000
    482       5.6717      0.00000
```

The mean potential at the atoms differs from the perfect cell's so that +0.075 eV is added to each, and the perfect cell's highest filled level, 2.606 eV, is taken away. The shares are from VASP's projections on the atoms.

| Spin | Band | Level (eV) | Filling | Atoms spanned | Largest shares |
|---|---|---|---|---|---|
| up | 477 | 1.76 | 1.00 | 3.7 | Pb74 51%, O4 8%, O1 7% |
| up | 478 | 2.97 | 0.00 | 41.3 | Pb99 8%, Pb74 6%, Pb75 4% |
| down | 476 | 0.01 | 1.00 | 28.4 | O12 7%, Pb79 7%, Pb72 6% |
| down | 477 | 2.63 | 0.00 | 11 | Pb74 27%, Pb91 7%, Pb73 5% |

E_defect − E_perfect = −2666.1613 − (−2682.3481) = 16.187 eV.

With the second sampling of k the same atoms gave this.

```
   1 F= -.26660915E+04 E0= -.26660915E+04  d E =-.122219E-16  mag=     1.0000
```

There the difference is −2666.0915 − (−2682.2623) = 16.171 eV. The error bar is √(0.016² + 0.001²), which is rounded to 0.02 eV.

Against the pure elements, with E_F = 0, E_f = 16.187 + (−13.063) = 3.12 ± 0.02 eV. It becomes 3.12 + (−1.27) = 1.85 eV when O-rich and 3.12 + (−1.90) = 1.23 eV when O-poor.

##### Charge −1

VASP printed this energy after each step of the relaxation, in eV, and then these last iterations.

```
   1 F= -.26606027E+04 E0= -.26606027E+04  d E =-.548391E-11
   1 F= -.26609511E+04 E0= -.26609511E+04  d E =-.266095E+04
   2 F= -.26610718E+04 E0= -.26610718E+04  d E =-.266107E+04
   3 F= -.26611186E+04 E0= -.26611186E+04  d E =-.266112E+04
   4 F= -.26611483E+04 E0= -.26611483E+04  d E =-.266115E+04
   5 F= -.26611630E+04 E0= -.26611630E+04  d E =-.266116E+04
   6 F= -.26611710E+04 E0= -.26611710E+04  d E =-.266117E+04
   7 F= -.26611742E+04 E0= -.26611742E+04  d E =-.266117E+04
   8 F= -.26611767E+04 E0= -.26611767E+04  d E =-.266118E+04
   9 F= -.26611778E+04 E0= -.26611778E+04  d E =-.266118E+04
  10 F= -.26611760E+04 E0= -.26611760E+04  d E =-.266118E+04
  11 F= -.26611793E+04 E0= -.26611793E+04  d E =-.266118E+04
  12 F= -.26611535E+04 E0= -.26611535E+04  d E =-.266115E+04
  13 F= -.26611799E+04 E0= -.26611799E+04  d E =-.266118E+04
   1 F= -.26611807E+04 E0= -.26611807E+04  d E =-.868197E-16

       N       E                     dE             d eps       ncg     rms          rms(c)
...
DAV:   5    -0.266118136192E+04   -0.15522E-02   -0.49320E-02  1208   0.472E-01    0.379E-01
DAV:   6    -0.266118087747E+04    0.48445E-03   -0.14416E-02  1112   0.203E-01    0.167E-01
DAV:   7    -0.266118103831E+04   -0.16084E-03   -0.60676E-03  1336   0.175E-01    0.157E-01
DAV:   8    -0.266118055356E+04    0.48475E-03   -0.26325E-03  1048   0.196E-01    0.853E-02
DAV:   9    -0.266118078735E+04   -0.23379E-03   -0.46324E-03   856   0.119E-01    0.122E-01
DAV:  10    -0.266118065184E+04    0.13551E-03   -0.11090E-03   824   0.719E-02
   1 F= -.26611807E+04 E0= -.26611807E+04  d E =-.868197E-16

  free  energy   TOTEN  =     -2661.18065184 eV
  energy  without entropy=    -2661.18065184  energy(sigma->0) =    -2661.18065184
```

It has 2 electrons more than the nominal charges would give. It started from the perfect crystal's positions, slightly shaken. In 15 steps F fell by 0.58 eV, E0 ended at −2661.1806 eV, and the largest force ended at 0.016 eV/Å. Its electrons are even in number, and this run had no unpaired spins. The relaxation and the second sampling of k took 63 min of wall time on 16 CPU cores.

Its atoms are O 1 to 40, Ca 41 to 48, Br 49 to 63, Ba 64 to 71 and Pb 72 to 103. These are the relaxed atoms nearest to the defect, and any others that moved far.

| Atom | From the defect (Å) | Offset x, y, z (Å) | Moved (Å) |
|---|---|---|---|
| Pb74 | 2.25 | 2.05 −0.89 0.23 | 0.71 |
| Ca43 | 3.10 | −2.42 1.89 −0.41 | 0.06 |
| Pb80 | 3.33 | −1.78 −0.14 2.81 | 0.06 |
| O4 | 3.42 | 3.19 0.53 −1.11 | 0.23 |
| O22 | 3.42 | −1.19 1.89 −2.59 | 0.07 |
| O11 | 3.45 | −3.21 0.40 1.20 | 0.06 |
| O1 | 3.50 | 2.95 0.41 1.83 | 0.21 |
| Ba68 | 3.63 | 1.59 1.99 −2.59 | 0.09 |
| Br51 | 3.63 | 0.05 3.63 0.11 | 0.26 |
| Pb96 | 3.63 | −1.84 −0.17 −3.13 | 0.05 |
| Pb91 | 3.70 | 1.04 −2.50 −2.52 | 0.23 |
| Pb73 | 3.71 | −1.15 −3.51 0.33 | 0.07 |
| O34 | 3.91 | −3.52 0.26 −1.68 | 0.06 |
| O2 | 4.04 | −1.19 1.94 3.34 | 0.04 |
| Br49 | 6.21 | 3.59 −3.96 3.16 | 0.32 |

VASP's levels round the last filled one were these, in eV.

```
 k-point     1 :       0.2300   -0.2300   -0.2500
  band No.  band energies     occupation
    472       2.4035      2.00000
    473       2.4054      2.00000
    474       2.4660      2.00000
    475       2.4842      2.00000
    476       2.5355      2.00000
    477       4.7396      2.00000
    478       5.4971      0.00000
    479       5.5438      0.00000
    480       5.5687      0.00000
    481       5.5982      0.00000
    482       5.6148      0.00000
    483       5.6674      0.00000
```

The mean potential at the atoms differs from the perfect cell's so that +0.079 eV is added to each, and the perfect cell's highest filled level, 2.606 eV, is taken away. The shares are from VASP's projections on the atoms.

| Band | Level (eV) | Filling | Atoms spanned | Largest shares |
|---|---|---|---|---|
| 477 | 2.21 | 1.00 | 6.3 | Pb74 37%, Pb91 8%, O4 5% |
| 478 | 2.97 | 0.00 | 50 | Pb99 7%, Pb100 4%, Pb93 4% |

VASP's potentials at the atoms were these, in eV.

```
       1 -74.2376       2 -74.2874       3 -74.5743       4 -74.2743       5 -74.5404
       6 -74.2103       7 -74.6053       8 -74.5617       9 -74.6144      10 -74.5476
      11 -74.6594      12 -74.1765      13 -74.5176      14 -74.5591      15 -74.5649
      16 -74.2026      17 -74.6243      18 -74.6540      19 -74.6221      20 -74.6395
      21 -74.5244      22 -74.3148      23 -74.4312      24 -74.4880      25 -74.4990
      26 -74.2253      27 -74.6528      28 -74.5885      29 -74.6291      30 -74.5738
      31 -74.5159      32 -74.1605      33 -74.5625      34 -74.6155      35 -74.4784
      36 -74.2543      37 -74.6126      38 -74.6560      39 -74.6173      40 -74.6814
      41 -48.1958      42 -48.3407      43 -48.3758      44 -48.3095      45 -48.3133
      46 -48.3140      47 -48.3288      48 -48.2616      49 -66.8564      50 -66.9576
      51 -66.9780      52 -66.8738      53 -66.9369      54 -67.0003      55 -66.9654
      56 -66.9558      57 -66.7007      58 -66.9773      59 -66.9716      60 -66.8791
      61 -66.9446      62 -66.9885      63 -66.9964      64 -40.2272      65 -40.2988
      66 -40.4671      67 -40.3542      68 -40.2460      69 -40.3913      70 -40.4320
      71 -40.4011      72 -98.9082      73 -98.9945      74 -98.5785      75 -99.5320
      76 -99.6171      77 -99.5827      78 -99.0366      79 -98.9912      80 -99.0628
      81 -98.9275      82 -99.6038      83 -99.5583      84 -99.6339      85 -99.6512
      86 -99.0484      87 -99.0708      88 -98.9103      89 -98.9928      90 -99.5363
      91 -99.3576      92 -99.6438      93 -99.5881      94 -99.0643      95 -98.9919
      96 -99.0159      97 -98.9999      98 -99.5426      99 -99.5673     100 -99.6269
     101 -99.6537     102 -99.0335     103 -99.1168
```

The point-charge model gives +0.119 eV for the images. Beyond 5.96 Å the 64 far atoms' potentials differ from the model's by +0.062 V, with a scatter of 0.057 V. So E_corr = 0.119 − (−1)(0.062) = +0.180 eV.

E_defect − E_perfect = −2661.1806 − (−2682.3481) = 21.167 eV.

With the second sampling of k the same atoms gave this.

```
   1 F= -.26611159E+04 E0= -.26611159E+04  d E =-.360083E-15
```

There the difference is −2661.1159 − (−2682.2623) = 21.146 eV. The error bar is √(0.021² + 0.057² + 0.000²), which is rounded to 0.06 eV.

Against the pure elements, with E_F = 0, E_f = 21.167 + (0.180) + (−13.063) + (−1)(2.330) = 5.95 ± 0.06 eV. It becomes 5.95 + (−1.27) = 4.68 eV when O-rich and 5.95 + (−1.90) = 4.06 eV when O-poor.

##### Its transition levels

Its lowest states cross where E_F = (3.12 − (1.05))/1 = 2.07 eV, from +1 to 0 and E_F = (5.95 − (3.12))/1 = 2.83 eV, from 0 to −1.

#### The Br interstitial, from void 3

##### Charge +1

VASP printed this energy after each step of the relaxation, in eV, and then these last iterations.

```
   1 F= -.26964568E+04 E0= -.26964521E+04  d E =-.940867E-02  mag=    -0.5370
   1 F= -.26971448E+04 E0= -.26971447E+04  d E =-.269714E+04  mag=     0.0007
   2 F= -.26974500E+04 E0= -.26974500E+04  d E =-.269745E+04  mag=    -0.0001
   3 F= -.26976503E+04 E0= -.26976503E+04  d E =-.269765E+04  mag=    -0.0003
   4 F= -.26977886E+04 E0= -.26977886E+04  d E =-.269779E+04  mag=    -0.0001
   5 F= -.26978624E+04 E0= -.26978624E+04  d E =-.269786E+04  mag=     0.0001
   6 F= -.26979336E+04 E0= -.26979336E+04  d E =-.269793E+04  mag=     0.0000
   7 F= -.26979959E+04 E0= -.26979959E+04  d E =-.269800E+04  mag=    -0.0000
   8 F= -.26980131E+04 E0= -.26980131E+04  d E =-.269801E+04  mag=    -0.0000
   9 F= -.26980343E+04 E0= -.26980343E+04  d E =-.269803E+04  mag=     0.0000
  10 F= -.26980406E+04 E0= -.26980406E+04  d E =-.269804E+04  mag=    -0.0000
  11 F= -.26980480E+04 E0= -.26980480E+04  d E =-.269805E+04  mag=     0.0000
  12 F= -.26980497E+04 E0= -.26980497E+04  d E =-.269805E+04  mag=     0.0000
  13 F= -.26980520E+04 E0= -.26980520E+04  d E =-.269805E+04  mag=     0.0000
  14 F= -.26980534E+04 E0= -.26980534E+04  d E =-.269805E+04  mag=     0.0000
  15 F= -.26980541E+04 E0= -.26980541E+04  d E =-.269805E+04  mag=    -0.0000
  16 F= -.26980541E+04 E0= -.26980541E+04  d E =-.269805E+04  mag=     0.0000
  17 F= -.26980546E+04 E0= -.26980546E+04  d E =-.269805E+04  mag=     0.0000
   1 F= -.26980549E+04 E0= -.26980549E+04  d E =-.124842E-16  mag=    -0.0000

       N       E                     dE             d eps       ncg     rms          rms(c)
...
DAV:   7    -0.269805683860E+04    0.24294E-02   -0.10403E-02  2784   0.374E-01    0.199E-01
DAV:   8    -0.269805548197E+04    0.13566E-02   -0.23325E-02  2448   0.575E-01    0.200E-01
DAV:   9    -0.269805657171E+04   -0.10897E-02   -0.12758E-02  2304   0.214E-01    0.302E-01
DAV:  10    -0.269805578543E+04    0.78628E-03   -0.21159E-03  2000   0.994E-02    0.232E-01
DAV:  11    -0.269805499053E+04    0.79490E-03   -0.39629E-03  1648   0.110E-01    0.851E-02
DAV:  12    -0.269805489758E+04    0.92951E-04   -0.15419E-03  1840   0.104E-01
   1 F= -.26980549E+04 E0= -.26980549E+04  d E =-.124842E-16  mag=    -0.0000

  free  energy   TOTEN  =     -2698.05489758 eV
  energy  without entropy=    -2698.05489758  energy(sigma->0) =    -2698.05489758
```

It has 2 holes more than the nominal charges would give. It started from PET-MAD's structure, with the bonds round one or two ions bent to hold the extra charge, slightly shaken. In 19 steps F fell by 1.60 eV, E0 ended at −2698.0549 eV, and the largest force ended at 0.041 eV/Å. The cell's moment is 0.00 μB. The relaxation and the second sampling of k took 142 min of wall time on 16 CPU cores.

Its atoms are O 1 to 40, Ca 41 to 48, Br 49 to 65, Ba 66 to 73 and Pb 74 to 105. These are the relaxed atoms nearest to the defect, and any others that moved far or hold much spin, with the moments that VASP found in their spheres.

| Atom | From the defect (Å) | Offset x, y, z (Å) | Moved (Å) | Moment (μB) |
|---|---|---|---|---|
| Br65 (the defect's) | 0.00 | 0.00 0.00 0.00 |  | 0.00 |
| Pb88 | 2.59 | 0.03 2.56 −0.35 | 0.62 | 0.00 |
| Br56 | 3.08 | 1.39 −2.69 −0.53 | 1.29 | 0.00 |
| Pb79 | 3.10 | −3.05 −0.57 0.05 | 0.13 | 0.00 |
| O17 | 3.37 | 1.51 2.77 1.18 | 0.35 | 0.00 |
| O10 | 3.40 | −2.32 −2.13 −1.29 | 0.10 | 0.00 |
| Pb97 | 3.44 | −0.89 −1.59 −2.92 | 0.13 | 0.00 |
| Pb86 | 3.45 | 1.84 1.15 2.68 | 0.16 | 0.00 |
| Pb81 | 3.54 | −0.87 −1.56 3.06 | 0.10 | 0.00 |
| Pb87 | 3.59 | 3.52 −0.59 −0.37 | 0.20 | 0.00 |
| O8 | 3.62 | −2.56 −1.99 1.62 | 0.08 | 0.00 |
| O39 | 3.65 | 1.38 2.79 −1.92 | 0.29 | 0.00 |
| Br51 | 3.90 | −1.94 2.07 2.67 | 0.15 | 0.00 |
| Ca41 | 3.91 | −1.44 −3.61 0.33 | 0.09 | 0.00 |
| Br59 | 3.97 | −1.86 2.15 −2.76 | 0.49 | 0.00 |
| Ba69 | 5.38 | 3.12 4.36 −0.36 | 0.38 | 0.00 |
| Br53 | 5.98 | 0.89 −5.91 0.08 | 0.47 | 0.00 |

These pairs are much closer than any of their kind in the perfect crystal: Br–Br at 3.08 Å.

VASP's levels round the last filled one were these, in eV. The second spin's were the same.

```
 spin component 1
 k-point     1 :       0.2300   -0.2300   -0.2500
  band No.  band energies     occupation
    478       2.5203      1.00000
    479       2.6044      1.00000
    480       2.6218      1.00000
    481       2.6706      1.00000
    482       2.7107      1.00000
    483       2.7503      1.00000
    484       3.8112      0.00000
    485       5.7067      0.00000
    486       5.7646      0.00000
    487       5.7858      0.00000
    488       5.8211      0.00000
    489       5.8539      0.00000
```

The mean potential at the atoms differs from the perfect cell's so that −0.060 eV is added to each, and the perfect cell's highest filled level, 2.606 eV, is taken away. The shares are from VASP's projections on the atoms.

| Band | Level (eV) | Filling | Atoms spanned | Largest shares |
|---|---|---|---|---|
| 483 | 0.08 | 1.00 | 39.6 | O12 6%, O32 5%, Pb74 5% |
| 484 | 1.15 | 0.00 | 6 | Pb88 29%, O6 19%, Br65 17% |

VASP's potentials at the atoms were these, in eV.

```
       1 -74.3449       2 -73.9906       3 -74.4386       4 -74.3479       5 -74.4189
       6 -75.4409       7 -74.3714       8 -74.2539       9 -74.4145      10 -74.2048
      11 -74.3871      12 -74.0121      13 -74.4913      14 -74.3547      15 -74.4512
      16 -74.0670      17 -75.0184      18 -74.3069      19 -74.5725      20 -74.3190
      21 -74.3570      22 -73.9635      23 -74.4019      24 -74.3423      25 -74.3877
      26 -74.1411      27 -74.4275      28 -74.3008      29 -74.3736      30 -74.3519
      31 -74.3494      32 -73.9409      33 -74.4901      34 -74.3439      35 -74.5952
      36 -74.0547      37 -74.5860      38 -74.3020      39 -75.3645      40 -74.2866
      41 -48.0073      42 -48.1141      43 -48.0288      44 -48.2795      45 -47.9749
      46 -48.1589      47 -48.0454      48 -48.2696      49 -66.7173      50 -66.7766
      51 -66.7233      52 -66.6060      53 -66.7954      54 -66.7650      55 -66.7842
      56 -66.5905      57 -66.6968      58 -66.7307      59 -67.0674      60 -66.6910
      61 -66.6995      62 -66.7851      63 -66.7872      64 -66.6823      65 -67.8994
      66 -40.0355      67 -40.1242      68 -40.0643      69 -40.4354      70 -40.0113
      71 -40.2054      72 -40.0156      73 -40.2678      74 -98.7590      75 -98.8460
      76 -99.3186      77 -99.3657      78 -99.3412      79 -99.1795      80 -98.8212
      81 -98.7390      82 -98.7691      83 -99.1080      84 -99.3460      85 -99.4038
      86 -99.6182      87 -99.3401      88-100.2033      89 -98.7209      90 -98.7633
      91 -98.7990      92 -99.2996      93 -99.3557      94 -99.4258      95 -99.3180
      96 -98.8245      97 -98.6841      98 -98.7415      99 -98.9034     100 -99.3171
     101 -99.4650     102 -99.6856     103 -99.2924     104 -98.9473     105 -98.6872
```

The point-charge model gives +0.119 eV for the images. Beyond 5.96 Å the 68 far atoms' potentials differ from the model's by −0.066 V, with a scatter of 0.081 V. So E_corr = 0.119 − (+1)(−0.066) = +0.185 eV.

E_defect − E_perfect = −2698.0549 − (−2682.3481) = −15.707 eV.

With the second sampling of k the same atoms gave this.

```
   1 F= -.26979956E+04 E0= -.26979956E+04  d E =-.116229E-17  mag=    -0.0000
```

There the difference is −2697.9956 − (−2682.2623) = −15.733 eV. The error bar is √(0.027² + 0.081² + 0.001²), which is rounded to 0.09 eV.

Against the pure elements, with E_F = 0, E_f = −15.707 + (0.185) − (−13.063) + (+1)(2.330) = −0.13 ± 0.09 eV. It becomes −0.13 − (−1.27) = 1.14 eV when O-rich and −0.13 − (−1.90) = 1.77 eV when O-poor.

Another start, started with one Pb oxidised by two, ended at nearly the same energy, in 118 min of wall time on 16 CPU cores.

```
1 F= -.26980509E+04 E0= -.26980509E+04  d E =-.580812E-18
```

##### Charge 0

VASP printed this energy after each step of the relaxation, in eV, and then these last iterations.

```
   1 F= -.26939792E+04 E0= -.26939792E+04  d E =-.188050E-05  mag=     1.0000
   1 F= -.26944734E+04 E0= -.26944734E+04  d E =-.269447E+04  mag=     0.9999
   2 F= -.26945766E+04 E0= -.26945766E+04  d E =-.269458E+04  mag=     1.0001
   3 F= -.26946508E+04 E0= -.26946508E+04  d E =-.269465E+04  mag=     1.0000
   4 F= -.26946731E+04 E0= -.26946731E+04  d E =-.269467E+04  mag=     1.0000
   5 F= -.26946908E+04 E0= -.26946908E+04  d E =-.269469E+04  mag=     1.0000
   6 F= -.26947037E+04 E0= -.26947037E+04  d E =-.269470E+04  mag=     1.0000
   7 F= -.26947133E+04 E0= -.26947133E+04  d E =-.269471E+04  mag=     1.0000
   8 F= -.26947183E+04 E0= -.26947183E+04  d E =-.269472E+04  mag=     1.0000
   9 F= -.26947215E+04 E0= -.26947215E+04  d E =-.269472E+04  mag=     1.0000
  10 F= -.26947231E+04 E0= -.26947231E+04  d E =-.269472E+04  mag=     1.0000
   1 F= -.26947235E+04 E0= -.26947235E+04  d E =-.280994E-13  mag=     1.0000

       N       E                     dE             d eps       ncg     rms          rms(c)
...
DAV:   8    -0.269472469184E+04    0.31228E-02   -0.69566E-02  3072   0.101E+00    0.351E-01
DAV:   9    -0.269472700312E+04   -0.23113E-02   -0.34374E-02  2248   0.363E-01    0.481E-01
DAV:  10    -0.269472547772E+04    0.15254E-02   -0.48734E-03  2256   0.131E-01    0.384E-01
DAV:  11    -0.269472372725E+04    0.17505E-02   -0.56954E-03  1712   0.132E-01    0.216E-01
DAV:  12    -0.269472338392E+04    0.34333E-03   -0.74901E-03  2200   0.183E-01    0.114E-01
DAV:  13    -0.269472353379E+04   -0.14987E-03   -0.17502E-03  1936   0.110E-01
   1 F= -.26947235E+04 E0= -.26947235E+04  d E =-.280994E-13  mag=     1.0000

  free  energy   TOTEN  =     -2694.72353379 eV
  energy  without entropy=    -2694.72353379  energy(sigma->0) =    -2694.72353379
```

It has 1 hole more than the nominal charges would give. It started from PET-MAD's structure, with the bonds round one or two ions bent to hold the extra charge, slightly shaken. In 12 steps F fell by 0.74 eV, E0 ended at −2694.7235 eV, and the largest force ended at 0.031 eV/Å. The cell's moment is 1.00 μB. The relaxation and the second sampling of k took 105 min of wall time on 16 CPU cores.

Its atoms are O 1 to 40, Ca 41 to 48, Br 49 to 65, Ba 66 to 73 and Pb 74 to 105. These are the relaxed atoms nearest to the defect, and any others that moved far or hold much spin, with the moments that VASP found in their spheres.

| Atom | From the defect (Å) | Offset x, y, z (Å) | Moved (Å) | Moment (μB) |
|---|---|---|---|---|
| Br65 (the defect's) | 0.00 | 0.00 0.00 0.00 |  | 0.12 |
| Pb88 | 2.79 | −0.22 2.70 −0.67 | 0.45 | 0.17 |
| Pb79 | 3.05 | −3.03 −0.30 −0.17 | 0.11 | 0.00 |
| Br56 | 3.15 | 1.50 −2.61 −0.94 | 1.53 | 0.02 |
| Pb86 | 3.27 | 1.79 1.42 2.34 | 0.18 | 0.00 |
| Pb81 | 3.28 | −0.94 −1.28 2.87 | 0.12 | 0.00 |
| O10 | 3.37 | −2.35 −1.88 −1.52 | 0.12 | 0.00 |
| O17 | 3.38 | 1.41 2.96 0.83 | 0.27 | 0.03 |
| O8 | 3.44 | −2.62 −1.73 1.40 | 0.12 | 0.00 |
| Pb97 | 3.51 | −0.89 −1.33 −3.12 | 0.14 | 0.00 |
| Pb87 | 3.51 | 3.42 −0.36 −0.71 | 0.28 | 0.00 |
| Ca41 | 3.62 | −1.44 −3.32 0.11 | 0.08 | 0.00 |
| O39 | 3.95 | 1.25 3.01 −2.24 | 0.21 | 0.11 |
| Br51 | 4.01 | −2.06 2.41 2.46 | 0.05 | 0.00 |
| O6 | 4.70 | −1.05 4.58 −0.01 | 0.34 | 0.24 |
| Br53 | 5.73 | 0.84 −5.66 −0.10 | 0.52 | 0.02 |

VASP's levels round the last filled one were these, in eV.

```
 spin component 1
 k-point     1 :       0.2300   -0.2300   -0.2500
  band No.  band energies     occupation
    479       2.5698      1.00000
    480       2.5917      1.00000
    481       2.6483      1.00000
    482       2.6882      1.00000
    483       2.7376      1.00000
    484       2.9241      1.00000
    485       5.6937      0.00000
    486       5.7476      0.00000
    487       5.7761      0.00000
    488       5.8194      0.00000
    489       5.8492      0.00000
    490       5.8661      0.00000
 spin component 2
 k-point     1 :       0.2300   -0.2300   -0.2500
  band No.  band energies     occupation
    478       2.5197      1.00000
    479       2.5724      1.00000
    480       2.5971      1.00000
    481       2.6529      1.00000
    482       2.6941      1.00000
    483       2.7481      1.00000
    484       3.5569      0.00000
    485       5.6973      0.00000
    486       5.7531      0.00000
    487       5.7798      0.00000
    488       5.8245      0.00000
    489       5.8520      0.00000
```

The mean potential at the atoms differs from the perfect cell's so that −0.076 eV is added to each, and the perfect cell's highest filled level, 2.606 eV, is taken away. The shares are from VASP's projections on the atoms.

| Spin | Band | Level (eV) | Filling | Atoms spanned | Largest shares |
|---|---|---|---|---|---|
| up | 484 | 0.24 | 1.00 | 9.4 | Pb88 20%, O6 17%, Br65 14% |
| up | 485 | 3.01 | 0.00 | 45.6 | Pb102 7%, Pb101 6%, Pb84 5% |
| down | 483 | 0.07 | 1.00 | 23.5 | O12 10%, Pb81 9%, O30 7% |
| down | 484 | 0.88 | 0.00 | 6.3 | Pb88 26%, O6 23%, Br65 14% |

E_defect − E_perfect = −2694.7235 − (−2682.3481) = −12.375 eV.

With the second sampling of k the same atoms gave this.

```
   1 F= -.26946482E+04 E0= -.26946482E+04  d E =-.224294E-18  mag=     1.0000
```

There the difference is −2694.6482 − (−2682.2623) = −12.386 eV. The error bar is √(0.010² + 0.002²), which is rounded to 0.01 eV.

Against the pure elements, with E_F = 0, E_f = −12.375 − (−13.063) = 0.69 ± 0.01 eV. It becomes 0.69 − (−1.27) = 1.96 eV when O-rich and 0.69 − (−1.90) = 2.58 eV when O-poor.

##### Charge −1

VASP printed this energy after each step of the relaxation, in eV, and then these last iterations.

```
   1 F= -.26912099E+04 E0= -.26912099E+04  d E =-.171357E-46
   1 F= -.26913000E+04 E0= -.26913000E+04  d E =-.269130E+04
   2 F= -.26914283E+04 E0= -.26914283E+04  d E =-.269143E+04
   3 F= -.26914503E+04 E0= -.26914503E+04  d E =-.269145E+04
   4 F= -.26914801E+04 E0= -.26914801E+04  d E =-.269148E+04
   5 F= -.26914924E+04 E0= -.26914924E+04  d E =-.269149E+04
   6 F= -.26915005E+04 E0= -.26915005E+04  d E =-.269150E+04
   7 F= -.26915031E+04 E0= -.26915031E+04  d E =-.269150E+04
   8 F= -.26915043E+04 E0= -.26915043E+04  d E =-.269150E+04
   1 F= -.26915051E+04 E0= -.26915051E+04  d E =-.463505E-33

       N       E                     dE             d eps       ncg     rms          rms(c)
...
DAV:   7    -0.269150601953E+04   -0.72725E-04   -0.77991E-03  1408   0.210E-01    0.183E-01
DAV:   8    -0.269150511942E+04    0.90011E-03   -0.68768E-03  1040   0.333E-01    0.973E-02
DAV:   9    -0.269150613075E+04   -0.10113E-02   -0.92836E-03   992   0.168E-01    0.232E-01
DAV:  10    -0.269150565199E+04    0.47876E-03   -0.19833E-03   944   0.108E-01    0.184E-01
DAV:  11    -0.269150516780E+04    0.48419E-03   -0.20072E-03   776   0.778E-02    0.731E-02
DAV:  12    -0.269150511903E+04    0.48775E-04   -0.49601E-04   632   0.493E-02
   1 F= -.26915051E+04 E0= -.26915051E+04  d E =-.463505E-33

  free  energy   TOTEN  =     -2691.50511903 eV
  energy  without entropy=    -2691.50511903  energy(sigma->0) =    -2691.50511903
```

At this charge every ion could keep its nominal one. It started from PET-MAD's structure, slightly shaken. In 10 steps F fell by 0.30 eV, E0 ended at −2691.5051 eV, and the largest force ended at 0.025 eV/Å. Its electrons are even in number, and this run had no unpaired spins. The relaxation and the second sampling of k took 53 min of wall time on 16 CPU cores.

Its atoms are O 1 to 40, Ca 41 to 48, Br 49 to 65, Ba 66 to 73 and Pb 74 to 105. These are the relaxed atoms nearest to the defect, and any others that moved far.

| Atom | From the defect (Å) | Offset x, y, z (Å) | Moved (Å) |
|---|---|---|---|
| Br65 (the defect's) | 0.00 | 0.00 0.00 0.00 |  |
| Pb88 | 3.04 | −0.46 2.83 −1.01 | 0.31 |
| Pb79 | 3.07 | −3.04 0.03 −0.38 | 0.16 |
| Pb81 | 3.08 | −1.09 −0.96 2.72 | 0.24 |
| Pb86 | 3.14 | 1.72 1.69 2.01 | 0.15 |
| Br56 | 3.16 | 1.49 −2.45 −1.32 | 1.73 |
| O8 | 3.32 | −2.75 −1.43 1.20 | 0.19 |
| Ca41 | 3.33 | −1.49 −2.97 −0.09 | 0.16 |
| O10 | 3.36 | −2.41 −1.56 −1.74 | 0.16 |
| Pb87 | 3.42 | 3.26 −0.09 −1.04 | 0.36 |
| O17 | 3.44 | 1.27 3.16 0.48 | 0.17 |
| Pb97 | 3.63 | −0.98 −1.00 −3.35 | 0.16 |
| O12 | 3.67 | −0.34 −2.98 2.12 | 0.10 |
| Br51 | 4.15 | −2.21 2.74 2.19 | 0.06 |
| Br53 | 5.41 | 0.71 −5.36 −0.24 | 0.61 |

VASP's levels round the last filled one were these, in eV.

```
 k-point     1 :       0.2300   -0.2300   -0.2500
  band No.  band energies     occupation
    479       2.5350      2.00000
    480       2.5768      2.00000
    481       2.6290      2.00000
    482       2.6634      2.00000
    483       2.7740      2.00000
    484       3.0012      2.00000
    485       5.6376      0.00000
    486       5.7080      0.00000
    487       5.7391      0.00000
    488       5.7769      0.00000
    489       5.8176      0.00000
    490       5.8577      0.00000
```

The mean potential at the atoms differs from the perfect cell's so that −0.092 eV is added to each, and the perfect cell's highest filled level, 2.606 eV, is taken away. The shares are from VASP's projections on the atoms.

| Band | Level (eV) | Filling | Atoms spanned | Largest shares |
|---|---|---|---|---|
| 484 | 0.30 | 1.00 | 9.4 | O6 21%, Pb88 16%, Pb83 10% |
| 485 | 2.94 | 0.00 | 43.4 | Pb84 8%, Pb87 5%, Pb101 4% |

VASP's potentials at the atoms were these, in eV.

```
       1 -74.3958       2 -74.1057       3 -74.4754       4 -74.4296       5 -74.4853
       6 -73.9583       7 -74.3905       8 -74.2045       9 -74.4369      10 -74.2727
      11 -74.4642      12 -74.0699      13 -74.2997      14 -74.4626      15 -74.3768
      16 -74.1111      17 -74.2172      18 -74.3642      19 -74.3063      20 -74.3907
      21 -74.4336      22 -74.0558      23 -74.4623      24 -74.3864      25 -74.4649
      26 -74.0886      27 -74.4180      28 -74.3671      29 -74.4312      30 -74.2715
      31 -74.4556      32 -74.0141      33 -74.4636      34 -74.4095      35 -74.4053
      36 -74.1246      37 -74.4129      38 -74.3673      39 -74.3321      40 -74.2767
      41 -48.1448      42 -48.1561      43 -48.1500      44 -47.9442      45 -47.9886
      46 -48.1954      47 -48.1359      48 -48.1138      49 -66.8066      50 -66.8132
      51 -66.7408      52 -66.6164      53 -66.7225      54 -66.8225      55 -66.7403
      56 -66.3552      57 -66.8216      58 -66.8258      59 -66.7852      60 -66.7853
      61 -66.8342      62 -66.8416      63 -66.7856      64 -66.7691      65 -66.5724
      66 -40.0507      67 -40.1529      68 -40.1606      69 -40.1465      70 -40.0957
      71 -40.2415      72 -40.0209      73 -40.2011      74 -98.8314      75 -98.9276
      76 -99.4034      77 -99.4598      78 -99.4088      79 -99.2419      80 -98.8794
      81 -98.7203      82 -98.9110      83 -98.7315      84 -99.4465      85 -99.3244
      86 -99.2532      87 -99.3667      88 -98.6802      89 -98.8590      90 -98.8963
      91 -98.9034      92 -99.4292      93 -99.4645      94 -99.4245      95 -99.3713
      96 -98.8854      97 -98.8255      98 -98.8726      99 -98.8878     100 -99.4705
     101 -99.4501     102 -99.4028     103 -99.4101     104 -98.8305     105 -98.7757
```

The point-charge model gives +0.119 eV for the images. Beyond 5.96 Å the 67 far atoms' potentials differ from the model's by −0.097 V, with a scatter of 0.045 V. So E_corr = 0.119 − (−1)(−0.097) = +0.021 eV.

E_defect − E_perfect = −2691.5051 − (−2682.3481) = −9.157 eV.

With the second sampling of k the same atoms gave this.

```
   1 F= -.26914212E+04 E0= -.26914212E+04  d E =-.131396E-29
```

There the difference is −2691.4212 − (−2682.2623) = −9.159 eV. The error bar is √(0.002² + 0.045² + 0.001²), which is rounded to 0.05 eV.

Against the pure elements, with E_F = 0, E_f = −9.157 + (0.021) − (−13.063) + (−1)(2.330) = 1.60 ± 0.05 eV. It becomes 1.60 − (−1.27) = 2.87 eV when O-rich and 1.60 − (−1.90) = 3.49 eV when O-poor.

##### Its transition levels

Its lowest states cross where E_F = (0.69 − (−0.13))/1 = 0.82 eV, from +1 to 0 and E_F = (1.60 − (0.69))/1 = 0.91 eV, from 0 to −1.

#### The Br-on-O antisite, on site O2

##### Charge +1

VASP printed this energy after each step of the relaxation, in eV, and then these last iterations.

```
   1 F= -.26857334E+04 E0= -.26857334E+04  d E =-.151257E-45
   1 F= -.26902030E+04 E0= -.26902030E+04  d E =-.269020E+04
   2 F= -.26915422E+04 E0= -.26915422E+04  d E =-.269154E+04
   3 F= -.26921188E+04 E0= -.26921188E+04  d E =-.269212E+04
   4 F= -.26922414E+04 E0= -.26922414E+04  d E =-.269224E+04
   5 F= -.26923244E+04 E0= -.26923244E+04  d E =-.269232E+04
   6 F= -.26923419E+04 E0= -.26923419E+04  d E =-.269234E+04
   7 F= -.26923508E+04 E0= -.26923508E+04  d E =-.269235E+04
   8 F= -.26923532E+04 E0= -.26923532E+04  d E =-.269235E+04
   9 F= -.26923553E+04 E0= -.26923553E+04  d E =-.269236E+04
  10 F= -.26923569E+04 E0= -.26923569E+04  d E =-.269236E+04
  11 F= -.26923582E+04 E0= -.26923582E+04  d E =-.269236E+04
   1 F= -.26923586E+04 E0= -.26923586E+04  d E =-.866705E-18

       N       E                     dE             d eps       ncg     rms          rms(c)
...
DAV:   4    -0.269235999002E+04   -0.30002E-02   -0.19625E-01  1424   0.116E+00    0.472E-01
DAV:   5    -0.269235843530E+04    0.15547E-02   -0.46809E-02  1440   0.516E-01    0.252E-01
DAV:   6    -0.269235897515E+04   -0.53984E-03   -0.13544E-02  1040   0.214E-01    0.180E-01
DAV:   7    -0.269235866250E+04    0.31265E-03   -0.19277E-03  1096   0.124E-01    0.131E-01
DAV:   8    -0.269235851138E+04    0.15112E-03   -0.49541E-03   880   0.179E-01    0.806E-02
DAV:   9    -0.269235863635E+04   -0.12497E-03   -0.17276E-03   856   0.788E-02
   1 F= -.26923586E+04 E0= -.26923586E+04  d E =-.866705E-18

  free  energy   TOTEN  =     -2692.35863635 eV
  energy  without entropy=    -2692.35863635  energy(sigma->0) =    -2692.35863635
```

At this charge every ion could keep its nominal one. It started from the perfect crystal's positions, slightly shaken. In 13 steps F fell by 6.63 eV, E0 ended at −2692.3586 eV, and the largest force ended at 0.027 eV/Å. Its electrons are even in number, and this run had no unpaired spins. The relaxation and the second sampling of k took 40 min of wall time on 16 CPU cores.

Its atoms are O 1 to 39, Ca 40 to 47, Br 48 to 64, Ba 65 to 72 and Pb 73 to 104. These are the relaxed atoms nearest to the defect, and any others that moved far.

| Atom | From the defect (Å) | Offset x, y, z (Å) | Moved (Å) |
|---|---|---|---|
| Br48 (the defect's) | 0.00 | 0.00 0.00 0.00 | 0.61 |
| Pb81 | 2.84 | −1.16 −2.60 0.05 | 0.62 |
| Pb88 | 2.85 | −1.16 2.60 0.05 | 0.62 |
| Ba65 | 3.10 | 3.00 0.01 0.80 | 0.42 |
| O17 | 3.26 | −2.39 1.65 −1.49 | 0.19 |
| O10 | 3.26 | −2.39 −1.65 −1.49 | 0.19 |
| Ca46 | 3.27 | −1.46 0.00 2.92 | 0.11 |
| Ca42 | 3.35 | −1.40 0.00 −3.04 | 0.11 |
| O19 | 3.38 | −2.48 1.67 1.57 | 0.08 |
| O13 | 3.38 | −2.48 −1.67 1.57 | 0.08 |
| Br49 | 3.61 | 0.95 −2.07 −2.80 | 0.15 |
| Br52 | 3.62 | 0.95 2.07 −2.81 | 0.15 |
| Br57 | 3.76 | 0.97 −1.92 3.09 | 0.12 |
| Br60 | 3.77 | 0.97 1.92 3.09 | 0.12 |

VASP's levels round the last filled one were these, in eV.

```
 k-point     1 :       0.2300   -0.2300   -0.2500
  band No.  band energies     occupation
    475       2.5177      2.00000
    476       2.5750      2.00000
    477       2.5910      2.00000
    478       2.6400      2.00000
    479       2.6783      2.00000
    480       2.6878      2.00000
    481       5.4587      0.00000
    482       5.6604      0.00000
    483       5.6939      0.00000
    484       5.7441      0.00000
    485       5.8037      0.00000
    486       5.8336      0.00000
```

The mean potential at the atoms differs from the perfect cell's so that −0.054 eV is added to each, and the perfect cell's highest filled level, 2.606 eV, is taken away. The shares are from VASP's projections on the atoms.

| Band | Level (eV) | Filling | Atoms spanned | Largest shares |
|---|---|---|---|---|
| 480 | 0.03 | 1.00 | 27.2 | O5 8%, Pb82 7%, Pb87 7% |
| 481 | 2.80 | 0.00 | 24.3 | Pb81 11%, Pb88 11%, Pb83 5% |

VASP's potentials at the atoms were these, in eV.

```
       1 -74.4224       2 -74.3791       3 -74.3746       4 -74.3838       5 -74.0468
       6 -74.3759       7 -74.4206       8 -74.3837       9 -74.3762      10 -74.6611
      11 -74.1183      12 -74.4000      13 -74.7135      14 -74.4064      15 -74.0348
      16 -74.4048      17 -74.6655      18 -74.4125      19 -74.7160      20 -74.3801
      21 -74.1152      22 -74.3467      23 -74.4783      24 -74.3844      25 -74.0532
      26 -74.3473      27 -74.3801      28 -74.3826      29 -74.4802      30 -74.4882
      31 -74.0690      32 -74.3979      33 -74.4821      34 -74.3768      35 -74.0356
      36 -74.4024      37 -74.4914      38 -74.3793      39 -74.4861      40 -48.1335
      41 -48.0644      42 -48.5487      43 -48.0968      44 -48.1078      45 -48.0605
      46 -48.5182      47 -48.0884      48 -67.1914      49 -66.6557      50 -66.7653
      51 -66.7683      52 -66.6588      53 -66.8062      54 -66.9058      55 -66.9063
      56 -66.8076      57 -66.7132      58 -66.7181      59 -66.7186      60 -66.7133
      61 -66.7893      62 -66.7156      63 -66.7162      64 -66.7885      65 -39.9749
      66 -40.1306      67 -40.3891      68 -40.1390      69 -40.0938      70 -40.0891
      71 -40.1587      72 -40.1631      73 -98.9159      74 -98.7879      75 -99.3434
      76 -99.3542      77 -99.3541      78 -99.3452      79 -98.7875      80 -98.9181
      81 -99.5701      82 -98.7814      83 -99.4494      84 -99.3842      85 -99.3851
      86 -99.4476      87 -98.7822      88 -99.5717      89 -98.8287      90 -98.7819
      91 -99.3846      92 -99.3158      93 -99.3170      94 -99.3864      95 -98.7811
      96 -98.8277      97 -98.8588      98 -98.7981      99 -99.5092     100 -99.3663
     101 -99.3637     102 -99.5071     103 -98.7994     104 -98.8593
```

The point-charge model gives +0.119 eV for the images. Beyond 5.96 Å the 68 far atoms' potentials differ from the model's by −0.054 V, with a scatter of 0.041 V. So E_corr = 0.119 − (+1)(−0.054) = +0.172 eV.

E_defect − E_perfect = −2692.3586 − (−2682.3481) = −10.011 eV.

With the second sampling of k the same atoms gave this.

```
   1 F= -.26922771E+04 E0= -.26922771E+04  d E =-.258084E-14
```

There the difference is −2692.2771 − (−2682.2623) = −10.015 eV. The error bar is √(0.004² + 0.041² + 0.001²), which is rounded to 0.04 eV.

Against the pure elements, with E_F = 0, E_f = −10.011 + (0.172) − (−13.063) + (−5.676) + (+1)(2.330) = −0.12 ± 0.04 eV. It becomes −0.12 − (−1.27) + (−1.34) = −0.19 eV when O-rich and −0.12 − (−1.90) + (−2.58) = −0.81 eV when O-poor.

##### Charge 0, from the atoms of charge −1

VASP printed this energy after each step of the relaxation, in eV, and then these last iterations.

```
   1 F= -.26868909E+04 E0= -.26868909E+04  d E =-.109681E-18  mag=     1.0000
   1 F= -.26871740E+04 E0= -.26871740E+04  d E =-.268717E+04  mag=     1.0000
   2 F= -.26872533E+04 E0= -.26872533E+04  d E =-.268725E+04  mag=     1.0000
   3 F= -.26872693E+04 E0= -.26872693E+04  d E =-.268727E+04  mag=     1.0000
   4 F= -.26872823E+04 E0= -.26872823E+04  d E =-.268728E+04  mag=     1.0000
   5 F= -.26872881E+04 E0= -.26872881E+04  d E =-.268729E+04  mag=     1.0000
   6 F= -.26872963E+04 E0= -.26872963E+04  d E =-.268730E+04  mag=     1.0000
   7 F= -.26872997E+04 E0= -.26872997E+04  d E =-.268730E+04  mag=     1.0000
   8 F= -.26873021E+04 E0= -.26873021E+04  d E =-.268730E+04  mag=     1.0000
   9 F= -.26873017E+04 E0= -.26873017E+04  d E =-.268730E+04  mag=     1.0000
  10 F= -.26873025E+04 E0= -.26873025E+04  d E =-.268730E+04  mag=     1.0000
   1 F= -.26873024E+04 E0= -.26873024E+04  d E =-.352458E-23  mag=     1.0000

       N       E                     dE             d eps       ncg     rms          rms(c)
...
DAV:   3    -0.268730263595E+04    0.38628E-01   -0.11874E-01  2816   0.116E+00    0.426E-01
DAV:   4    -0.268730347913E+04   -0.84318E-03   -0.78870E-02  3024   0.770E-01    0.324E-01
DAV:   5    -0.268730293465E+04    0.54448E-03   -0.23166E-02  2816   0.371E-01    0.177E-01
DAV:   6    -0.268730279260E+04    0.14205E-03   -0.43894E-03  1984   0.153E-01    0.115E-01
DAV:   7    -0.268730248483E+04    0.30776E-03   -0.18372E-03  1784   0.132E-01    0.537E-02
DAV:   8    -0.268730244447E+04    0.40367E-04   -0.82798E-04  1544   0.851E-02
   1 F= -.26873024E+04 E0= -.26873024E+04  d E =-.352458E-23  mag=     1.0000

  free  energy   TOTEN  =     -2687.30244447 eV
  energy  without entropy=    -2687.30244447  energy(sigma->0) =    -2687.30244447
```

It has 1 electron more than the nominal charges would give. It started from an earlier relaxed structure of charge −1, whose atoms had ended in other places. In 12 steps F fell by 0.41 eV, E0 ended at −2687.3024 eV, and the largest force ended at 0.046 eV/Å. The cell's moment is 1.00 μB. The relaxation and the second sampling of k took 112 min of wall time on 16 CPU cores.

Its atoms are O 1 to 39, Ca 40 to 47, Br 48 to 64, Ba 65 to 72 and Pb 73 to 104. These are the relaxed atoms nearest to the defect, and any others that moved far or hold much spin, with the moments that VASP found in their spheres.

| Atom | From the defect (Å) | Offset x, y, z (Å) | Moved (Å) | Moment (μB) |
|---|---|---|---|---|
| Br48 (the defect's) | 0.00 | 0.00 0.00 0.00 | 0.60 | 0.01 |
| Pb88 | 2.86 | −0.91 2.71 −0.02 | 0.34 | 0.01 |
| Pb81 | 3.04 | −1.50 −2.64 −0.02 | 1.18 | 0.13 |
| Ba65 | 3.11 | 3.01 0.40 0.69 | 0.35 | 0.00 |
| O10 | 3.15 | −2.35 −1.33 −1.62 | 0.24 | 0.03 |
| Ca46 | 3.16 | −1.39 0.23 2.83 | 0.17 | 0.00 |
| O13 | 3.25 | −2.52 −1.37 1.54 | 0.15 | 0.01 |
| O17 | 3.35 | −2.26 1.91 −1.57 | 0.11 | 0.00 |
| Ca42 | 3.38 | −1.32 0.26 −3.10 | 0.17 | 0.00 |
| O19 | 3.39 | −2.36 1.93 1.49 | 0.11 | 0.00 |
| Br49 | 3.58 | 1.02 −1.79 −2.93 | 0.22 | 0.00 |
| Br57 | 3.69 | 1.08 −1.57 3.17 | 0.07 | 0.00 |
| Br52 | 3.82 | 1.06 2.31 −2.84 | 0.03 | 0.00 |
| Br60 | 3.88 | 1.04 2.25 2.98 | 0.13 | 0.00 |
| Br55 | 6.02 | −1.89 5.70 0.44 | 0.32 | 0.00 |
| Br54 | 6.41 | −2.18 −6.03 −0.04 | 0.84 | 0.03 |

VASP's levels round the last filled one were these, in eV.

```
 spin component 1
 k-point     1 :       0.2300   -0.2300   -0.2500
  band No.  band energies     occupation
    476       2.5435      1.00000
    477       2.5648      1.00000
    478       2.6177      1.00000
    479       2.6420      1.00000
    480       2.6667      1.00000
    481       4.5813      1.00000
    482       5.4844      0.00000
    483       5.6786      0.00000
    484       5.6993      0.00000
    485       5.7477      0.00000
    486       5.7807      0.00000
    487       5.8138      0.00000
 spin component 2
 k-point     1 :       0.2300   -0.2300   -0.2500
  band No.  band energies     occupation
    475       2.5022      1.00000
    476       2.5490      1.00000
    477       2.5717      1.00000
    478       2.6240      1.00000
    479       2.6462      1.00000
    480       2.6717      1.00000
    481       5.2081      0.00000
    482       5.5614      0.00000
    483       5.6983      0.00000
    484       5.7212      0.00000
    485       5.7717      0.00000
    486       5.8048      0.00000
```

The mean potential at the atoms differs from the perfect cell's so that −0.053 eV is added to each, and the perfect cell's highest filled level, 2.606 eV, is taken away. The shares are from VASP's projections on the atoms.

| Spin | Band | Level (eV) | Filling | Atoms spanned | Largest shares |
|---|---|---|---|---|---|
| up | 481 | 1.92 | 1.00 | 8.5 | Pb81 26%, Pb84 18%, Pb76 9% |
| up | 482 | 2.82 | 0.00 | 20.6 | Pb99 11%, Pb81 10%, Pb83 7% |
| down | 480 | 0.01 | 1.00 | 29.6 | Pb82 7%, O5 7%, Pb87 5% |
| down | 481 | 2.55 | 0.00 | 11 | Pb81 21%, Pb84 16%, Pb76 11% |
| down | 482 | 2.90 | 0.00 | 22 | Pb99 12%, Pb81 8%, Pb100 8% |

E_defect − E_perfect = −2687.3024 − (−2682.3481) = −4.954 eV.

With the second sampling of k the same atoms gave this.

```
   1 F= -.26872355E+04 E0= -.26872355E+04  d E =-.101654E-18  mag=     1.0000
```

There the difference is −2687.2355 − (−2682.2623) = −4.973 eV. The error bar is √(0.019² + 0.001²), which is rounded to 0.02 eV.

Against the pure elements, with E_F = 0, E_f = −4.954 − (−13.063) + (−5.676) = 2.43 ± 0.02 eV. It becomes 2.43 − (−1.27) + (−1.34) = 2.37 eV when O-rich and 2.43 − (−1.90) + (−2.58) = 1.74 eV when O-poor.

Another start ended at nearly the same energy, in 313 min of wall time on 16 CPU cores.

```
1 F= -.26872951E+04 E0= -.26872951E+04  d E =-.174165E-17  mag=     0.9998
```

##### Charge −1

VASP printed this energy after each step of the relaxation, in eV, and then these last iterations.

```
   1 F= -.26744160E+04 E0= -.26744075E+04  d E =-.169388E-01
   1 F= -.26789154E+04 E0= -.26789126E+04  d E =-.267892E+04
   2 F= -.26803902E+04 E0= -.26803902E+04  d E =-.268039E+04
   3 F= -.26812307E+04 E0= -.26812307E+04  d E =-.268123E+04
   4 F= -.26815923E+04 E0= -.26815923E+04  d E =-.268159E+04
   5 F= -.26817642E+04 E0= -.26817642E+04  d E =-.268176E+04
   6 F= -.26819189E+04 E0= -.26819189E+04  d E =-.268192E+04
   7 F= -.26819456E+04 E0= -.26819456E+04  d E =-.268195E+04
   8 F= -.26821240E+04 E0= -.26821240E+04  d E =-.268212E+04
   9 F= -.26821930E+04 E0= -.26821930E+04  d E =-.268219E+04
  10 F= -.26822839E+04 E0= -.26822839E+04  d E =-.268228E+04
  11 F= -.26823315E+04 E0= -.26823315E+04  d E =-.268233E+04
  12 F= -.26823758E+04 E0= -.26823758E+04  d E =-.268238E+04
  13 F= -.26824001E+04 E0= -.26824001E+04  d E =-.268240E+04
  14 F= -.26824175E+04 E0= -.26824175E+04  d E =-.268242E+04
  15 F= -.26824299E+04 E0= -.26824299E+04  d E =-.268243E+04
  16 F= -.26824378E+04 E0= -.26824378E+04  d E =-.268244E+04
  17 F= -.26824429E+04 E0= -.26824429E+04  d E =-.268244E+04
  18 F= -.26824449E+04 E0= -.26824449E+04  d E =-.268244E+04
   1 F= -.26824465E+04 E0= -.26824465E+04  d E =-.120140E-29

       N       E                     dE             d eps       ncg     rms          rms(c)
...
DAV:   5    -0.268244688962E+04    0.13768E-02   -0.26661E-02  1400   0.389E-01    0.331E-01
DAV:   6    -0.268244678477E+04    0.10485E-03   -0.15819E-02  1048   0.214E-01    0.159E-01
DAV:   7    -0.268244737419E+04   -0.58942E-03   -0.56798E-03  1384   0.161E-01    0.200E-01
DAV:   8    -0.268244659913E+04    0.77506E-03   -0.38827E-03  1096   0.168E-01    0.117E-01
DAV:   9    -0.268244666360E+04   -0.64473E-04   -0.43807E-03   864   0.117E-01    0.119E-01
DAV:  10    -0.268244651072E+04    0.15288E-03   -0.12476E-03   848   0.758E-02
   1 F= -.26824465E+04 E0= -.26824465E+04  d E =-.120140E-29

  free  energy   TOTEN  =     -2682.44651072 eV
  energy  without entropy=    -2682.44651072  energy(sigma->0) =    -2682.44651072
```

It has 2 electrons more than the nominal charges would give. It started from the perfect crystal's positions, slightly shaken. In 20 steps F fell by 8.03 eV, E0 ended at −2682.4465 eV, and the largest force ended at 0.027 eV/Å. Its electrons are even in number, and this run had no unpaired spins. The relaxation and the second sampling of k took 34 min of wall time on 16 CPU cores.

Its atoms are O 1 to 39, Ca 40 to 47, Br 48 to 64, Ba 65 to 72 and Pb 73 to 104. These are the relaxed atoms nearest to the defect, and any others that moved far.

| Atom | From the defect (Å) | Offset x, y, z (Å) | Moved (Å) |
|---|---|---|---|
| Br48 (the defect's) | 0.00 | 0.00 0.00 0.00 | 0.66 |
| Pb88 | 2.85 | −0.85 2.72 −0.05 | 0.18 |
| Ba65 | 3.12 | 2.99 0.62 0.62 | 0.32 |
| O10 | 3.12 | −2.30 −1.29 −1.66 | 0.34 |
| Ca46 | 3.13 | −1.38 0.30 2.79 | 0.26 |
| O13 | 3.22 | −2.53 −1.29 1.53 | 0.25 |
| Pb81 | 3.26 | −1.69 −2.79 −0.02 | 1.55 |
| O17 | 3.38 | −2.23 1.96 −1.60 | 0.10 |
| Ca42 | 3.40 | −1.30 0.32 −3.12 | 0.26 |
| O19 | 3.41 | −2.34 2.00 1.46 | 0.17 |
| Br49 | 3.59 | 1.06 −1.66 −3.00 | 0.25 |
| Br57 | 3.69 | 1.13 −1.33 3.26 | 0.23 |
| Ba67 | 3.89 | −3.87 0.36 −0.15 | 0.17 |
| Br52 | 3.92 | 1.09 2.43 −2.88 | 0.04 |
| Pb76 | 4.04 | 1.63 −3.69 0.29 | 0.50 |
| Br55 | 5.97 | −1.79 5.68 0.45 | 0.53 |
| Br54 | 6.51 | −2.17 −6.13 −0.22 | 1.13 |

VASP's levels round the last filled one were these, in eV.

```
 k-point     1 :       0.2300   -0.2300   -0.2500
  band No.  band energies     occupation
    476       2.5306      2.00000
    477       2.5580      2.00000
    478       2.6086      2.00000
    479       2.6321      2.00000
    480       2.6614      2.00000
    481       4.5270      2.00000
    482       5.4251      0.00000
    483       5.6286      0.00000
    484       5.6463      0.00000
    485       5.7238      0.00000
    486       5.7717      0.00000
    487       5.8034      0.00000
```

The mean potential at the atoms differs from the perfect cell's so that −0.055 eV is added to each, and the perfect cell's highest filled level, 2.606 eV, is taken away. The shares are from VASP's projections on the atoms.

| Band | Level (eV) | Filling | Atoms spanned | Largest shares |
|---|---|---|---|---|
| 481 | 1.87 | 1.00 | 8.3 | Pb81 24%, Pb84 19%, Pb76 14% |
| 482 | 2.76 | 0.00 | 18.2 | Pb81 13%, Pb99 12%, O10 7% |

VASP's potentials at the atoms were these, in eV.

```
       1 -74.4356       2 -74.2371       3 -74.3842       4 -74.3879       5 -74.0816
       6 -74.4764       7 -74.5150       8 -74.4696       9 -74.5088      10 -74.2543
      11 -74.1276      12 -74.2036      13 -74.3838      14 -74.2078      15 -74.0482
      16 -74.4570      17 -74.6309      18 -74.4784      19 -74.6396      20 -74.3909
      21 -74.1527      22 -74.4033      23 -74.4550      24 -74.2328      25 -74.0944
      26 -74.4245      27 -74.5052      28 -74.4837      29 -74.5445      30 -74.5222
      31 -74.1525      32 -74.3686      33 -74.4287      34 -74.4057      35 -74.0905
      36 -74.4792      37 -74.4975      38 -74.4525      39 -74.5474      40 -48.2030
      41 -47.9716      42 -48.4446      43 -48.1312      44 -48.1685      45 -48.0808
      46 -48.3972      47 -48.1508      48 -66.6203      49 -66.6468      50 -66.2178
      51 -66.8312      52 -66.8096      53 -66.8448      54 -66.1395      55 -66.9187
      56 -66.8970      57 -66.7311      58 -66.7720      59 -66.8499      60 -66.8545
      61 -66.8671      62 -66.7802      63 -66.8103      64 -66.8712      65 -40.0868
      66 -40.2059      67 -40.3226      68 -40.1043      69 -40.2099      70 -40.2642
      71 -40.2520      72 -40.1459      73 -98.8803      74 -98.8197      75 -99.3698
      76 -98.9213      77 -99.4978      78 -99.5057      79 -98.9065      80 -98.9887
      81 -98.8147      82 -98.7722      83 -99.3319      84 -98.8481      85 -99.4543
      86 -99.5327      87 -98.8943      88 -99.3698      89 -98.8849      90 -98.8418
      91 -99.4138      92 -99.3808      93 -99.4710      94 -99.5333      95 -98.8749
      96 -98.9629      97 -98.9056      98 -98.7954      99 -99.4699     100 -99.4328
     101 -99.4759     102 -99.5334     103 -98.9160     104 -98.9202
```

The point-charge model gives +0.119 eV for the images. Beyond 5.96 Å the 66 far atoms' potentials differ from the model's by −0.114 V, with a scatter of 0.148 V. So E_corr = 0.119 − (−1)(−0.114) = +0.005 eV.

E_defect − E_perfect = −2682.4465 − (−2682.3481) = −0.098 eV.

With the second sampling of k the same atoms gave this.

```
   1 F= -.26823582E+04 E0= -.26823582E+04  d E =-.148338E-16
```

There the difference is −2682.3582 − (−2682.2623) = −0.096 eV. The error bar is √(0.003² + 0.148² + 0.002²), which is rounded to 0.15 eV.

Against the pure elements, with E_F = 0, E_f = −0.098 + (0.005) − (−13.063) + (−5.676) + (−1)(2.330) = 4.96 ± 0.15 eV. It becomes 4.96 − (−1.27) + (−1.34) = 4.90 eV when O-rich and 4.96 − (−1.90) + (−2.58) = 4.27 eV when O-poor.

Another start, from the atoms of charge 0, ended at nearly the same energy, in 40 min of wall time on 16 CPU cores.

```
1 F= -.26824451E+04 E0= -.26824451E+04  d E =-.519143E-34
```

##### Its transition levels

Its lowest states cross where E_F = (4.96 − (−0.12))/2 = 2.54 eV, from +1 to −1.

#### The O vacancy, on site O2

##### Charge +2

VASP printed this energy after each step of the relaxation, in eV, and then these last iterations.

```
   1 F= -.26796255E+04 E0= -.26796255E+04  d E =-.386947E-15
   1 F= -.26807699E+04 E0= -.26807699E+04  d E =-.268077E+04
   2 F= -.26809661E+04 E0= -.26809661E+04  d E =-.268097E+04
   3 F= -.26810353E+04 E0= -.26810353E+04  d E =-.268104E+04
   4 F= -.26810750E+04 E0= -.26810750E+04  d E =-.268108E+04
   5 F= -.26810935E+04 E0= -.26810935E+04  d E =-.268109E+04
   6 F= -.26811034E+04 E0= -.26811034E+04  d E =-.268110E+04
   7 F= -.26811081E+04 E0= -.26811081E+04  d E =-.268111E+04
   8 F= -.26811103E+04 E0= -.26811103E+04  d E =-.268111E+04
   9 F= -.26811125E+04 E0= -.26811125E+04  d E =-.268111E+04
  10 F= -.26811137E+04 E0= -.26811137E+04  d E =-.268111E+04
   1 F= -.26811137E+04 E0= -.26811137E+04  d E =-.542447E-11

       N       E                     dE             d eps       ncg     rms          rms(c)
...
DAV:   6    -0.268111487259E+04    0.69622E-03   -0.23097E-02  1064   0.294E-01    0.331E-01
DAV:   7    -0.268111488476E+04   -0.12170E-04   -0.15808E-02  1376   0.254E-01    0.255E-01
DAV:   8    -0.268111386097E+04    0.10238E-02   -0.10812E-02  1224   0.248E-01    0.148E-01
DAV:   9    -0.268111387816E+04   -0.17190E-04   -0.57328E-03  1008   0.134E-01    0.132E-01
DAV:  10    -0.268111365593E+04    0.22223E-03   -0.27488E-03   952   0.104E-01    0.513E-02
DAV:  11    -0.268111366612E+04   -0.10186E-04   -0.59240E-04   696   0.479E-02
   1 F= -.26811137E+04 E0= -.26811137E+04  d E =-.542447E-11

  free  energy   TOTEN  =     -2681.11366612 eV
  energy  without entropy=    -2681.11366612  energy(sigma->0) =    -2681.11366612
```

At this charge every ion could keep its nominal one. It started from the perfect crystal's positions, slightly shaken. In 12 steps F fell by 1.49 eV, E0 ended at −2681.1137 eV, and the largest force ended at 0.033 eV/Å. Its electrons are even in number, and this run had no unpaired spins. The relaxation and the second sampling of k took 43 min of wall time on 16 CPU cores.

Its atoms are O 1 to 39, Ca 40 to 47, Br 48 to 63, Ba 64 to 71 and Pb 72 to 103. These are the relaxed atoms nearest to the defect, and any others that moved far.

| Atom | From the defect (Å) | Offset x, y, z (Å) | Moved (Å) |
|---|---|---|---|
| Pb87 | 2.73 | −0.89 2.54 −0.45 | 0.54 |
| Pb80 | 2.74 | −0.90 −2.55 −0.45 | 0.54 |
| Ca46 | 2.83 | −1.33 0.00 2.50 | 0.29 |
| O19 | 2.93 | −2.22 1.61 1.03 | 0.14 |
| O13 | 2.93 | −2.22 −1.61 1.03 | 0.14 |
| Ba64 | 3.00 | 3.00 0.00 0.02 | 0.21 |
| Br56 | 3.16 | 1.07 −1.84 2.34 | 0.31 |
| Br59 | 3.17 | 1.07 1.86 2.33 | 0.31 |
| O17 | 3.31 | −2.12 1.59 −1.98 | 0.16 |
| O10 | 3.31 | −2.12 −1.60 −1.98 | 0.16 |
| Br48 | 3.74 | 1.17 −1.85 −3.03 | 0.33 |
| Br51 | 3.75 | 1.17 1.86 −3.04 | 0.32 |
| Ca42 | 3.81 | −1.22 0.00 −3.61 | 0.12 |
| Ba66 | 3.89 | −3.85 0.00 −0.56 | 0.08 |

VASP's levels round the last filled one were these, in eV.

```
 k-point     1 :       0.2300   -0.2300   -0.2500
  band No.  band energies     occupation
    471       2.4567      2.00000
    472       2.5200      2.00000
    473       2.5429      2.00000
    474       2.5814      2.00000
    475       2.6094      2.00000
    476       2.6412      2.00000
    477       4.8969      0.00000
    478       5.4316      0.00000
    479       5.5548      0.00000
    480       5.6081      0.00000
    481       5.6796      0.00000
    482       5.7335      0.00000
```

The mean potential at the atoms differs from the perfect cell's so that +0.017 eV is added to each, and the perfect cell's highest filled level, 2.606 eV, is taken away. The shares are from VASP's projections on the atoms.

| Band | Level (eV) | Filling | Atoms spanned | Largest shares |
|---|---|---|---|---|
| 476 | 0.05 | 1.00 | 31 | O5 8%, Pb81 7%, Pb86 7% |
| 477 | 2.31 | 0.00 | 8.3 | Pb87 23%, Pb80 23%, Br54 5% |
| 478 | 2.84 | 0.00 | 16.4 | Pb87 16%, Pb80 16%, Br54 5% |

VASP's potentials at the atoms were these, in eV.

```
       1 -74.4671       2 -74.3916       3 -74.4516       4 -74.4329       5 -74.0636
       6 -74.3863       7 -74.4661       8 -74.4301       9 -74.4533      10 -74.8274
      11 -74.1214      12 -74.4247      13 -74.8889      14 -74.4447      15 -74.1086
      16 -74.4252      17 -74.8285      18 -74.4447      19 -74.8924      20 -74.4598
      21 -74.2522      22 -74.4114      23 -74.5092      24 -74.3893      25 -74.0658
      26 -74.4095      27 -74.4598      28 -74.3843      29 -74.5082      30 -74.6683
      31 -74.0932      32 -74.4223      33 -74.6350      34 -74.4182      35 -74.1048
      36 -74.4225      37 -74.6672      38 -74.4185      39 -74.6356      40 -48.1824
      41 -48.0982      42 -48.5045      43 -48.1116      44 -48.1552      45 -48.1143
      46 -48.5208      47 -48.1133      48 -66.8269      49 -66.7860      50 -66.7848
      51 -66.8237      52 -66.8564      53 -67.1470      54 -67.1418      55 -66.8593
      56 -66.9399      57 -66.7466      58 -66.7437      59 -66.9371      60 -66.8253
      61 -66.7479      62 -66.7473      63 -66.8273      64 -40.4788      65 -40.1079
      66 -40.4587      67 -40.1522      68 -40.1810      69 -40.0783      70 -40.3412
      71 -40.2091      72 -98.8774      73 -98.8334      74 -99.4021      75 -99.3600
      76 -99.3556      77 -99.4013      78 -98.8291      79 -98.8810      80 -99.8299
      81 -98.7938      82 -99.5807      83 -99.4212      84 -99.4221      85 -99.5804
      86 -98.7948      87 -99.8272      88 -98.8533      89 -98.8277      90 -99.4677
      91 -99.3686      92 -99.3656      93 -99.4666      94 -98.8231      95 -98.8554
      96 -99.0065      97 -98.8103      98 -99.6567      99 -99.3690     100 -99.3688
     101 -99.6574     102 -98.8111     103 -99.0055
```

The point-charge model gives +0.474 eV for the images. Beyond 5.96 Å the 68 far atoms' potentials differ from the model's by +0.016 V, with a scatter of 0.038 V. So E_corr = 0.474 − (+2)(0.016) = +0.442 eV.

E_defect − E_perfect = −2681.1137 − (−2682.3481) = 1.234 eV.

With the second sampling of k the same atoms gave this.

```
   1 F= -.26810328E+04 E0= -.26810328E+04  d E =-.584867E-47
```

There the difference is −2681.0328 − (−2682.2623) = 1.230 eV. The error bar is √(0.005² + 0.076² + 0.002²), which is rounded to 0.08 eV.

Against the pure elements, with E_F = 0, E_f = 1.234 + (0.442) + (−5.676) + (+2)(2.330) = 0.66 ± 0.08 eV. It becomes 0.66 + (−1.34) = −0.68 eV when O-rich and 0.66 + (−2.58) = −1.92 eV when O-poor.

##### Charge +1

VASP printed this energy after each step of the relaxation, in eV, and then these last iterations.

```
   1 F= -.26765798E+04 E0= -.26765798E+04  d E =-.463383E-38  mag=     1.0000
   1 F= -.26768494E+04 E0= -.26768494E+04  d E =-.267685E+04  mag=     1.0000
   2 F= -.26769362E+04 E0= -.26769362E+04  d E =-.267694E+04  mag=     1.0000
   3 F= -.26769697E+04 E0= -.26769697E+04  d E =-.267697E+04  mag=     1.0000
   4 F= -.26769873E+04 E0= -.26769873E+04  d E =-.267699E+04  mag=     1.0000
   5 F= -.26769906E+04 E0= -.26769906E+04  d E =-.267699E+04  mag=     1.0000
   6 F= -.26769955E+04 E0= -.26769955E+04  d E =-.267700E+04  mag=     1.0000
   7 F= -.26769964E+04 E0= -.26769964E+04  d E =-.267700E+04  mag=     1.0000
   8 F= -.26769986E+04 E0= -.26769986E+04  d E =-.267700E+04  mag=     1.0000
   9 F= -.26769987E+04 E0= -.26769987E+04  d E =-.267700E+04  mag=     1.0000
  10 F= -.26769996E+04 E0= -.26769996E+04  d E =-.267700E+04  mag=     1.0000
   1 F= -.26770005E+04 E0= -.26770005E+04  d E =-.195252E-26  mag=     1.0000

       N       E                     dE             d eps       ncg     rms          rms(c)
...
DAV:   7    -0.267700256031E+04    0.16342E-02   -0.92153E-03  2848   0.278E-01    0.281E-01
DAV:   8    -0.267700192793E+04    0.63238E-03   -0.39309E-02  2392   0.496E-01    0.279E-01
DAV:   9    -0.267700240536E+04   -0.47743E-03   -0.11710E-02  2160   0.195E-01    0.343E-01
DAV:  10    -0.267700073577E+04    0.16696E-02   -0.63967E-03  1840   0.136E-01    0.159E-01
DAV:  11    -0.267700052081E+04    0.21495E-03   -0.31901E-03  2064   0.944E-02    0.544E-02
DAV:  12    -0.267700045897E+04    0.61840E-04   -0.49679E-04  1328   0.728E-02
   1 F= -.26770005E+04 E0= -.26770005E+04  d E =-.195252E-26  mag=     1.0000

  free  energy   TOTEN  =     -2677.00045897 eV
  energy  without entropy=    -2677.00045897  energy(sigma->0) =    -2677.00045897
```

It has 1 electron more than the nominal charges would give. It started from the perfect crystal's positions, slightly shaken. In 12 steps F fell by 0.42 eV, E0 ended at −2677.0005 eV, and the largest force ended at 0.028 eV/Å. The cell's moment is 1.00 μB. The relaxation and the second sampling of k took 71 min of wall time on 16 CPU cores.

Its atoms are O 1 to 39, Ca 40 to 47, Br 48 to 63, Ba 64 to 71 and Pb 72 to 103. These are the relaxed atoms nearest to the defect, and any others that moved far or hold much spin, with the moments that VASP found in their spheres.

| Atom | From the defect (Å) | Offset x, y, z (Å) | Moved (Å) | Moment (μB) |
|---|---|---|---|---|
| Pb80 | 2.07 | −0.64 −1.91 −0.45 | 0.15 | 0.13 |
| Pb87 | 2.07 | −0.64 1.92 −0.45 | 0.15 | 0.12 |
| Ca46 | 2.88 | −1.32 0.00 2.56 | 0.34 | 0.00 |
| O19 | 2.91 | −2.23 1.55 1.05 | 0.16 | 0.02 |
| O13 | 2.91 | −2.24 −1.55 1.05 | 0.16 | 0.01 |
| Ba64 | 2.96 | 2.96 0.00 0.08 | 0.16 | 0.01 |
| O17 | 3.29 | −2.12 1.50 −2.01 | 0.10 | 0.02 |
| O10 | 3.29 | −2.12 −1.50 −2.01 | 0.10 | 0.02 |
| Br59 | 3.37 | 1.12 1.86 2.57 | 0.10 | 0.00 |
| Br56 | 3.37 | 1.12 −1.86 2.57 | 0.10 | 0.00 |
| Ca42 | 3.89 | −1.25 0.00 −3.68 | 0.06 | 0.00 |
| Ba66 | 3.92 | −3.89 0.00 −0.54 | 0.11 | 0.00 |
| Br51 | 4.00 | 1.16 1.92 −3.31 | 0.04 | 0.00 |
| Br48 | 4.00 | 1.16 −1.92 −3.31 | 0.04 | 0.00 |

VASP's levels round the last filled one were these, in eV.

```
 spin component 1
 k-point     1 :       0.2300   -0.2300   -0.2500
  band No.  band energies     occupation
    472       2.4927      1.00000
    473       2.5115      1.00000
    474       2.5474      1.00000
    475       2.5892      1.00000
    476       2.6084      1.00000
    477       3.4746      1.00000
    478       5.3616      0.00000
    479       5.5625      0.00000
    480       5.6693      0.00000
    481       5.7019      0.00000
    482       5.7458      0.00000
    483       5.7839      0.00000
 spin component 2
 k-point     1 :       0.2300   -0.2300   -0.2500
  band No.  band energies     occupation
    471       2.4401      1.00000
    472       2.4963      1.00000
    473       2.5130      1.00000
    474       2.5502      1.00000
    475       2.5912      1.00000
    476       2.6101      1.00000
    477       4.3632      0.00000
    478       5.5514      0.00000
    479       5.5855      0.00000
    480       5.6793      0.00000
    481       5.7082      0.00000
    482       5.7591      0.00000
```

The mean potential at the atoms differs from the perfect cell's so that +0.019 eV is added to each, and the perfect cell's highest filled level, 2.606 eV, is taken away. The shares are from VASP's projections on the atoms.

| Spin | Band | Level (eV) | Filling | Atoms spanned | Largest shares |
|---|---|---|---|---|---|
| up | 477 | 0.89 | 1.00 | 6.3 | Pb80 27%, Pb87 27%, O10 4% |
| up | 478 | 2.77 | 0.00 | 12 | Pb87 18%, Pb80 18%, Pb75 8% |
| down | 476 | 0.02 | 1.00 | 43.2 | O5 5%, Pb86 4%, Pb81 4% |
| down | 477 | 1.78 | 0.00 | 6.1 | Pb80 28%, Pb87 28%, O10 3% |

VASP's potentials at the atoms were these, in eV.

```
       1 -74.5186       2 -74.4296       3 -74.4838       4 -74.4435       5 -74.1212
       6 -74.4298       7 -74.5208       8 -74.4434       9 -74.4837      10 -74.6999
      11 -74.1646      12 -74.4591      13 -74.7407      14 -74.4728      15 -74.1161
      16 -74.4630      17 -74.7005      18 -74.4742      19 -74.7381      20 -74.5017
      21 -74.1531      22 -74.4390      23 -74.5581      24 -74.4359      25 -74.1149
      26 -74.4412      27 -74.5009      28 -74.4384      29 -74.5584      30 -74.5874
      31 -74.1463      32 -74.4433      33 -74.5474      34 -74.4436      35 -74.1294
      36 -74.4427      37 -74.5881      38 -74.4406      39 -74.5479      40 -48.2321
      41 -48.1609      42 -48.3365      43 -48.1859      44 -48.2296      45 -48.1512
      46 -48.4176      47 -48.1711      48 -66.8637      49 -66.7963      50 -66.7972
      51 -66.8651      52 -66.8410      53 -66.8801      54 -66.8806      55 -66.8410
      56 -66.9266      57 -66.7950      58 -66.7934      59 -66.9272      60 -66.8213
      61 -66.7861      62 -66.7881      63 -66.8224      64 -40.5434      65 -40.1742
      66 -40.4338      67 -40.1967      68 -40.2877      69 -40.1827      70 -40.3102
      71 -40.2261      72 -98.9498      73 -98.8487      74 -99.4639      75 -99.4244
      76 -99.4250      77 -99.4635      78 -98.8486      79 -98.9525      80 -99.4271
      81 -98.8629      82 -99.5305      83 -99.4351      84 -99.4371      85 -99.5312
      86 -98.8647      87 -99.4276      88 -98.9004      89 -98.8611      90 -99.5106
      91 -99.4117      92 -99.4123      93 -99.5103      94 -98.8622      95 -98.8993
      96 -98.9488      97 -98.8676      98 -99.5888      99 -99.4108     100 -99.4097
     101 -99.5896     102 -98.8674     103 -98.9495
```

The point-charge model gives +0.119 eV for the images. Beyond 5.96 Å the 68 far atoms' potentials differ from the model's by +0.011 V, with a scatter of 0.022 V. So E_corr = 0.119 − (+1)(0.011) = +0.108 eV.

E_defect − E_perfect = −2677.0005 − (−2682.3481) = 5.348 eV.

With the second sampling of k the same atoms gave this.

```
   1 F= -.26769118E+04 E0= -.26769118E+04  d E =-.969054E-12  mag=     1.0000
```

There the difference is −2676.9118 − (−2682.2623) = 5.350 eV. The error bar is √(0.003² + 0.022² + 0.001²), which is rounded to 0.02 eV.

Against the pure elements, with E_F = 0, E_f = 5.348 + (0.108) + (−5.676) + (+1)(2.330) = 2.11 ± 0.02 eV. It becomes 2.11 + (−1.34) = 0.77 eV when O-rich and 2.11 + (−2.58) = −0.47 eV when O-poor.

##### Charge 0

VASP printed this energy after each step of the relaxation, in eV, and then these last iterations.

```
   1 F= -.26727516E+04 E0= -.26727516E+04  d E =-.865319E-14
   1 F= -.26727738E+04 E0= -.26727738E+04  d E =-.267277E+04
   2 F= -.26728435E+04 E0= -.26728435E+04  d E =-.267284E+04
   3 F= -.26728484E+04 E0= -.26728484E+04  d E =-.267285E+04
   4 F= -.26728595E+04 E0= -.26728595E+04  d E =-.267286E+04
   5 F= -.26728602E+04 E0= -.26728602E+04  d E =-.267286E+04
   6 F= -.26728622E+04 E0= -.26728622E+04  d E =-.267286E+04
   1 F= -.26728626E+04 E0= -.26728626E+04  d E =-.474156E-20
   1 F= -.26728641E+04 E0= -.26728641E+04  d E =-.124788E-21

       N       E                     dE             d eps       ncg     rms          rms(c)
...
DAV:   2    -0.267290847905E+04    0.99293E-01   -0.51197E-01  1160   0.151E+00    0.107E+00
DAV:   3    -0.267286219483E+04    0.46284E-01   -0.16376E-01  1232   0.103E+00    0.436E-01
DAV:   4    -0.267286490102E+04   -0.27062E-02   -0.92747E-02  1424   0.747E-01    0.364E-01
DAV:   5    -0.267286386778E+04    0.10332E-02   -0.17769E-02  1400   0.321E-01    0.205E-01
DAV:   6    -0.267286397713E+04   -0.10935E-03   -0.66862E-03   952   0.148E-01    0.108E-01
DAV:   7    -0.267286410022E+04   -0.12309E-03   -0.16285E-03   984   0.934E-02
   1 F= -.26728641E+04 E0= -.26728641E+04  d E =-.124788E-21

  free  energy   TOTEN  =     -2672.86410022 eV
  energy  without entropy=    -2672.86410022  energy(sigma->0) =    -2672.86410022
```

It has 2 electrons more than the nominal charges would give. It started from PET-MAD's structure, slightly shaken. In 9 steps F fell by 0.11 eV, E0 ended at −2672.8641 eV, and the largest force ended at 0.029 eV/Å. Its electrons are even in number, and this run had no unpaired spins. The relaxation and the second sampling of k took 38 min of wall time on 16 CPU cores.

Its atoms are O 1 to 39, Ca 40 to 47, Br 48 to 63, Ba 64 to 71 and Pb 72 to 103. These are the relaxed atoms nearest to the defect, and any others that moved far.

| Atom | From the defect (Å) | Offset x, y, z (Å) | Moved (Å) |
|---|---|---|---|
| Pb87 | 1.90 | −0.55 1.76 −0.47 | 0.33 |
| Pb80 | 1.90 | −0.55 −1.76 −0.47 | 0.32 |
| Ca46 | 2.83 | −1.31 0.00 2.50 | 0.28 |
| O19 | 2.91 | −2.25 1.53 1.03 | 0.15 |
| O13 | 2.91 | −2.25 −1.53 1.03 | 0.15 |
| Ba64 | 2.95 | 2.95 0.00 0.10 | 0.16 |
| O17 | 3.29 | −2.10 1.48 −2.05 | 0.05 |
| O10 | 3.29 | −2.10 −1.48 −2.05 | 0.05 |
| Br56 | 3.39 | 1.15 −1.87 2.59 | 0.08 |
| Br59 | 3.39 | 1.15 1.86 2.59 | 0.08 |
| Ba66 | 3.87 | −3.83 0.00 −0.57 | 0.06 |
| Ca42 | 3.90 | −1.24 0.00 −3.70 | 0.03 |
| Br48 | 4.05 | 1.17 −1.93 −3.36 | 0.02 |
| Br51 | 4.05 | 1.17 1.94 −3.36 | 0.02 |

VASP's levels round the last filled one were these, in eV.

```
 k-point     1 :       0.2300   -0.2300   -0.2500
  band No.  band energies     occupation
    472       2.4543      2.00000
    473       2.4860      2.00000
    474       2.5262      2.00000
    475       2.5578      2.00000
    476       2.5765      2.00000
    477       3.9782      2.00000
    478       5.5079      0.00000
    479       5.5451      0.00000
    480       5.6562      0.00000
    481       5.6904      0.00000
    482       5.7241      0.00000
    483       5.7764      0.00000
```

The mean potential at the atoms differs from the perfect cell's so that +0.022 eV is added to each, and the perfect cell's highest filled level, 2.606 eV, is taken away. The shares are from VASP's projections on the atoms.

| Band | Level (eV) | Filling | Atoms spanned | Largest shares |
|---|---|---|---|---|
| 477 | 1.39 | 1.00 | 5.6 | Pb87 29%, Pb80 29%, Pb75 4% |
| 478 | 2.92 | 0.00 | 21.6 | Pb76 12%, Pb75 11%, Pb87 8% |

E_defect − E_perfect = −2672.8641 − (−2682.3481) = 9.484 eV.

With the second sampling of k the same atoms gave this.

```
   1 F= -.26727885E+04 E0= -.26727885E+04  d E =-.433105E-27
```

There the difference is −2672.7885 − (−2682.2623) = 9.474 eV. The error bar is √(0.010² + 0.001²), which is rounded to 0.01 eV.

Against the pure elements, with E_F = 0, E_f = 9.484 + (−5.676) = 3.81 ± 0.01 eV. It becomes 3.81 + (−1.34) = 2.47 eV when O-rich and 3.81 + (−2.58) = 1.22 eV when O-poor.

##### Its transition levels

Its lowest states cross where E_F = (2.11 − (0.66))/1 = 1.45 eV, from +2 to +1 and E_F = (3.81 − (2.11))/1 = 1.70 eV, from +1 to 0.

#### The O interstitial, from void 8

##### Charge 0, from the atoms of charge −1

VASP printed this energy after each step of the relaxation, in eV, and then these last iterations.

```
   1 F= -.26874091E+04 E0= -.26874091E+04  d E =-.296355E-12
   1 F= -.26876807E+04 E0= -.26876807E+04  d E =-.268768E+04
   2 F= -.26878462E+04 E0= -.26878462E+04  d E =-.268785E+04
   3 F= -.26879554E+04 E0= -.26879554E+04  d E =-.268796E+04
   4 F= -.26880115E+04 E0= -.26880115E+04  d E =-.268801E+04
   5 F= -.26880524E+04 E0= -.26880524E+04  d E =-.268805E+04
   6 F= -.26880772E+04 E0= -.26880772E+04  d E =-.268808E+04
   7 F= -.26880919E+04 E0= -.26880919E+04  d E =-.268809E+04
   8 F= -.26881080E+04 E0= -.26881080E+04  d E =-.268811E+04
   9 F= -.26881222E+04 E0= -.26881222E+04  d E =-.268812E+04
  10 F= -.26881364E+04 E0= -.26881364E+04  d E =-.268814E+04
  11 F= -.26881473E+04 E0= -.26881473E+04  d E =-.268815E+04
  12 F= -.26881527E+04 E0= -.26881527E+04  d E =-.268815E+04
  13 F= -.26881593E+04 E0= -.26881593E+04  d E =-.268816E+04
  14 F= -.26881635E+04 E0= -.26881635E+04  d E =-.268816E+04
  15 F= -.26881655E+04 E0= -.26881655E+04  d E =-.268817E+04
   1 F= -.26881669E+04 E0= -.26881669E+04  d E =-.247736E-11

       N       E                     dE             d eps       ncg     rms          rms(c)
...
DAV:   5    -0.268816741094E+04    0.41145E-03   -0.45410E-02  1328   0.472E-01    0.277E-01
DAV:   6    -0.268816713913E+04    0.27182E-03   -0.12307E-02   992   0.223E-01    0.131E-01
DAV:   7    -0.268816711350E+04    0.25624E-04   -0.29844E-03  1216   0.137E-01    0.117E-01
DAV:   8    -0.268816680463E+04    0.30888E-03   -0.19836E-03   968   0.164E-01    0.666E-02
DAV:   9    -0.268816696468E+04   -0.16005E-03   -0.27439E-03   888   0.987E-02    0.107E-01
DAV:  10    -0.268816688363E+04    0.81055E-04   -0.55053E-04   640   0.549E-02
   1 F= -.26881669E+04 E0= -.26881669E+04  d E =-.247736E-11

  free  energy   TOTEN  =     -2688.16688363 eV
  energy  without entropy=    -2688.16688363  energy(sigma->0) =    -2688.16688363
```

It has 2 holes more than the nominal charges would give. It started from an earlier relaxed structure of charge −1, whose atoms had ended in other places. In 17 steps F fell by 0.76 eV, E0 ended at −2688.1669 eV, and the largest force ended at 0.026 eV/Å. Its electrons are even in number, and this run had no unpaired spins. The relaxation and the second sampling of k took 74 min of wall time on 16 CPU cores.

Its atoms are O 1 to 41, Ca 42 to 49, Br 50 to 65, Ba 66 to 73 and Pb 74 to 105. These are the relaxed atoms nearest to the defect, and any others that moved far.

| Atom | From the defect (Å) | Offset x, y, z (Å) | Moved (Å) |
|---|---|---|---|
| O41 (the defect's) | 0.00 | 0.00 0.00 0.00 |  |
| Pb88 | 2.02 | 0.49 1.90 −0.44 | 0.21 |
| Pb79 | 2.31 | −2.25 −0.53 −0.05 | 0.24 |
| O10 | 3.11 | −1.72 −2.19 −1.40 | 0.08 |
| O8 | 3.20 | −1.95 −2.04 1.51 | 0.11 |
| Br57 | 3.21 | 1.83 −2.58 −0.55 | 0.91 |
| O17 | 3.22 | 2.04 2.28 1.01 | 0.09 |
| Pb81 | 3.35 | −0.29 −1.62 2.92 | 0.09 |
| Pb97 | 3.40 | −0.28 −1.65 −2.96 | 0.09 |
| Pb86 | 3.54 | 2.39 0.71 2.51 | 0.07 |
| O39 | 3.55 | 1.79 2.29 −2.05 | 0.06 |
| Br52 | 3.70 | −1.52 1.98 2.74 | 0.15 |
| O6 | 3.75 | −0.40 3.73 0.02 | 0.12 |
| Ca42 | 3.78 | −0.88 −3.67 0.23 | 0.09 |
| Br60 | 3.88 | −1.44 1.93 −3.03 | 0.31 |
| Br54 | 6.25 | 1.40 −6.09 −0.03 | 0.43 |

VASP's levels round the last filled one were these, in eV.

```
 k-point     1 :       0.2300   -0.2300   -0.2500
  band No.  band energies     occupation
    478       2.4592      2.00000
    479       2.5219      2.00000
    480       2.5518      2.00000
    481       2.5909      2.00000
    482       2.6203      2.00000
    483       2.6747      2.00000
    484       4.5074      0.00000
    485       5.6407      0.00000
    486       5.6899      0.00000
    487       5.7088      0.00000
    488       5.7443      0.00000
    489       5.7813      0.00000
```

The mean potential at the atoms differs from the perfect cell's so that +0.001 eV is added to each, and the perfect cell's highest filled level, 2.606 eV, is taken away. The shares are from VASP's projections on the atoms.

| Band | Level (eV) | Filling | Atoms spanned | Largest shares |
|---|---|---|---|---|
| 483 | 0.07 | 1.00 | 23.9 | O12 8%, Pb81 7%, Pb74 7% |
| 484 | 1.90 | 0.00 | 6 | Pb88 28%, O41 22%, O6 15% |

E_defect − E_perfect = −2688.1669 − (−2682.3481) = −5.819 eV.

With the second sampling of k the same atoms gave this.

```
   1 F= -.26880903E+04 E0= -.26880903E+04  d E =-.807894E-19
```

There the difference is −2688.0903 − (−2682.2623) = −5.828 eV. The error bar is √(0.009² + 0.001²), which is rounded to 0.01 eV.

Against the pure elements, with E_F = 0, E_f = −5.819 − (−5.676) = −0.14 ± 0.01 eV. It becomes −0.14 − (−1.34) = 1.19 eV when O-rich and −0.14 − (−2.58) = 2.44 eV when O-poor.

Another start ended at nearly the same energy, in 98 min of wall time on 16 CPU cores.

```
1 F= -.26881660E+04 E0= -.26881660E+04  d E =-.772185E-59  mag=     0.0000
```

Another start, started with one Pb oxidised by two, ended at nearly the same energy, in 73 min of wall time on 16 CPU cores.

```
1 F= -.26881659E+04 E0= -.26881659E+04  d E =-.177865E-11
```

##### Charge −1, from the atoms of charge 0

VASP printed this energy after each step of the relaxation, in eV, and then these last iterations.

```
   1 F= -.26833652E+04 E0= -.26833652E+04  d E =-.520057E-25  mag=     1.0000
   1 F= -.26840167E+04 E0= -.26840167E+04  d E =-.268402E+04  mag=     1.0000
   2 F= -.26840781E+04 E0= -.26840781E+04  d E =-.268408E+04  mag=     1.0000
   3 F= -.26841730E+04 E0= -.26841730E+04  d E =-.268417E+04  mag=     1.0000
   4 F= -.26842003E+04 E0= -.26842003E+04  d E =-.268420E+04  mag=     1.0000
   5 F= -.26842352E+04 E0= -.26842352E+04  d E =-.268424E+04  mag=     1.0000
   6 F= -.26842834E+04 E0= -.26842834E+04  d E =-.268428E+04  mag=     1.0000
   7 F= -.26843182E+04 E0= -.26843182E+04  d E =-.268432E+04  mag=     1.0000
   8 F= -.26843491E+04 E0= -.26843491E+04  d E =-.268435E+04  mag=     1.0000
   9 F= -.26843795E+04 E0= -.26843795E+04  d E =-.268438E+04  mag=     1.0000
  10 F= -.26843950E+04 E0= -.26843950E+04  d E =-.268440E+04  mag=     1.0000
  11 F= -.26844055E+04 E0= -.26844055E+04  d E =-.268441E+04  mag=     1.0000
  12 F= -.26844102E+04 E0= -.26844102E+04  d E =-.268441E+04  mag=     1.0000
  13 F= -.26844128E+04 E0= -.26844128E+04  d E =-.268441E+04  mag=     1.0000
  14 F= -.26844163E+04 E0= -.26844163E+04  d E =-.268442E+04  mag=     1.0000
  15 F= -.26844173E+04 E0= -.26844173E+04  d E =-.268442E+04  mag=     1.0000
   1 F= -.26844180E+04 E0= -.26844180E+04  d E =-.114381E-35  mag=     1.0000

       N       E                     dE             d eps       ncg     rms          rms(c)
...
DAV:   7    -0.268441903636E+04    0.13153E-02   -0.52797E-03  2712   0.306E-01    0.134E-01
DAV:   8    -0.268441817472E+04    0.86164E-03   -0.13281E-02  2584   0.508E-01    0.147E-01
DAV:   9    -0.268441892991E+04   -0.75519E-03   -0.84602E-03  2248   0.178E-01    0.234E-01
DAV:  10    -0.268441859469E+04    0.33523E-03   -0.10400E-03  1600   0.704E-02    0.200E-01
DAV:  11    -0.268441802510E+04    0.56958E-03   -0.17238E-03  1528   0.804E-02    0.100E-01
DAV:  12    -0.268441795066E+04    0.74445E-04   -0.19118E-03  1904   0.724E-02
   1 F= -.26844180E+04 E0= -.26844180E+04  d E =-.114381E-35  mag=     1.0000

  free  energy   TOTEN  =     -2684.41795066 eV
  energy  without entropy=    -2684.41795066  energy(sigma->0) =    -2684.41795066
```

It has 1 hole more than the nominal charges would give. It started from an earlier relaxed structure of charge 0, whose atoms had ended in other places. In 17 steps F fell by 1.05 eV, E0 ended at −2684.4180 eV, and the largest force ended at 0.020 eV/Å. The cell's moment is 1.00 μB. The relaxation and the second sampling of k took 152 min of wall time on 16 CPU cores.

Its atoms are O 1 to 41, Ca 42 to 49, Br 50 to 65, Ba 66 to 73 and Pb 74 to 105. These are the relaxed atoms nearest to the defect, and any others that moved far or hold much spin, with the moments that VASP found in their spheres.

| Atom | From the defect (Å) | Offset x, y, z (Å) | Moved (Å) | Moment (μB) |
|---|---|---|---|---|
| O41 (the defect's) | 0.00 | 0.00 0.00 0.00 |  | 0.35 |
| Pb88 | 2.30 | 0.38 1.64 −1.56 | 0.08 | 0.13 |
| Pb79 | 2.41 | −2.16 −0.62 −0.88 | 0.42 | 0.00 |
| Pb86 | 2.48 | 2.10 0.48 1.22 | 0.43 | 0.00 |
| Pb81 | 2.67 | −0.38 −1.76 1.96 | 0.09 | 0.03 |
| O17 | 2.96 | 2.03 2.15 −0.17 | 0.14 | 0.00 |
| O8 | 3.09 | −2.04 −2.25 0.55 | 0.10 | 0.00 |
| Br57 | 3.47 | 1.78 −2.52 −1.59 | 0.76 | 0.00 |
| Br52 | 3.51 | −1.82 2.28 1.96 | 0.70 | 0.00 |
| O10 | 3.62 | −1.64 −2.22 −2.34 | 0.24 | 0.00 |
| O19 | 3.74 | 1.58 2.04 2.71 | 0.25 | 0.00 |
| O6 | 3.79 | −0.43 3.63 −1.00 | 0.10 | 0.10 |
| Ca45 | 3.91 | 0.82 3.64 1.16 | 0.08 | 0.00 |
| Ca42 | 3.97 | −0.88 −3.79 −0.76 | 0.12 | 0.00 |
| O39 | 4.26 | 1.80 2.14 −3.22 | 0.13 | 0.14 |
| Br54 | 6.37 | 1.39 −6.12 −1.08 | 0.34 | 0.00 |

VASP's levels round the last filled one were these, in eV.

```
 spin component 1
 k-point     1 :       0.2300   -0.2300   -0.2500
  band No.  band energies     occupation
    479       2.4993      1.00000
    480       2.5100      1.00000
    481       2.5517      1.00000
    482       2.5994      1.00000
    483       2.6315      1.00000
    484       3.1084      1.00000
    485       5.6183      0.00000
    486       5.6362      0.00000
    487       5.6637      0.00000
    488       5.7378      0.00000
    489       5.7514      0.00000
    490       5.7977      0.00000
 spin component 2
 k-point     1 :       0.2300   -0.2300   -0.2500
  band No.  band energies     occupation
    478       2.4783      1.00000
    479       2.5150      1.00000
    480       2.5200      1.00000
    481       2.5581      1.00000
    482       2.6059      1.00000
    483       2.7078      1.00000
    484       3.9506      0.00000
    485       5.6210      0.00000
    486       5.6408      0.00000
    487       5.6693      0.00000
    488       5.7446      0.00000
    489       5.7561      0.00000
```

The mean potential at the atoms differs from the perfect cell's so that −0.015 eV is added to each, and the perfect cell's highest filled level, 2.606 eV, is taken away. The shares are from VASP's projections on the atoms.

| Spin | Band | Level (eV) | Filling | Atoms spanned | Largest shares |
|---|---|---|---|---|---|
| up | 484 | 0.49 | 1.00 | 8.9 | O41 20%, Pb88 19%, O39 12% |
| up | 485 | 3.00 | 0.00 | 42.9 | Pb76 6%, Pb85 6%, Pb84 5% |
| down | 483 | 0.09 | 1.00 | 18.6 | Pb81 12%, O12 11%, O30 9% |
| down | 484 | 1.33 | 0.00 | 5.6 | O41 32%, Pb88 21%, O39 13% |

VASP's potentials at the atoms were these, in eV.

```
       1 -74.4683       2 -74.1500       3 -74.5124       4 -74.4800       5 -74.5279
       6 -74.3856       7 -74.4871       8 -74.2985       9 -74.4959      10 -74.3115
      11 -74.5000      12 -74.1663      13 -74.5014      14 -74.5184      15 -74.4959
      16 -74.1636      17 -74.3702      18 -74.4795      19 -74.3653      20 -74.4894
      21 -74.4840      22 -74.1498      23 -74.4960      24 -74.4707      25 -74.5208
      26 -74.1414      27 -74.4250      28 -74.4821      29 -74.4528      30 -74.4073
      31 -74.4883      32 -74.1217      33 -74.5109      34 -74.4986      35 -74.5317
      36 -74.1622      37 -74.5197      38 -74.4117      39 -74.6304      40 -74.4425
      41 -74.5092      42 -48.0987      43 -48.2411      44 -48.2236      45 -48.1335
      46 -48.1552      47 -48.2316      48 -48.2220      49 -48.2247      50 -66.8715
      51 -66.8522      52 -66.6873      53 -66.4223      54 -66.8492      55 -66.8760
      56 -66.4632      57 -66.6701      58 -66.8673      59 -66.8617      60 -66.8613
      61 -66.8517      62 -66.8545      63 -66.8940      64 -66.8707      65 -66.8304
      66 -40.1849      67 -40.2319      68 -40.2276      69 -40.2193      70 -40.2605
      71 -40.2810      72 -40.2547      73 -40.2962      74 -98.9266      75 -98.9638
      76 -99.4830      77 -99.5063      78 -99.4650      79 -99.0336      80 -98.9363
      81 -98.8127      82 -98.9500      83 -99.0054      84 -99.5001      85 -99.5044
      86 -99.1540      87 -99.4730      88 -98.9545      89 -98.9249      90 -98.9360
      91 -98.9486      92 -99.5018      93 -99.5158      94 -99.4552      95 -99.4624
      96 -98.8985      97 -98.8996      98 -98.9381      99 -98.9607     100 -99.5132
     101 -99.5357     102 -99.5274     103 -99.4513     104 -98.9337     105 -98.8869
```

The point-charge model gives +0.119 eV for the images. Beyond 5.96 Å the 65 far atoms' potentials differ from the model's by −0.026 V, with a scatter of 0.023 V. So E_corr = 0.119 − (−1)(−0.026) = +0.093 eV.

E_defect − E_perfect = −2684.4180 − (−2682.3481) = −2.070 eV.

With the second sampling of k the same atoms gave this.

```
   1 F= -.26843397E+04 E0= -.26843397E+04  d E =-.104923E-14  mag=     1.0000
```

There the difference is −2684.3397 − (−2682.2623) = −2.077 eV. The error bar is √(0.008² + 0.023² + 0.001²), which is rounded to 0.03 eV.

Against the pure elements, with E_F = 0, E_f = −2.070 + (0.093) − (−5.676) + (−1)(2.330) = 1.37 ± 0.03 eV. It becomes 1.37 − (−1.34) = 2.71 eV when O-rich and 1.37 − (−2.58) = 3.95 eV when O-poor.

Another start ended at nearly the same energy, in 155 min of wall time on 16 CPU cores.

```
1 F= -.26844182E+04 E0= -.26844182E+04  d E =-.221444E-37  mag=     1.0000
```

##### Charge −2

VASP printed this energy after each step of the relaxation, in eV, and then these last iterations.

```
   1 F= -.26778314E+04 E0= -.26778314E+04  d E =-.265842E-06
   1 F= -.26793163E+04 E0= -.26793163E+04  d E =-.267932E+04
   2 F= -.26799386E+04 E0= -.26799386E+04  d E =-.267994E+04
   3 F= -.26801595E+04 E0= -.26801595E+04  d E =-.268016E+04
   4 F= -.26803080E+04 E0= -.26803080E+04  d E =-.268031E+04
   5 F= -.26804260E+04 E0= -.26804260E+04  d E =-.268043E+04
   6 F= -.26805659E+04 E0= -.26805659E+04  d E =-.268057E+04
   7 F= -.26805720E+04 E0= -.26805720E+04  d E =-.268057E+04
   8 F= -.26805846E+04 E0= -.26805846E+04  d E =-.268058E+04
   9 F= -.26807137E+04 E0= -.26807137E+04  d E =-.268071E+04
  10 F= -.26807716E+04 E0= -.26807716E+04  d E =-.268077E+04
  11 F= -.26807865E+04 E0= -.26807865E+04  d E =-.268079E+04
  12 F= -.26807971E+04 E0= -.26807971E+04  d E =-.268080E+04
  13 F= -.26808024E+04 E0= -.26808024E+04  d E =-.268080E+04
  14 F= -.26808061E+04 E0= -.26808061E+04  d E =-.268081E+04
  15 F= -.26808081E+04 E0= -.26808081E+04  d E =-.268081E+04
  16 F= -.26808087E+04 E0= -.26808087E+04  d E =-.268081E+04
  17 F= -.26808105E+04 E0= -.26808105E+04  d E =-.268081E+04
  18 F= -.26808108E+04 E0= -.26808108E+04  d E =-.268081E+04
   1 F= -.26808111E+04 E0= -.26808111E+04  d E =-.485904E-47

       N       E                     dE             d eps       ncg     rms          rms(c)
...
DAV:   6    -0.268081158047E+04   -0.31293E-03   -0.15958E-02  1064   0.225E-01    0.160E-01
DAV:   7    -0.268081157946E+04    0.10108E-05   -0.22821E-03  1080   0.117E-01    0.149E-01
DAV:   8    -0.268081124343E+04    0.33604E-03   -0.63684E-03   920   0.208E-01    0.899E-02
DAV:   9    -0.268081149778E+04   -0.25435E-03   -0.26441E-03   928   0.845E-02    0.141E-01
DAV:  10    -0.268081119651E+04    0.30126E-03   -0.72761E-04   696   0.588E-02    0.816E-02
DAV:  11    -0.268081113665E+04    0.59862E-04   -0.53953E-04   672   0.440E-02
   1 F= -.26808111E+04 E0= -.26808111E+04  d E =-.485904E-47

  free  energy   TOTEN  =     -2680.81113665 eV
  energy  without entropy=    -2680.81113665  energy(sigma->0) =    -2680.81113665
```

At this charge every ion could keep its nominal one. It started from PET-MAD's structure, slightly shaken. In 20 steps F fell by 2.98 eV, E0 ended at −2680.8111 eV, and the largest force ended at 0.038 eV/Å. Its electrons are even in number, and this run had no unpaired spins. The relaxation and the second sampling of k took 91 min of wall time on 16 CPU cores.

Its atoms are O 1 to 41, Ca 42 to 49, Br 50 to 65, Ba 66 to 73 and Pb 74 to 105. These are the relaxed atoms nearest to the defect, and any others that moved far.

| Atom | From the defect (Å) | Offset x, y, z (Å) | Moved (Å) |
|---|---|---|---|
| O41 (the defect's) | 0.00 | 0.00 0.00 0.00 |  |
| Pb79 | 2.29 | −2.04 −0.47 −0.93 | 0.58 |
| Pb86 | 2.30 | 2.02 0.55 0.94 | 0.57 |
| Pb81 | 2.52 | −0.32 −1.67 1.86 | 0.16 |
| Pb88 | 2.58 | 0.29 1.77 −1.86 | 0.15 |
| O8 | 2.98 | −2.01 −2.15 0.46 | 0.20 |
| O17 | 3.01 | 1.97 2.24 −0.44 | 0.18 |
| Br57 | 3.50 | 1.82 −2.40 −1.78 | 0.78 |
| Br52 | 3.53 | −1.83 2.44 1.77 | 0.73 |
| O10 | 3.58 | −1.60 −2.07 −2.45 | 0.31 |
| O19 | 3.63 | 1.57 2.16 2.46 | 0.31 |
| Ca42 | 3.86 | −0.85 −3.66 −0.88 | 0.16 |
| Ca45 | 3.94 | 0.82 3.75 0.90 | 0.16 |
| O12 | 3.95 | 0.40 −3.74 1.21 | 0.09 |
| Br54 | 6.27 | 1.45 −5.96 −1.27 | 0.31 |

VASP's levels round the last filled one were these, in eV.

```
 k-point     1 :       0.2300   -0.2300   -0.2500
  band No.  band energies     occupation
    479       2.5032      2.00000
    480       2.5340      2.00000
    481       2.5792      2.00000
    482       2.7014      2.00000
    483       2.7220      2.00000
    484       3.3798      2.00000
    485       5.5789      0.00000
    486       5.6075      0.00000
    487       5.6411      0.00000
    488       5.7211      0.00000
    489       5.7350      0.00000
    490       5.7690      0.00000
```

The mean potential at the atoms differs from the perfect cell's so that −0.029 eV is added to each, and the perfect cell's highest filled level, 2.606 eV, is taken away. The shares are from VASP's projections on the atoms.

| Band | Level (eV) | Filling | Atoms spanned | Largest shares |
|---|---|---|---|---|
| 484 | 0.74 | 1.00 | 6.6 | O41 32%, Pb81 12%, Pb88 11% |
| 485 | 2.94 | 0.00 | 38.1 | Pb101 7%, Pb76 6%, Pb92 6% |

VASP's potentials at the atoms were these, in eV.

```
       1 -74.4867       2 -74.1989       3 -74.5560       4 -74.5296       5 -74.5780
       6 -74.0364       7 -74.4909       8 -74.1294       9 -74.5018      10 -74.1973
      11 -74.5555      12 -74.0320      13 -74.4950      14 -74.5771      15 -74.5330
      16 -74.1997      17 -74.1608      18 -74.4939      19 -74.2051      20 -74.5051
      21 -74.5298      22 -74.1979      23 -74.5483      24 -74.4914      25 -74.5614
      26 -74.1215      27 -74.4188      28 -74.4314      29 -74.4604      30 -74.1490
      31 -74.5468      32 -74.1210      33 -74.5291      34 -74.5576      35 -74.4968
      36 -74.2015      37 -74.4492      38 -74.4190      39 -74.1972      40 -74.4619
      41 -73.5913      42 -48.0222      43 -48.2634      44 -48.2655      45 -48.0445
      46 -48.1439      47 -48.2616      48 -48.2611      49 -48.1558      50 -66.9439
      51 -66.8804      52 -66.6985      53 -66.3897      54 -66.8723      55 -66.9433
      56 -66.3982      57 -66.6872      58 -66.9410      59 -66.9118      60 -66.8108
      61 -66.8679      62 -66.9067      63 -66.9402      64 -66.8779      65 -66.8114
      66 -40.1237      67 -40.2275      68 -40.2231      69 -40.1539      70 -40.2892
      71 -40.3111      72 -40.2993      73 -40.3035      74 -98.9214      75 -99.0255
      76 -99.5330      77 -99.5659      78 -99.4979      79 -98.8084      80 -98.9688
      81 -98.5685      82 -99.0244      83 -98.9232      84 -99.5616      85 -99.5352
      86 -98.8289      87 -99.4994      88 -98.5915      89 -98.9734      90 -98.9889
      91 -99.0137      92 -99.5665      93 -99.5894      94 -99.4828      95 -99.3855
      96 -98.9329      97 -98.8800      98 -99.0085      99 -98.9908     100 -99.5873
     101 -99.5688     102 -99.4048     103 -99.4829     104 -98.8823     105 -98.9259
```

The point-charge model gives +0.474 eV for the images. Beyond 5.96 Å the 66 far atoms' potentials differ from the model's by −0.032 V, with a scatter of 0.027 V. So E_corr = 0.474 − (−2)(−0.032) = +0.410 eV.

E_defect − E_perfect = −2680.8111 − (−2682.3481) = 1.537 eV.

With the second sampling of k the same atoms gave this.

```
   1 F= -.26807388E+04 E0= -.26807388E+04  d E =-.371810E-15
```

There the difference is −2680.7388 − (−2682.2623) = 1.524 eV. The error bar is √(0.013² + 0.055² + 0.001²), which is rounded to 0.06 eV.

Against the pure elements, with E_F = 0, E_f = 1.537 + (0.410) − (−5.676) + (−2)(2.330) = 2.96 ± 0.06 eV. It becomes 2.96 − (−1.34) = 4.30 eV when O-rich and 2.96 − (−2.58) = 5.55 eV when O-poor.

##### Its transition levels

Its lowest states cross where E_F = (1.37 − (−0.14))/1 = 1.51 eV, from 0 to −1 and E_F = (2.96 − (1.37))/1 = 1.59 eV, from −1 to −2.

#### The O-on-Br antisite, on site Br1

##### Charge +1

VASP printed this energy after each step of the relaxation, in eV, and then these last iterations.

```
   1 F= -.26745018E+04 E0= -.26744987E+04  d E =-.624369E-02  mag=     1.9999
   1 F= -.26751697E+04 E0= -.26751642E+04  d E =-.267517E+04  mag=     2.0000
   2 F= -.26754546E+04 E0= -.26754491E+04  d E =-.267545E+04  mag=     2.0000
   3 F= -.26754463E+04 E0= -.26754418E+04  d E =-.267545E+04  mag=     1.9999
   4 F= -.26756043E+04 E0= -.26755999E+04  d E =-.267560E+04  mag=     1.9996
   5 F= -.26756581E+04 E0= -.26756560E+04  d E =-.267566E+04  mag=     1.9961
   6 F= -.26757370E+04 E0= -.26757360E+04  d E =-.267574E+04  mag=     1.9974
   7 F= -.26757890E+04 E0= -.26757875E+04  d E =-.267579E+04  mag=     1.9936
   8 F= -.26757699E+04 E0= -.26757688E+04  d E =-.267577E+04  mag=     1.9987
   9 F= -.26758204E+04 E0= -.26758188E+04  d E =-.267582E+04  mag=     1.9969
  10 F= -.26758046E+04 E0= -.26758021E+04  d E =-.267580E+04  mag=     1.9935
  11 F= -.26758413E+04 E0= -.26758396E+04  d E =-.267584E+04  mag=     1.9950
  12 F= -.26758163E+04 E0= -.26758151E+04  d E =-.267582E+04  mag=     1.9957
  13 F= -.26758443E+04 E0= -.26758424E+04  d E =-.267584E+04  mag=     1.9920
  14 F= -.26758129E+04 E0= -.26758106E+04  d E =-.267581E+04  mag=     1.9970
  15 F= -.26758398E+04 E0= -.26758378E+04  d E =-.267584E+04  mag=     1.9959
  16 F= -.26758117E+04 E0= -.26758095E+04  d E =-.267581E+04  mag=     1.9971
  17 F= -.26758371E+04 E0= -.26758350E+04  d E =-.267584E+04  mag=     1.9963
  18 F= -.26758152E+04 E0= -.26758123E+04  d E =-.267582E+04  mag=     1.9962
   1 F= -.26758389E+04 E0= -.26758371E+04  d E =-.371005E-02  mag=     1.9969

       N       E                     dE             d eps       ncg     rms          rms(c)
DAV:   1    -0.267583891769E+04   -0.26758E+04   -0.26011E-03  1096   0.712E-02    0.122E-01
DAV:   2    -0.267583890748E+04    0.10210E-04   -0.41373E-04  1056   0.601E-02    0.115E-01
DAV:   3    -0.267583891523E+04   -0.77459E-05   -0.19271E-04  1008   0.344E-02
   1 F= -.26758389E+04 E0= -.26758371E+04  d E =-.371005E-02  mag=     1.9969

  free  energy   TOTEN  =     -2675.83891523 eV
  energy  without entropy=    -2675.83520518  energy(sigma->0) =    -2675.83706021
```

It started from the perfect crystal's positions, with the bonds round one or two ions bent to hold the extra charge, slightly shaken. In 20 steps F fell by 1.34 eV, E0 ended at −2675.8371 eV, and the largest force ended at 0.112 eV/Å. The cell's moment is 2.00 μB. The relaxation and the second sampling of k took 289 min of wall time on 16 CPU cores.

Its atoms are O 1 to 41, Ca 42 to 49, Br 50 to 64, Ba 65 to 72 and Pb 73 to 104. These are the relaxed atoms nearest to the defect, and any others that moved far or hold much spin, with the moments that VASP found in their spheres.

| Atom | From the defect (Å) | Offset x, y, z (Å) | Moved (Å) | Moment (μB) |
|---|---|---|---|---|
| O21 (the defect's) | 0.00 | 0.00 0.00 0.00 | 0.62 | 0.61 |
| Pb75 | 2.21 | 1.80 −1.25 0.30 | 0.95 | 0.03 |
| Ca44 | 2.58 | −2.27 1.18 −0.36 | 0.26 | 0.00 |
| Br52 | 3.17 | −0.01 3.16 0.09 | 0.15 | 0.04 |
| O23 | 3.23 | −1.24 1.29 −2.69 | 0.07 | 0.01 |
| O4 | 3.27 | 3.10 −0.10 −1.04 | 0.21 | 0.07 |
| Ba69 | 3.27 | 1.47 1.40 −2.57 | 0.11 | 0.00 |
| O1 | 3.39 | 2.83 −0.15 1.86 | 0.25 | 0.06 |
| Pb81 | 3.43 | −1.81 −0.73 2.81 | 0.11 | 0.00 |
| O11 | 3.51 | −3.28 −0.26 1.23 | 0.11 | 0.00 |
| Pb97 | 3.73 | −1.87 −0.79 −3.13 | 0.07 | 0.01 |
| O2 | 3.84 | −1.25 1.34 3.37 | 0.05 | 0.01 |
| O35 | 3.89 | −3.51 −0.39 −1.65 | 0.13 | 0.01 |
| Ba65 | 4.07 | 1.49 1.46 3.49 | 0.16 | 0.00 |

VASP's levels round the last filled one were these, in eV.

```
 spin component 1
 k-point     1 :       0.2300   -0.2300   -0.2500
  band No.  band energies     occupation
    475       2.3598      1.00000
    476       2.3859      1.00000
    477       2.4355      1.00000
    478       2.4698      1.00000
    479       2.4898      1.00000
    480       2.5258      0.99906
    481       5.5257      0.00000
    482       5.5961      0.00000
    483       5.6378      0.00000
    484       5.6726      0.00000
    485       5.6979      0.00000
    486       5.7223      0.00000
 spin component 2
 k-point     1 :       0.2300   -0.2300   -0.2500
  band No.  band energies     occupation
    473       2.3878      1.00000
    474       2.4340      1.00000
    475       2.4687      1.00000
    476       2.4808      1.00000
    477       2.5270      0.99875
    478       2.5483      0.93561
    479       2.5910      0.06657
    480       3.1720      0.00000
    481       5.5565      0.00000
    482       5.6167      0.00000
    483       5.6512      0.00000
    484       5.6821      0.00000
```

The mean potential at the atoms differs from the perfect cell's so that +0.080 eV is added to each, and the perfect cell's highest filled level, 2.606 eV, is taken away. The shares are from VASP's projections on the atoms.

| Spin | Band | Level (eV) | Filling | Atoms spanned | Largest shares |
|---|---|---|---|---|---|
| up | 480 | 0.00 | 1.00 | 34.8 | O23 6%, Pb104 5%, Pb97 5% |
| up | 481 | 3.00 | 0.00 | 47.6 | Pb100 6%, Pb92 5%, Pb91 4% |
| down | 478 | 0.02 | 0.94 | 40.8 | O2 5%, O23 5%, Pb88 4% |
| down | 479 | 0.06 | 0.07 | 33.3 | O33 7%, Pb96 6%, Pb89 5% |
| down | 480 | 0.65 | 0.00 | 2.4 | O21 63%, Pb75 10%, O1 6% |

The orbital that holds the hole, or part of it, spans 33.3 atoms and lies near the valence band's edge, so the hole has gone to the band. From this start the defect doesn't localise that carrier, so this isn't counted as a charge state of its own. The carrier is taken as free, which leaves out any weaker binding.

##### Charge +1, another start, started with one Pb oxidised by two

VASP printed this energy after each step of the relaxation, in eV, and then these last iterations.

```
   1 F= -.26752444E+04 E0= -.26752423E+04  d E =-.430918E-02
   1 F= -.26754542E+04 E0= -.26754541E+04  d E =-.267545E+04
   2 F= -.26756041E+04 E0= -.26756034E+04  d E =-.267560E+04
   3 F= -.26756273E+04 E0= -.26756265E+04  d E =-.267563E+04
   4 F= -.26756425E+04 E0= -.26756413E+04  d E =-.267564E+04
   5 F= -.26756462E+04 E0= -.26756450E+04  d E =-.267565E+04
   6 F= -.26756495E+04 E0= -.26756480E+04  d E =-.267565E+04
   7 F= -.26756507E+04 E0= -.26756489E+04  d E =-.267565E+04
   8 F= -.26756511E+04 E0= -.26756491E+04  d E =-.267565E+04
   9 F= -.26756521E+04 E0= -.26756501E+04  d E =-.267565E+04
   1 F= -.26756527E+04 E0= -.26756510E+04  d E =-.350574E-02

       N       E                     dE             d eps       ncg     rms          rms(c)
...
DAV:   4    -0.267567509343E+04    0.14977E-01   -0.74294E-01  1480   0.129E+00    0.193E+00
DAV:   5    -0.267565053955E+04    0.24554E-01   -0.33517E-01  1440   0.808E-01    0.629E-01
DAV:   6    -0.267565278304E+04   -0.22435E-02   -0.61676E-02  1432   0.539E-01    0.251E-01
DAV:   7    -0.267565274444E+04    0.38598E-04   -0.96736E-03  1232   0.259E-01    0.157E-01
DAV:   8    -0.267565280105E+04   -0.56612E-04   -0.29208E-03  1128   0.138E-01    0.110E-01
DAV:   9    -0.267565274654E+04    0.54511E-04   -0.64599E-04   584   0.688E-02
   1 F= -.26756527E+04 E0= -.26756510E+04  d E =-.350574E-02

  free  energy   TOTEN  =     -2675.65274654 eV
  energy  without entropy=    -2675.64924080  energy(sigma->0) =    -2675.65099367
```

It started from the atoms of charge 0, with that cation's neighbours drawn in. In 11 steps F fell by 0.41 eV, E0 ended at −2675.6510 eV, and the largest force ended at 0.044 eV/Å. Its electrons are even in number, and this run had no unpaired spins. The relaxation and the second sampling of k took 60 min of wall time on 16 CPU cores.

Its atoms are O 1 to 41, Ca 42 to 49, Br 50 to 64, Ba 65 to 72 and Pb 73 to 104. These are the relaxed atoms nearest to the defect, and any others that moved far.

| Atom | From the defect (Å) | Offset x, y, z (Å) | Moved (Å) |
|---|---|---|---|
| O21 (the defect's) | 0.00 | 0.00 0.00 0.00 | 0.76 |
| Pb75 | 2.10 | 1.66 −1.22 0.42 | 1.12 |
| Ca44 | 2.44 | −2.20 1.05 −0.17 | 0.35 |
| Ba69 | 3.06 | 1.43 1.31 −2.36 | 0.13 |
| O23 | 3.10 | −1.26 1.19 −2.57 | 0.11 |
| O4 | 3.22 | 3.09 −0.19 −0.87 | 0.20 |
| Br52 | 3.32 | −0.13 3.32 0.16 | 0.17 |
| O1 | 3.43 | 2.76 −0.24 2.02 | 0.30 |
| O11 | 3.58 | −3.28 −0.38 1.41 | 0.13 |
| Pb97 | 3.61 | −1.87 −0.89 −2.96 | 0.09 |
| Pb81 | 3.61 | −1.83 −0.86 3.00 | 0.12 |
| O35 | 3.81 | −3.48 −0.50 −1.47 | 0.17 |
| O2 | 3.96 | −1.27 1.21 3.55 | 0.05 |
| Ba65 | 4.20 | 1.47 1.36 3.70 | 0.18 |

VASP's levels round the last filled one were these, in eV.

```
 k-point     1 :       0.2300   -0.2300   -0.2500
  band No.  band energies     occupation
    474       2.3805      2.00000
    475       2.4017      2.00000
    476       2.4340      2.00000
    477       2.4562      2.00000
    478       2.5076      1.99933
    479       2.5283      1.94734
    480       2.5830      0.05333
    481       5.5394      0.00000
    482       5.6056      0.00000
    483       5.6362      0.00000
    484       5.6601      0.00000
    485       5.7080      0.00000
```

The mean potential at the atoms differs from the perfect cell's so that +0.092 eV is added to each, and the perfect cell's highest filled level, 2.606 eV, is taken away. The shares are from VASP's projections on the atoms.

| Band | Level (eV) | Filling | Atoms spanned | Largest shares |
|---|---|---|---|---|
| 479 | 0.01 | 0.97 | 56 | O33 4%, Pb96 4%, O10 3% |
| 480 | 0.07 | 0.03 | 21 | O21 15%, Pb75 9%, O1 7% |

The orbital that holds the hole, or part of it, spans 21 atoms and lies near the valence band's edge, so the hole has gone to the band. From this start the defect doesn't localise that carrier, so this isn't counted as a charge state of its own. The carrier is taken as free, which leaves out any weaker binding.

##### Charge 0

VASP printed this energy after each step of the relaxation, in eV, and then these last iterations.

```
   1 F= -.26728484E+04 E0= -.26728483E+04  d E =-.235299E-03  mag=     0.9995
   1 F= -.26731127E+04 E0= -.26731127E+04  d E =-.267311E+04  mag=     1.0000
   2 F= -.26732223E+04 E0= -.26732223E+04  d E =-.267322E+04  mag=     1.0000
   3 F= -.26732437E+04 E0= -.26732437E+04  d E =-.267324E+04  mag=     1.0000
   4 F= -.26732656E+04 E0= -.26732656E+04  d E =-.267327E+04  mag=     1.0000
   5 F= -.26732722E+04 E0= -.26732722E+04  d E =-.267327E+04  mag=     1.0000
   6 F= -.26732787E+04 E0= -.26732787E+04  d E =-.267328E+04  mag=     1.0000
   7 F= -.26732823E+04 E0= -.26732823E+04  d E =-.267328E+04  mag=     1.0000
   1 F= -.26732836E+04 E0= -.26732836E+04  d E =-.174979E-35  mag=     1.0000

       N       E                     dE             d eps       ncg     rms          rms(c)
...
DAV:   7    -0.267328518548E+04    0.12651E-02   -0.75586E-03  2760   0.281E-01    0.184E-01
DAV:   8    -0.267328402125E+04    0.11642E-02   -0.17515E-02  2232   0.514E-01    0.172E-01
DAV:   9    -0.267328501168E+04   -0.99044E-03   -0.10630E-02  2216   0.191E-01    0.283E-01
DAV:  10    -0.267328455986E+04    0.45183E-03   -0.16360E-03  1840   0.870E-02    0.243E-01
DAV:  11    -0.267328374627E+04    0.81359E-03   -0.23466E-03  1544   0.919E-02    0.125E-01
DAV:  12    -0.267328357136E+04    0.17491E-03   -0.20381E-03  1968   0.849E-02
   1 F= -.26732836E+04 E0= -.26732836E+04  d E =-.174979E-35  mag=     1.0000

  free  energy   TOTEN  =     -2673.28357136 eV
  energy  without entropy=    -2673.28357136  energy(sigma->0) =    -2673.28357136
```

It has 1 hole more than the nominal charges would give. It started from PET-MAD's structure, with the bonds round one or two ions bent to hold the extra charge, slightly shaken. In 9 steps F fell by 0.44 eV, E0 ended at −2673.2836 eV, and the largest force ended at 0.024 eV/Å. The cell's moment is 1.00 μB. The relaxation and the second sampling of k took 83 min of wall time on 16 CPU cores.

Its atoms are O 1 to 41, Ca 42 to 49, Br 50 to 64, Ba 65 to 72 and Pb 73 to 104. These are the relaxed atoms nearest to the defect, and any others that moved far or hold much spin, with the moments that VASP found in their spheres.

| Atom | From the defect (Å) | Offset x, y, z (Å) | Moved (Å) | Moment (μB) |
|---|---|---|---|---|
| O21 (the defect's) | 0.00 | 0.00 0.00 0.00 | 0.82 | 0.57 |
| Pb75 | 2.20 | 1.71 −1.35 0.28 | 1.05 | 0.04 |
| Ca44 | 2.53 | −2.29 1.01 −0.38 | 0.24 | 0.00 |
| Br52 | 3.12 | −0.10 3.12 0.02 | 0.06 | 0.05 |
| Ba69 | 3.20 | 1.45 1.25 −2.56 | 0.14 | 0.00 |
| O23 | 3.21 | −1.27 1.11 −2.73 | 0.09 | 0.00 |
| O4 | 3.25 | 3.07 −0.28 −1.05 | 0.22 | 0.05 |
| O1 | 3.37 | 2.80 −0.33 1.85 | 0.27 | 0.06 |
| Pb81 | 3.45 | −1.82 −0.90 2.79 | 0.14 | 0.00 |
| O11 | 3.53 | −3.29 −0.44 1.21 | 0.11 | 0.00 |
| O2 | 3.79 | −1.28 1.17 3.37 | 0.06 | 0.00 |
| Pb97 | 3.80 | −1.89 −0.97 −3.15 | 0.07 | 0.00 |
| O35 | 3.93 | −3.52 −0.57 −1.67 | 0.13 | 0.00 |
| Ba65 | 4.00 | 1.48 1.29 3.49 | 0.18 | 0.00 |

VASP's levels round the last filled one were these, in eV.

```
 spin component 1
 k-point     1 :       0.2300   -0.2300   -0.2500
  band No.  band energies     occupation
    475       2.4052      1.00000
    476       2.4408      1.00000
    477       2.4547      1.00000
    478       2.5030      1.00000
    479       2.5293      1.00000
    480       2.5440      1.00000
    481       5.5142      0.00000
    482       5.5796      0.00000
    483       5.6318      0.00000
    484       5.6585      0.00000
    485       5.6980      0.00000
    486       5.7212      0.00000
 spin component 2
 k-point     1 :       0.2300   -0.2300   -0.2500
  band No.  band energies     occupation
    474       2.4100      1.00000
    475       2.4409      1.00000
    476       2.4580      1.00000
    477       2.5048      1.00000
    478       2.5259      1.00000
    479       2.5503      1.00000
    480       3.1256      0.00000
    481       5.5374      0.00000
    482       5.5971      0.00000
    483       5.6389      0.00000
    484       5.6618      0.00000
    485       5.7033      0.00000
```

The mean potential at the atoms differs from the perfect cell's so that +0.061 eV is added to each, and the perfect cell's highest filled level, 2.606 eV, is taken away. The shares are from VASP's projections on the atoms.

| Spin | Band | Level (eV) | Filling | Atoms spanned | Largest shares |
|---|---|---|---|---|---|
| up | 480 | 0.00 | 1.00 | 39.1 | O33 5%, Pb96 5%, O12 5% |
| up | 481 | 2.97 | 0.00 | 44.6 | Pb100 6%, Pb92 5%, Pb74 4% |
| down | 479 | 0.01 | 1.00 | 38.8 | O33 6%, Pb96 6%, Pb89 4% |
| down | 480 | 0.58 | 0.00 | 2.7 | O21 59%, Pb75 12%, O1 6% |

E_defect − E_perfect = −2673.2836 − (−2682.3481) = 9.065 eV.

With the second sampling of k the same atoms gave this.

```
   1 F= -.26732029E+04 E0= -.26732029E+04  d E =-.568602E-41  mag=     1.0000
```

There the difference is −2673.2029 − (−2682.2623) = 9.059 eV. The error bar is √(0.005² + 0.001²), which is rounded to 0.01 eV.

Against the pure elements, with E_F = 0, E_f = 9.065 + (−13.063) − (−5.676) = 1.68 ± 0.01 eV. It becomes 1.68 + (−1.27) − (−1.34) = 1.74 eV when O-rich and 1.68 + (−1.90) − (−2.58) = 2.37 eV when O-poor.

##### Charge −1

VASP printed this energy after each step of the relaxation, in eV, and then these last iterations.

```
   1 F= -.26680425E+04 E0= -.26680425E+04  d E =-.428027E-11
   1 F= -.26689177E+04 E0= -.26689177E+04  d E =-.266892E+04
   2 F= -.26695700E+04 E0= -.26695700E+04  d E =-.266957E+04
   3 F= -.26697874E+04 E0= -.26697874E+04  d E =-.266979E+04
   4 F= -.26700057E+04 E0= -.26700057E+04  d E =-.267001E+04
   5 F= -.26701555E+04 E0= -.26701555E+04  d E =-.267016E+04
   6 F= -.26702231E+04 E0= -.26702231E+04  d E =-.267022E+04
   7 F= -.26702988E+04 E0= -.26702988E+04  d E =-.267030E+04
   8 F= -.26703230E+04 E0= -.26703230E+04  d E =-.267032E+04
   9 F= -.26703382E+04 E0= -.26703382E+04  d E =-.267034E+04
  10 F= -.26703398E+04 E0= -.26703398E+04  d E =-.267034E+04
  11 F= -.26703426E+04 E0= -.26703426E+04  d E =-.267034E+04
  12 F= -.26703428E+04 E0= -.26703428E+04  d E =-.267034E+04
   1 F= -.26703436E+04 E0= -.26703436E+04  d E =-.249800E-21

       N       E                     dE             d eps       ncg     rms          rms(c)
...
DAV:   2    -0.267037429261E+04    0.43351E-01   -0.32357E-01  1200   0.124E+00    0.910E-01
DAV:   3    -0.267034379254E+04    0.30500E-01   -0.79869E-02  1408   0.968E-01    0.363E-01
DAV:   4    -0.267034432905E+04   -0.53651E-03   -0.66934E-02  1464   0.683E-01    0.294E-01
DAV:   5    -0.267034361295E+04    0.71610E-03   -0.17587E-02  1408   0.298E-01    0.141E-01
DAV:   6    -0.267034370364E+04   -0.90693E-04   -0.40180E-03   936   0.126E-01    0.947E-02
DAV:   7    -0.267034358939E+04    0.11425E-03   -0.74849E-04   720   0.824E-02
   1 F= -.26703436E+04 E0= -.26703436E+04  d E =-.249800E-21

  free  energy   TOTEN  =     -2670.34358939 eV
  energy  without entropy=    -2670.34358939  energy(sigma->0) =    -2670.34358939
```

At this charge every ion could keep its nominal one. It started from the perfect crystal's positions, slightly shaken. In 14 steps F fell by 2.30 eV, E0 ended at −2670.3436 eV, and the largest force ended at 0.025 eV/Å. Its electrons are even in number, and this run had no unpaired spins. The relaxation and the second sampling of k took 46 min of wall time on 16 CPU cores.

Its atoms are O 1 to 41, Ca 42 to 49, Br 50 to 64, Ba 65 to 72 and Pb 73 to 104. These are the relaxed atoms nearest to the defect, and any others that moved far.

| Atom | From the defect (Å) | Offset x, y, z (Å) | Moved (Å) |
|---|---|---|---|
| O21 (the defect's) | 0.00 | 0.00 0.00 0.00 | 0.76 |
| Pb75 | 2.14 | 1.59 −1.34 0.50 | 1.07 |
| Ca44 | 2.36 | −2.13 1.02 −0.14 | 0.47 |
| Ba69 | 2.85 | 1.37 1.26 −2.16 | 0.17 |
| O23 | 3.11 | −1.32 1.20 −2.55 | 0.16 |
| O4 | 3.19 | 3.08 −0.23 −0.78 | 0.15 |
| O1 | 3.44 | 2.69 −0.22 2.13 | 0.33 |
| Br52 | 3.49 | −0.21 3.47 0.19 | 0.31 |
| Pb97 | 3.59 | −1.89 −0.89 −2.92 | 0.13 |
| O11 | 3.61 | −3.28 −0.38 1.46 | 0.17 |
| Pb81 | 3.66 | −1.84 −0.84 3.05 | 0.15 |
| O35 | 3.81 | −3.50 −0.50 −1.42 | 0.20 |
| O2 | 4.03 | −1.31 1.23 3.61 | 0.04 |
| Pb92 | 4.18 | 0.83 −3.27 −2.47 | 0.06 |

VASP's levels round the last filled one were these, in eV.

```
 k-point     1 :       0.2300   -0.2300   -0.2500
  band No.  band energies     occupation
    475       2.4433      2.00000
    476       2.4694      2.00000
    477       2.5177      2.00000
    478       2.5583      2.00000
    479       2.6111      2.00000
    480       2.8807      2.00000
    481       5.5176      0.00000
    482       5.5747      0.00000
    483       5.6046      0.00000
    484       5.6206      0.00000
    485       5.6738      0.00000
    486       5.6912      0.00000
```

The mean potential at the atoms differs from the perfect cell's so that +0.064 eV is added to each, and the perfect cell's highest filled level, 2.606 eV, is taken away. The shares are from VASP's projections on the atoms.

| Band | Level (eV) | Filling | Atoms spanned | Largest shares |
|---|---|---|---|---|
| 480 | 0.34 | 1.00 | 3.8 | O21 47%, Pb75 15%, O1 10% |
| 481 | 2.98 | 0.00 | 49.9 | Pb100 6%, Pb101 4%, Pb85 4% |

VASP's potentials at the atoms were these, in eV.

```
       1 -74.1247       2 -74.2825       3 -74.6139       4 -74.1389       5 -74.6077
       6 -74.2341       7 -74.5891       8 -74.4951       9 -74.5790      10 -74.4846
      11 -74.5618      12 -74.1618      13 -74.5956      14 -74.5896      15 -74.6286
      16 -74.2824      17 -74.6266      18 -74.4969      19 -74.6092      20 -74.6043
      21 -73.2645      22 -74.4613      23 -74.1557      24 -74.6189      25 -74.5042
      26 -74.5865      27 -74.2766      28 -74.5765      29 -74.4679      30 -74.6106
      31 -74.5185      32 -74.5665      33 -74.1218      34 -74.6191      35 -74.5173
      36 -74.5763      37 -74.2794      38 -74.6238      39 -74.5640      40 -74.6284
      41 -74.4582      42 -48.1154      43 -48.3392      44 -48.0801      45 -48.3543
      46 -48.2458      47 -48.3249      48 -48.3560      49 -48.3626      50 -66.9584
      51 -66.9507      52 -66.8915      53 -66.8566      54 -66.9696      55 -66.9859
      56 -66.8682      57 -66.9353      58 -66.9796      59 -66.9470      60 -66.9101
      61 -66.8314      62 -66.9603      63 -66.9771      64 -66.9231      65 -40.0799
      66 -40.4016      67 -40.4515      68 -40.4355      69 -39.8895      70 -40.4149
      71 -40.4085      72 -40.4365      73 -98.9311      74 -99.0909      75 -98.5904
      76 -99.5716      77 -99.6067      78 -99.4964      79 -99.0306      80 -98.9766
      81 -99.0670      82 -99.0170      83 -99.5155      84 -99.6297      85 -99.6213
      86 -99.4397      87 -99.0495      88 -99.0031      89 -98.8519      90 -99.0585
      91 -99.5183      92 -99.6077      93 -99.5841      94 -99.5263      95 -99.0472
      96 -98.9116      97 -98.9872      98 -99.0670      99 -99.5696     100 -99.6167
     101 -99.6267     102 -99.5806     103 -99.0589     104 -98.9159
```

The point-charge model gives +0.119 eV for the images. Beyond 5.96 Å the 68 far atoms' potentials differ from the model's by +0.069 V, with a scatter of 0.043 V. So E_corr = 0.119 − (−1)(0.069) = +0.187 eV.

E_defect − E_perfect = −2670.3436 − (−2682.3481) = 12.005 eV.

With the second sampling of k the same atoms gave this.

```
   1 F= -.26702611E+04 E0= -.26702611E+04  d E =-.762259E-26
```

There the difference is −2670.2611 − (−2682.2623) = 12.001 eV. The error bar is √(0.003² + 0.043² + 0.001²), which is rounded to 0.04 eV.

Against the pure elements, with E_F = 0, E_f = 12.005 + (0.187) + (−13.063) − (−5.676) + (−1)(2.330) = 2.47 ± 0.04 eV. It becomes 2.47 + (−1.27) − (−1.34) = 2.54 eV when O-rich and 2.47 + (−1.90) − (−2.58) = 3.16 eV when O-poor.

##### Its transition levels

Its lowest states cross where E_F = (2.47 − (1.68))/1 = 0.80 eV, from 0 to −1.

### Self-trapping

A carrier can trap itself in the perfect crystal, if the ions' relaxation pays for its confinement. To test that, it's added to the perfect supercell and started on one ion of the kind that makes up its band's edge, which needn't be the best site.

#### An added hole

VASP printed this energy after each step of the relaxation, in eV, and then these last iterations.

```
   1 F= -.26846477E+04 E0= -.26846422E+04  d E =-.110782E-01  mag=     0.9998
   1 F= -.26846906E+04 E0= -.26846851E+04  d E =-.268469E+04  mag=     1.0027
   2 F= -.26849645E+04 E0= -.26849589E+04  d E =-.268496E+04  mag=     1.0001
   3 F= -.26849723E+04 E0= -.26849667E+04  d E =-.268497E+04  mag=     1.0004
   4 F= -.26849765E+04 E0= -.26849709E+04  d E =-.268498E+04  mag=     1.0008
   5 F= -.26849775E+04 E0= -.26849719E+04  d E =-.268498E+04  mag=     1.0001
   6 F= -.26849782E+04 E0= -.26849726E+04  d E =-.268498E+04  mag=     1.0003
   7 F= -.26849783E+04 E0= -.26849728E+04  d E =-.268498E+04  mag=     0.9998
   1 F= -.26849786E+04 E0= -.26849731E+04  d E =-.110578E-01  mag=     1.0000

       N       E                     dE             d eps       ncg     rms          rms(c)
DAV:   1    -0.268500706875E+04   -0.26850E+04   -0.12533E+00  2496   0.229E+00    0.107E+00
DAV:   2    -0.268498873853E+04    0.18330E-01   -0.10472E-01  2352   0.781E-01    0.510E-01
DAV:   3    -0.268497847371E+04    0.10265E-01   -0.32821E-02  2408   0.598E-01    0.204E-01
DAV:   4    -0.268497881582E+04   -0.34210E-03   -0.20515E-02  2672   0.351E-01    0.190E-01
DAV:   5    -0.268497866485E+04    0.15096E-03   -0.41597E-03  2728   0.153E-01    0.121E-01
DAV:   6    -0.268497859749E+04    0.67360E-04   -0.19082E-03  1696   0.109E-01
   1 F= -.26849786E+04 E0= -.26849731E+04  d E =-.110578E-01  mag=     1.0000

  free  energy   TOTEN  =     -2684.97859749 eV
  energy  without entropy=    -2684.96753971  energy(sigma->0) =    -2684.97306860
```

It started from the perfect crystal's positions, with the bonds round one or two ions bent to hold the extra charge, slightly shaken. In 9 steps F fell by 0.33 eV, E0 ended at −2684.9731 eV, and the largest force ended at 0.017 eV/Å. The cell's moment is 1.00 μB. The relaxation and the second sampling of k took 57 min of wall time on 16 CPU cores.

Its atoms are O 1 to 40, Ca 41 to 48, Br 49 to 64, Ba 65 to 72 and Pb 73 to 104. None ended more than 0.04 Å from its place in the perfect crystal.

VASP's levels round the last filled one were these, in eV.

```
 spin component 1
 k-point     1 :       0.2300   -0.2300   -0.2500
  band No.  band energies     occupation
    475       2.4457      1.00000
    476       2.4740      1.00000
    477       2.4950      1.00000
    478       2.5285      1.00000
    479       2.5688      1.00000
    480       2.5728      0.99999
    481       5.6449      0.00000
    482       5.6931      0.00000
    483       5.7108      0.00000
    484       5.7251      0.00000
    485       5.7896      0.00000
    486       5.8025      0.00000
 spin component 2
 k-point     1 :       0.2300   -0.2300   -0.2500
  band No.  band energies     occupation
    474       2.4796      1.00000
    475       2.5026      1.00000
    476       2.5308      1.00000
    477       2.5501      1.00000
    478       2.5879      0.99930
    479       2.6300      0.58601
    480       2.6361      0.41470
    481       5.6532      0.00000
    482       5.6991      0.00000
    483       5.7181      0.00000
    484       5.7301      0.00000
    485       5.7980      0.00000
```

The mean potential at the atoms differs from the perfect cell's so that +0.019 eV is added to each, and the perfect cell's highest filled level, 2.606 eV, is taken away. The shares are from VASP's projections on the atoms.

| Spin | Band | Level (eV) | Filling | Atoms spanned | Largest shares |
|---|---|---|---|---|---|
| up | 480 | −0.01 | 1.00 | 67.7 | none above 3% |
| up | 481 | 3.06 | 0.00 | 55 | Pb84 4%, Pb85 4%, Pb75 4% |
| down | 479 | 0.04 | 0.59 | 59.2 | O12 3%, O26 3%, Pb73 3% |
| down | 480 | 0.05 | 0.41 | 61.8 | Pb79 3%, Pb95 3%, Pb104 3% |

The orbital that holds the hole, or part of it, spans 59.2 atoms and lies near the valence band's edge, so the hole has gone to the band. It didn't trap itself from this one start, though another start might find a trapped state.

#### An added electron

VASP printed this energy after each step of the relaxation, in eV, and then these last iterations.

```
   1 F= -.26764657E+04 E0= -.26764653E+04  d E =-.622934E-03  mag=     0.9984
   1 F= -.26767408E+04 E0= -.26767408E+04  d E =-.267674E+04  mag=     1.0000
   2 F= -.26768233E+04 E0= -.26768233E+04  d E =-.267682E+04  mag=     1.0000
   3 F= -.26768551E+04 E0= -.26768551E+04  d E =-.267686E+04  mag=     1.0000
   4 F= -.26768644E+04 E0= -.26768644E+04  d E =-.267686E+04  mag=     1.0000
   5 F= -.26768687E+04 E0= -.26768687E+04  d E =-.267687E+04  mag=     1.0000
   6 F= -.26768706E+04 E0= -.26768706E+04  d E =-.267687E+04  mag=     1.0000
   7 F= -.26768722E+04 E0= -.26768722E+04  d E =-.267687E+04  mag=     1.0000
   1 F= -.26768729E+04 E0= -.26768729E+04  d E =-.537857E-24  mag=     1.0000

       N       E                     dE             d eps       ncg     rms          rms(c)
...
DAV:   6    -0.267687405823E+04    0.15170E-02   -0.24442E-02  2392   0.266E-01    0.250E-01
DAV:   7    -0.267687432938E+04   -0.27115E-03   -0.21816E-02  3032   0.366E-01    0.259E-01
DAV:   8    -0.267687305672E+04    0.12727E-02   -0.77710E-03  2600   0.276E-01    0.157E-01
DAV:   9    -0.267687324347E+04   -0.18675E-03   -0.99173E-03  1936   0.172E-01    0.160E-01
DAV:  10    -0.267687299165E+04    0.25182E-03   -0.32118E-03  2104   0.122E-01    0.821E-02
DAV:  11    -0.267687291314E+04    0.78513E-04   -0.98564E-04  1528   0.678E-02
   1 F= -.26768729E+04 E0= -.26768729E+04  d E =-.537857E-24  mag=     1.0000

  free  energy   TOTEN  =     -2676.87291314 eV
  energy  without entropy=    -2676.87291314  energy(sigma->0) =    -2676.87291314
```

It started from the perfect crystal's positions, with the bonds round one or two ions bent to hold the extra charge, slightly shaken. In 9 steps F fell by 0.41 eV, E0 ended at −2676.8729 eV, and the largest force ended at 0.032 eV/Å. The cell's moment is 1.00 μB. The relaxation and the second sampling of k took 48 min of wall time on 16 CPU cores.

Its atoms are O 1 to 40, Ca 41 to 48, Br 49 to 64, Ba 65 to 72 and Pb 73 to 104. These are the relaxed atoms nearest to the carrier, which is placed at the centre of the change in the moments, and any others that moved far or hold much spin, with the moments that VASP found in their spheres.

| Atom | From the carrier (Å) | Offset x, y, z (Å) | Moved (Å) | Moment (μB) |
|---|---|---|---|---|
| Pb84 | 0.13 | 0.08 −0.10 −0.03 | 0.31 | 0.19 |
| O15 | 2.28 | −0.35 −1.77 1.39 | 0.04 | 0.01 |
| O13 | 2.31 | 0.00 −1.71 −1.55 | 0.10 | 0.02 |
| Pb73 | 3.39 | −2.44 2.29 0.51 | 0.08 | 0.03 |
| Br54 | 3.46 | 3.13 −1.42 0.37 | 0.11 | 0.02 |
| Ca44 | 3.46 | −1.15 −3.26 −0.24 | 0.06 | 0.00 |
| Pb82 | 3.59 | −1.70 −1.21 −2.92 | 0.06 | 0.01 |
| Pb98 | 3.66 | −1.75 −1.21 2.98 | 0.04 | 0.00 |
| Br53 | 3.71 | −0.54 2.47 −2.71 | 0.15 | 0.00 |
| Pb83 | 3.78 | 2.11 1.22 −2.89 | 0.04 | 0.01 |
| Pb99 | 3.81 | 2.10 1.19 2.95 | 0.11 | 0.02 |
| Br50 | 3.95 | −3.67 −1.44 0.24 | 0.14 | 0.01 |
| O14 | 4.00 | 2.54 2.71 1.47 | 0.05 | 0.01 |
| Br61 | 4.13 | −0.60 2.35 3.35 | 0.03 | 0.00 |

VASP's levels round the last filled one were these, in eV.

```
 spin component 1
 k-point     1 :       0.2300   -0.2300   -0.2500
  band No.  band energies     occupation
    476       2.4993      1.00000
    477       2.5219      1.00000
    478       2.5617      1.00000
    479       2.5951      1.00000
    480       2.5971      1.00000
    481       5.1526      1.00000
    482       5.6249      0.00000
    483       5.6519      0.00000
    484       5.6613      0.00000
    485       5.7034      0.00000
    486       5.7452      0.00000
    487       5.7563      0.00000
 spin component 2
 k-point     1 :       0.2300   -0.2300   -0.2500
  band No.  band energies     occupation
    475       2.4704      1.00000
    476       2.5041      1.00000
    477       2.5308      1.00000
    478       2.5734      1.00000
    479       2.5999      1.00000
    480       2.6158      1.00000
    481       5.6087      0.00000
    482       5.6560      0.00000
    483       5.6689      0.00000
    484       5.6871      0.00000
    485       5.7411      0.00000
    486       5.7668      0.00000
```

The mean potential at the atoms differs from the perfect cell's so that −0.003 eV is added to each, and the perfect cell's highest filled level, 2.606 eV, is taken away. The shares are from VASP's projections on the atoms.

| Spin | Band | Level (eV) | Filling | Atoms spanned | Largest shares |
|---|---|---|---|---|---|
| up | 481 | 2.54 | 1.00 | 6.1 | Pb84 38%, Pb73 8%, O13 5% |
| up | 482 | 3.02 | 0.00 | 35.5 | Pb94 10%, Pb101 7%, Pb78 4% |
| down | 480 | 0.01 | 1.00 | 25.6 | O12 8%, O15 7%, O26 7% |
| down | 481 | 3.00 | 0.00 | 47.3 | Pb78 7%, Pb94 6%, Pb85 4% |

VASP's potentials at the atoms were these, in eV.

```
       1 -74.5004       2 -74.1614       3 -74.4656       4 -74.5079       5 -74.4700
       6 -74.1275       7 -74.5322       8 -74.5375       9 -74.5457      10 -74.5524
      11 -74.4715      12 -74.1372      13 -74.2200      14 -74.4655      15 -74.2388
      16 -74.1882      17 -74.5126      18 -74.5309      19 -74.5184      20 -74.5391
      21 -74.5066      22 -74.1685      23 -74.4631      24 -74.4168      25 -74.4727
      26 -74.1504      27 -74.5347      28 -74.5525      29 -74.5201      30 -74.5323
      31 -74.3582      32 -74.1933      33 -74.4433      34 -74.4100      35 -74.4038
      36 -74.1457      37 -74.5136      38 -74.5434      39 -74.5156      40 -74.5392
      41 -48.2388      42 -48.1790      43 -48.2240      44 -48.1448      45 -48.2533
      46 -48.2469      47 -48.2126      48 -48.2170      49 -66.8273      50 -66.7666
      51 -66.8744      52 -66.9157      53 -66.8253      54 -66.2770      55 -66.8634
      56 -66.8934      57 -66.8641      58 -66.8255      59 -66.9043      60 -66.9207
      61 -66.8355      62 -66.8521      63 -66.8962      64 -66.8901      65 -40.2781
      66 -40.2703      67 -40.2912      68 -40.1868      69 -40.3374      70 -40.3002
      71 -40.3023      72 -40.2144      73 -98.8591      74 -98.9277      75 -99.4831
      76 -99.4660      77 -99.5332      78 -99.5547      79 -98.9787      80 -98.9440
      81 -98.9161      82 -98.8261      83 -99.4509      84 -98.7398      85 -99.5087
      86 -99.5335      87 -98.9450      88 -98.9710      89 -98.9540      90 -98.9016
      91 -99.4792      92 -99.4785      93 -99.5461      94 -99.5589      95 -98.9432
      96 -98.9889      97 -98.9026      98 -98.8513      99 -99.4119     100 -99.4526
     101 -99.5262     102 -99.5412     103 -98.9575     104 -98.9767
```

The point-charge model gives +0.119 eV for the images. Beyond 5.96 Å the 69 far atoms' potentials differ from the model's by −0.004 V, with a scatter of 0.020 V. So E_corr = 0.119 − (−1)(−0.004) = +0.115 eV.

E_defect − E_perfect = −2676.8729 − (−2682.3481) = 5.475 eV.

With the second sampling of k the same atoms gave this.

```
   1 F= -.26768124E+04 E0= -.26768124E+04  d E =-.152301E-24  mag=     1.0000
```

There the difference is −2676.8124 − (−2682.2623) = 5.450 eV. The error bar is √(0.025² + 0.020² + 0.001²), which is rounded to 0.03 eV.

Against a free electron at the band's edge its energy is 5.475 + 0.115 + (−1)(5.756) = −0.17 ± 0.03 eV, or +0.02 eV with the edge of r²SCAN+rVV10. A negative value means that it traps itself.

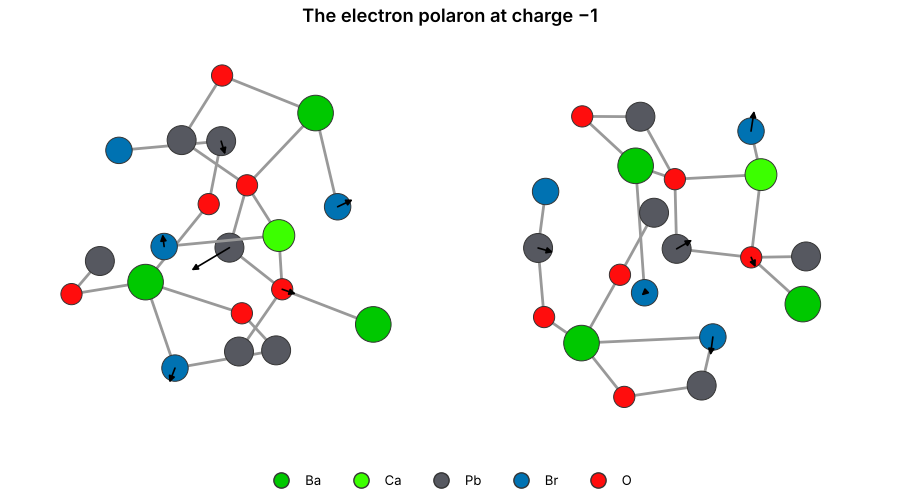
The relaxed atoms within 4.7 Å of the electron polaron at charge −1, in two views. An arrow starts at an atom's new place and shows the move that brought it there, 4 times enlarged, where that is over 0.1 Å.

### All the formation energies

| Defect | Charge | O-rich (eV) | O-poor (eV) | Error bar (eV) |
|---|---|---|---|---|
| Ba vacancy | 0 | 3.41 | 4.66 | 0.01 |
| Ba vacancy | −1 | 4.69 | 5.94 | 0.05 |
| Ba vacancy | −2 | 5.64 | 6.88 | 0.10 |
| Ba interstitial | +2 | 0.73 | −0.52 | 0.17 |
| Ba interstitial | +1 | 2.97 | 1.73 | 0.09 |
| Ba interstitial | 0 | 5.85 | 4.60 | 0.02 |
| Ba-on-Ca antisite | +2 | 0.62 | 0.62 | 0.18 |
| Ba-on-Ca antisite | 0 | 0.42 | 0.42 | 0.01 |
| Ba-on-Pb antisite | +2 | 1.04 | 1.04 | 0.29 |
| Ba-on-Pb antisite | 0 | 1.02 | 1.02 | 0.01 |
| Ca vacancy | 0 | 3.49 | 4.74 | 0.01 |
| Ca vacancy | −1 | 4.11 | 5.36 | 0.03 |
| Ca vacancy | −2 | 5.09 | 6.34 | 0.09 |
| Ca interstitial | +2 | 0.19 | −1.06 | 0.11 |
| Ca interstitial | +1 | 2.53 | 1.28 | 0.07 |
| Ca interstitial | 0 | 5.26 | 4.01 | 0.02 |
| Ca-on-Ba antisite | +2 | 1.05 | 1.05 | 0.12 |
| Ca-on-Ba antisite | 0 | 0.86 | 0.86 | 0.01 |
| Ca-on-Ba antisite | −1 | 4.04 | 4.04 | 0.05 |
| Ca-on-Ba antisite | −2 | 7.18 | 7.18 | 0.29 |
| Ca-on-Pb antisite | 0 | 0.94 | 0.93 | 0.02 |
| Pb vacancy | 0 | 3.32 | 4.57 | 0.01 |
| Pb vacancy | −1 | 3.98 | 5.22 | 0.04 |
| Pb vacancy | −2 | 5.00 | 6.25 | 0.14 |
| Pb interstitial | +2 | 0.12 | −1.13 | 0.16 |
| Pb interstitial | +1 | 2.19 | 0.94 | 0.05 |
| Pb interstitial | 0 | 4.73 | 3.48 | 0.01 |
| Pb-on-Ba antisite | +2 | 0.54 | 0.54 | 0.15 |
| Pb-on-Ba antisite | 0 | 0.52 | 0.52 | 0.01 |
| Pb-on-Ba antisite | −1 | 3.67 | 3.68 | 0.04 |
| Pb-on-Ba antisite | −2 | 6.81 | 6.81 | 0.24 |
| Pb-on-Ca antisite | +2 | −0.55 | −0.55 | 0.09 |
| Pb-on-Ca antisite | 0 | 0.24 | 0.24 | 0.01 |
| Pb-on-Ca antisite | −1 | 3.41 | 3.41 | 0.06 |
| Pb-on-Ca antisite | −2 | 6.64 | 6.64 | 0.32 |
| Br vacancy | +1 | −0.22 | −0.84 | 0.03 |
| Br vacancy | 0 | 1.85 | 1.23 | 0.02 |
| Br vacancy | −1 | 4.68 | 4.06 | 0.06 |
| Br interstitial | +1 | 1.14 | 1.77 | 0.09 |
| Br interstitial | 0 | 1.96 | 2.58 | 0.01 |
| Br interstitial | −1 | 2.87 | 3.49 | 0.05 |
| Br-on-O antisite | +1 | −0.19 | −0.81 | 0.04 |
| Br-on-O antisite | 0 | 2.37 | 1.74 | 0.02 |
| Br-on-O antisite | −1 | 4.90 | 4.27 | 0.15 |
| O vacancy | +2 | −0.68 | −1.92 | 0.08 |
| O vacancy | +1 | 0.77 | −0.47 | 0.02 |
| O vacancy | 0 | 2.47 | 1.22 | 0.01 |
| O interstitial | 0 | 1.19 | 2.44 | 0.01 |
| O interstitial | −1 | 2.71 | 3.95 | 0.03 |
| O interstitial | −2 | 4.30 | 5.55 | 0.06 |
| O-on-Br antisite | 0 | 1.74 | 2.37 | 0.01 |
| O-on-Br antisite | −1 | 2.54 | 3.16 | 0.04 |

These are for a Fermi level at the valence band's top, and each grows by its charge times the Fermi level.

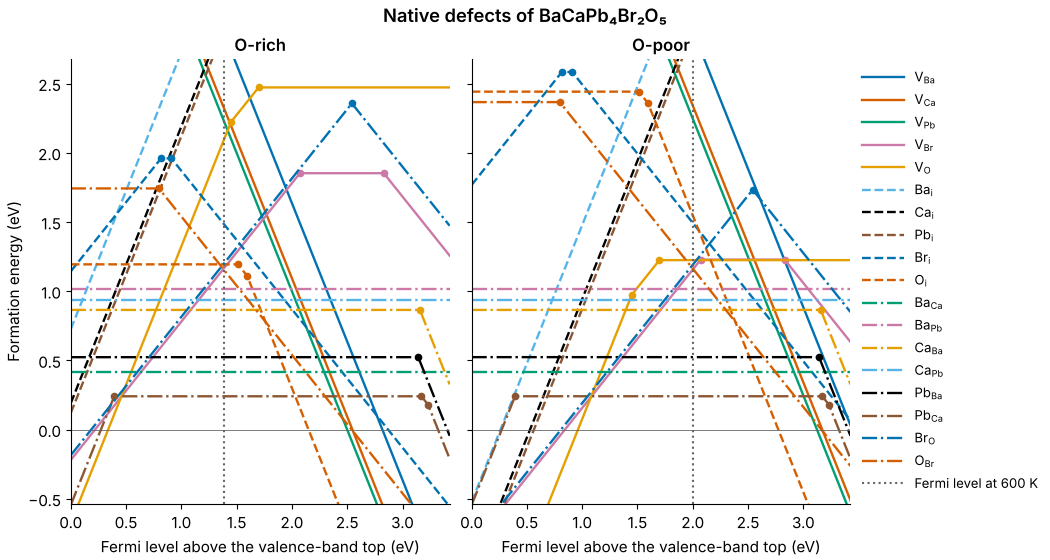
Each defect's formation energy against the Fermi level, in the lowest of the charge states that gave an energy, under O-rich and O-poor conditions. A line's slope is the charge, and a dot is a transition level. Vacancies (V) are solid, interstitials (i) dashed and antisites dash-dotted. The dotted line is the Fermi level at which the undoped crystal is neutral at 600 K. Lines above 2.7 eV or below −0.5 eV are cut off.

| Defect | Transition levels (eV above the valence band's top) |
|---|---|
| Ba vacancy | (0/−2) at 1.11 ± 0.05 |
| Ba interstitial | (+2/+1) at 2.25 ± 0.18; (+1/0) at 2.87 ± 0.09 (at +1 the electron is on a host Pb 3.4 Å away) |
| Ba-on-Ca antisite | 0 throughout, of the charges tried |
| Ba-on-Pb antisite | 0 throughout, of the charges tried |
| Ca vacancy | (0/−1) at 0.62 ± 0.03; (−1/−2) at 0.98 ± 0.09 |
| Ca interstitial | (+2/+1) at 2.34 ± 0.13; (+1/0) at 2.73 ± 0.07 (at +1 the electron is on a host Pb 3.3 Å away) |
| Ca-on-Ba antisite | (0/−2) at 3.16 ± 0.14 |
| Ca-on-Pb antisite | 0 throughout, of the charges tried |
| Pb vacancy | (0/−1) at 0.66 ± 0.04; (−1/−2) at 1.02 ± 0.14 |
| Pb interstitial | (+2/+1) at 2.07 ± 0.17; (+1/0) at 2.54 ± 0.05 |
| Pb-on-Ba antisite | (0/−2) at 3.14 ± 0.12 |
| Pb-on-Ca antisite | (+2/0) at 0.39 ± 0.04; (0/−1) at 3.17 ± 0.06; (−1/−2) at 3.23 ± 0.32 |
| Br vacancy | (+1/0) at 2.07 ± 0.03; (0/−1) at 2.83 ± 0.06 |
| Br interstitial | (+1/0) at 0.82 ± 0.08; (0/−1) at 0.91 ± 0.05 |
| Br-on-O antisite | (+1/−1) at 2.54 ± 0.08 |
| O vacancy | (+2/+1) at 1.45 ± 0.08; (+1/0) at 1.70 ± 0.03 |
| O interstitial | (0/−1) at 1.51 ± 0.02; (−1/−2) at 1.59 ± 0.06 |
| O-on-Br antisite | (0/−1) at 0.80 ± 0.04 |

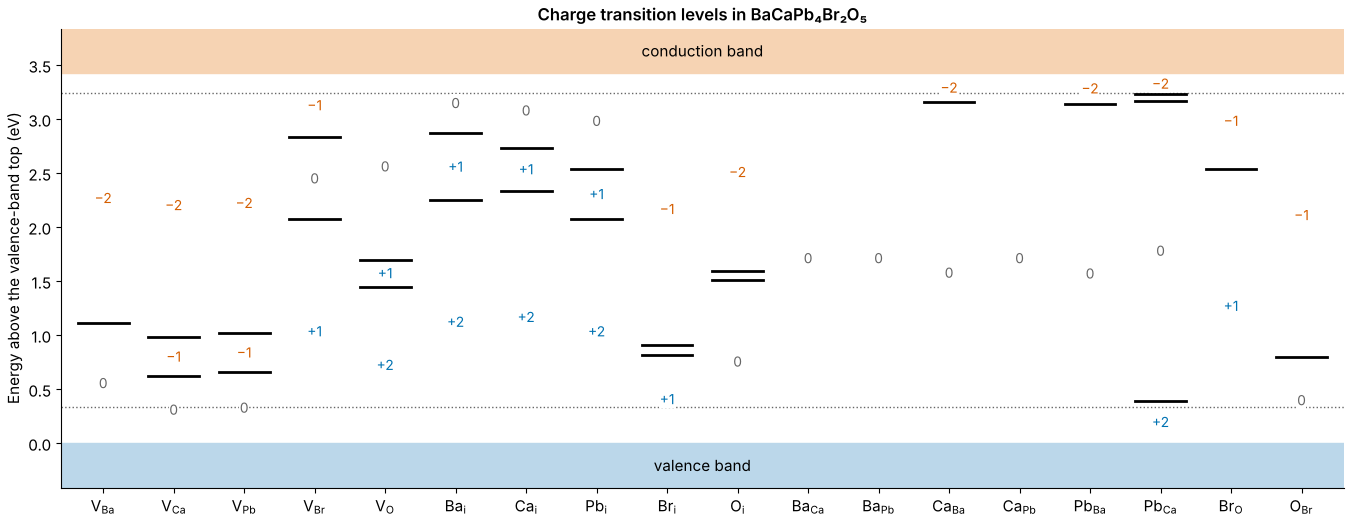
Each defect's transition levels in the gap, as black bars, with the charge that it takes for a Fermi level between them. Only some charges were tried, so a level can be missing, most of all for a dear defect. A defect without a bar keeps one of those charges across the gap, and a range too narrow for a label has none. The band edges are HSE06's, and the dotted lines are those of r²SCAN+rVV10.

### Disorder that keeps the composition

A set of defects that changes neither the composition nor the charge has an energy that depends on no chemical potential or band edge. Its members are far apart, and take the cheapest of their calculated charges that cancel, one for each kind. Where a charge gave no energy, that can force unlikely ones, and the sum is only an upper bound. In its error bar their changes with k add with their signs.

| Set | Defects | Their E_f against the pure elements (eV) | Sum (eV) | For each defect (eV) |
|---|---|---|---|---|
| Ca–Pb exchange | Ca-on-Pb antisite at 0, Pb-on-Ca antisite at 0 | (−3.07) + (4.25) | 1.18 ± 0.02 | 0.59 |
| Ba–Ca exchange | Ba-on-Ca antisite at 0, Ca-on-Ba antisite at 0 | (0.70) + (0.58) | 1.28 ± 0.01 | 0.64 |
| Ba–Pb exchange | Ba-on-Pb antisite at 0, Pb-on-Ba antisite at 0 | (−2.71) + (4.25) | 1.54 ± 0.01 | 0.77 |
| Br–O exchange | Br-on-O antisite at +1, O-on-Br antisite at −1 | (−0.12) + (2.47) | 2.35 ± 0.06 | 1.18 |
| Br Frenkel pair | Br vacancy at +1, Br interstitial at −1 | (1.05) + (1.60) | 2.65 ± 0.06 | 1.32 |
| O Frenkel pair | O vacancy at +1, O interstitial at −1 | (2.11) + (1.37) | 3.48 ± 0.04 | 1.74 |
| Schottky set | Ba vacancy at −2, 2 × Br vacancy at +1, Ca vacancy at −2, 5 × O vacancy at +2, 4 × Pb vacancy at −2 | (10.58) + 2 × (1.05) + (10.32) + 5 × (0.66) + 4 × (6.21), with 13 atoms returned to the crystal at −1.865 each | 26.90 ± 0.68 | 2.07 |
| Pb Frenkel pair | Pb vacancy at −2, Pb interstitial at +2 | (6.21) + (−1.10) | 5.12 ± 0.21 | 2.56 |
| Ca Frenkel pair | Ca vacancy at −2, Ca interstitial at +2 | (10.32) + (−5.03) | 5.28 ± 0.15 | 2.64 |
| Ba Frenkel pair | Ba vacancy at −2, Ba interstitial at +2 | (10.58) + (−4.22) | 6.36 ± 0.20 | 3.18 |

### A larger supercell

The error bars leave out the supercell's size, so the leading defects were relaxed again in 156 atoms, a cell with edges of 14.54, 15.15 and 17.84 Å. Only the directions in which it grew are tested. Each started from the smaller cell's displacements, with the k-point (0.230, −0.230, 0.125).

The perfect supercell's runs took 16 min of wall time on 16 CPU cores. VASP's last iterations for it, and its energy in eV, were these.

```
       N       E                     dE             d eps       ncg     rms          rms(c)
...
DAV:   3    -0.402352450952E+04    0.76294E-01   -0.10326E+00  1920   0.146E+00    0.154E+00
DAV:   4    -0.402352865499E+04   -0.41455E-02   -0.12945E-01  2144   0.739E-01    0.880E-01
DAV:   5    -0.402352453960E+04    0.41154E-02   -0.14189E-01  2344   0.536E-01    0.296E-01
DAV:   6    -0.402352331647E+04    0.12231E-02   -0.16067E-02  1728   0.233E-01    0.239E-01
DAV:   7    -0.402352299630E+04    0.32017E-03   -0.95153E-03  1336   0.140E-01    0.844E-02
DAV:   8    -0.402352322524E+04   -0.22894E-03   -0.19618E-03  1216   0.760E-02
   1 F= -.40235232E+04 E0= -.40235232E+04  d E =-.545095E-14

  free  energy   TOTEN  =     -4023.52322524 eV
  energy  without entropy=    -4023.52322524  energy(sigma->0) =    -4023.52322524
```

It printed this electrostatic potential at each atom, as an electron's energy in eV. Its atoms are O 1 to 60, Ca 61 to 72, Br 73 to 96, Ba 97 to 108 and Pb 109 to 156.

```
       1 -74.4804       2 -74.1427       3 -74.4804       4 -74.4794       5 -74.4800
       6 -74.1429       7 -74.4858       8 -74.4806       9 -74.4787      10 -74.4805
      11 -74.4800      12 -74.1414      13 -74.4790      14 -74.4775      15 -74.4812
      16 -74.1437      17 -74.4809      18 -74.4812      19 -74.4783      20 -74.4766
      21 -74.4791      22 -74.1448      23 -74.4836      24 -74.4822      25 -74.4792
      26 -74.1443      27 -74.4853      28 -74.4836      29 -74.4836      30 -74.4803
      31 -74.4774      32 -74.1431      33 -74.4807      34 -74.4800      35 -74.4839
      36 -74.1440      37 -74.4806      38 -74.4784      39 -74.4842      40 -74.4831
      41 -74.4798      42 -74.1432      43 -74.4805      44 -74.4795      45 -74.4802
      46 -74.1459      47 -74.4837      48 -74.4810      49 -74.4834      50 -74.4819
      51 -74.4864      52 -74.1423      53 -74.4821      54 -74.4798      55 -74.4814
      56 -74.1426      57 -74.4831      58 -74.4867      59 -74.4844      60 -74.4832
      61 -48.2066      62 -48.2067      63 -48.2067      64 -48.2065      65 -48.2066
      66 -48.2064      67 -48.2067      68 -48.2063      69 -48.2065      70 -48.2067
      71 -48.2064      72 -48.2064      73 -66.8449      74 -66.8454      75 -66.8451
      76 -66.8447      77 -66.8452      78 -66.8450      79 -66.8449      80 -66.8452
      81 -66.8448      82 -66.8451      83 -66.8451      84 -66.8447      85 -66.8451
      86 -66.8447      87 -66.8448      88 -66.8452      89 -66.8447      90 -66.8453
      91 -66.8451      92 -66.8447      93 -66.8452      94 -66.8449      95 -66.8447
      96 -66.8450      97 -40.2617      98 -40.2616      99 -40.2616     100 -40.2617
     101 -40.2617     102 -40.2617     103 -40.2616     104 -40.2617     105 -40.2617
     106 -40.2616     107 -40.2617     108 -40.2617     109 -98.9129     110 -98.9130
     111 -99.4674     112 -99.4679     113 -99.4679     114 -99.4675     115 -98.9135
     116 -98.9133     117 -98.9131     118 -98.9130     119 -99.4676     120 -99.4675
     121 -99.4678     122 -99.4675     123 -98.9133     124 -98.9132     125 -98.9127
     126 -98.9130     127 -99.4677     128 -99.4674     129 -99.4675     130 -99.4679
     131 -98.9135     132 -98.9134     133 -98.9129     134 -98.9131     135 -99.4674
     136 -99.4680     137 -99.4678     138 -99.4675     139 -98.9132     140 -98.9134
     141 -98.9128     142 -98.9131     143 -99.4678     144 -99.4675     145 -99.4676
     146 -99.4677     147 -98.9134     148 -98.9134     149 -98.9132     150 -98.9131
     151 -99.4674     152 -99.4675     153 -99.4678     154 -99.4679     155 -98.9133
     156 -98.9135
```

#### The Ba-on-Ca antisite at 0

VASP's energies, step by step, were these.

```
   1 F= -.40417844E+04 E0= -.40417844E+04  d E =-.668161E-39
   1 F= -.40418678E+04 E0= -.40418678E+04  d E =-.404187E+04
   2 F= -.40421951E+04 E0= -.40421951E+04  d E =-.404220E+04
   3 F= -.40422066E+04 E0= -.40422066E+04  d E =-.404221E+04
   4 F= -.40422491E+04 E0= -.40422491E+04  d E =-.404225E+04
   5 F= -.40422491E+04 E0= -.40422491E+04  d E =-.404225E+04
   6 F= -.40422540E+04 E0= -.40422540E+04  d E =-.404225E+04
   1 F= -.40422541E+04 E0= -.40422541E+04  d E =-.304707E-43

  free  energy   TOTEN  =     -4042.25405668 eV
  energy  without entropy=    -4042.25405668  energy(sigma->0) =    -4042.25405668
```

The difference from the perfect cell is −4042.2541 − (−4023.5232) = −18.731 eV. So the formation energy changes by (−18.731) − (−18.745) = +0.01 eV. The relaxation took 65 min of wall time on 16 CPU cores.

#### The Pb-on-Ca antisite at 0

VASP's energies, step by step, were these.

```
   1 F= -.40683064E+04 E0= -.40683064E+04  d E =-.613151E-43
   1 F= -.40682823E+04 E0= -.40682823E+04  d E =-.406828E+04
   2 F= -.40684112E+04 E0= -.40684112E+04  d E =-.406841E+04
   3 F= -.40684112E+04 E0= -.40684112E+04  d E =-.406841E+04
   4 F= -.40684215E+04 E0= -.40684215E+04  d E =-.406842E+04
   5 F= -.40684221E+04 E0= -.40684221E+04  d E =-.406842E+04
   6 F= -.40684238E+04 E0= -.40684238E+04  d E =-.406842E+04
   1 F= -.40684240E+04 E0= -.40684240E+04  d E =-.168150E-34

  free  energy   TOTEN  =     -4068.42395195 eV
  energy  without entropy=    -4068.42395195  energy(sigma->0) =    -4068.42395195
```

The difference from the perfect cell is −4068.4239 − (−4023.5232) = −44.901 eV. So the formation energy changes by (−44.901) − (−44.903) = 0.00 eV. The relaxation took 53 min of wall time on 16 CPU cores.

The tables and diagrams keep the smaller cell's energies, so that all the defects are treated alike.

### Equilibrium

A charge state's concentration is its sites per cm³ times exp(−E_f/kT), held below the number of sites, which a defect's charges share, and the Fermi level is where all charges cancel. Different defects don't compete for a site. Only the chosen site and its equivalents are counted. The entropy of vibrations and of spins is left out, as are clusters of defects. Free carriers follow Boltzmann's statistics in one parabolic valley, whose mass comes from the curvatures along x, y and z at the band's very edge. Those are taken from the calculation that relaxed the crystal. In a band this undercounts the states, and so the carriers, if there are several valleys, other bands near the edge, or a heavy direction between the axes. For holes the inverse masses along x, y and z are 0.105, 1.186 and 0.283, so the mass is (2² × 9.52 × 0.84 × 3.53)^(1/3) = 4.84, where the first factor is the edge's degeneracy. For electrons the inverse masses along x, y and z are 1.554, 1.134 and 0.079, so the mass is (2² × 0.64 × 0.88 × 12.66)^(1/3) = 3.06, where the first factor is the edge's degeneracy. A band then offers 2(2πmkT/h²)^(3/2) states, which at 600 K is 7.6×10²⁰ cm⁻³ for holes and 3.8×10²⁰ cm⁻³ for electrons. Self-trapped carriers count towards the neutrality too, with one site on each ion of the kind that holds them. The temperatures are chosen to show the trend, and aren't a recipe for growth. The crystal may not survive the higher ones.

#### O-rich

|  | 450 K | 600 K | 750 K | 900 K | E_f at 600 K (eV) |
|---|---|---|---|---|---|
| Fermi level (eV) | 1.38 | 1.38 | 1.39 | 1.39 |  |
| Pb-on-Ca antisite at 0 (cm⁻³) | 6.8×10¹⁸ | 3.2×10¹⁹ | 7.9×10¹⁹ | 1.4×10²⁰ | 0.24 |
| Ba-on-Ca antisite at 0 (cm⁻³) | 6.8×10¹⁶ | 1.0×10¹⁸ | 5.1×10¹⁸ | 1.5×10¹⁹ | 0.42 |
| Pb-on-Ba antisite at 0 (cm⁻³) | 4.7×10¹⁵ | 1.4×10¹⁷ | 1.0×10¹⁸ | 3.9×10¹⁸ | 0.52 |
| Ca-on-Ba antisite at 0 (cm⁻³) | 7.0×10¹¹ | 1.8×10¹⁴ | 5.2×10¹⁵ | 4.8×10¹⁶ | 0.86 |
| Ca-on-Pb antisite at 0 (cm⁻³) | 2.2×10¹¹ | 9.3×10¹³ | 3.5×10¹⁵ | 3.9×10¹⁶ | 0.94 |
| Ba-on-Pb antisite at 0 (cm⁻³) | 2.6×10¹⁰ | 1.9×10¹³ | 9.6×10¹⁴ | 1.3×10¹⁶ | 1.02 |
| O-on-Br antisite at −1 (cm⁻³) | 7.5×10⁸ | 1.3×10¹² | 1.2×10¹⁴ | 2.3×10¹⁵ | 1.15 |
| Br vacancy at +1 (cm⁻³) | 6.3×10⁸ | 1.1×10¹² | 9.9×10¹³ | 2.0×10¹⁵ | 1.16 |
| O interstitial at 0 (cm⁻³) | 2.9×10⁸ | 6.3×10¹¹ | 6.4×10¹³ | 1.4×10¹⁵ | 1.19 |
| Br-on-O antisite at +1 (cm⁻³) | 1.3×10⁸ | 2.8×10¹¹ | 2.9×10¹³ | 6.4×10¹⁴ | 1.20 |
| O interstitial at −1 (cm⁻³) | 1.0×10⁷ | 5.4×10¹⁰ | 9.0×10¹² | 2.7×10¹⁴ | 1.32 |
| Br interstitial at −1 (cm⁻³) | 1.5×10⁵ | 2.3×10⁹ | 7.1×10¹¹ | 3.3×10¹³ | 1.48 |
| O interstitial at −2 (cm⁻³) | 4.5×10⁴ | 9.3×10⁸ | 3.6×10¹¹ | 1.8×10¹³ | 1.53 |
| O-on-Br antisite at 0 (cm⁻³) | 2.1×10² | 1.6×10⁷ | 1.3×10¹⁰ | 1.2×10¹² | 1.74 |
| Free holes (cm⁻³) | 1.6×10⁵ | 1.8×10⁹ | 5.2×10¹¹ | 2.4×10¹³ |  |
| Free electrons (cm⁻³) | under 1 | 2.7×10³ | 1.0×10⁷ | 2.6×10⁹ |  |
| Fermi level after cooling to 300 K (eV) | 1.43 | 1.45 | 1.46 | 1.47 |  |
| Free holes after cooling (cm⁻³) | under 1 | under 1 | under 1 | under 1 |  |
| Free electrons after cooling (cm⁻³) | under 1 | under 1 | under 1 | under 1 |  |
| Self-trapped electrons (cm⁻³) | 1.3×10¹ | 2.4×10⁶ | 3.4×10⁹ | 4.3×10¹¹ |  |
| Self-trapped electrons after cooling (cm⁻³) | under 1 | under 1 | under 1 | under 1 |  |

For example, the Pb-on-Ca antisite at 0 has 3.3×10²¹ sites per cm³, and at 600 K it costs 0.240 eV, where kT is 0.0517 eV. That gives 3.2×10¹⁹ cm⁻³.

The neutrality was solved again 300 times, with each formation and trapping energy drawn independently from its error bar. The middle 68% of those put the Fermi level at 600 K at 1.36 to 1.41 eV and the Pb-on-Ca antisite at 0 at 2.7×10¹⁹ to 4.0×10¹⁹ cm⁻³, and after cooling gave under 1 free holes and under 1 free electrons per cm³.

#### O-poor

|  | 450 K | 600 K | 750 K | 900 K | E_f at 600 K (eV) |
|---|---|---|---|---|---|
| Fermi level (eV) | 2.00 | 2.00 | 2.00 | 2.00 |  |
| Pb-on-Ca antisite at 0 (cm⁻³) | 6.8×10¹⁸ | 3.2×10¹⁹ | 7.9×10¹⁹ | 1.4×10²⁰ | 0.24 |
| Ba-on-Ca antisite at 0 (cm⁻³) | 6.8×10¹⁶ | 1.0×10¹⁸ | 5.1×10¹⁸ | 1.5×10¹⁹ | 0.42 |
| Pb-on-Ba antisite at 0 (cm⁻³) | 4.6×10¹⁵ | 1.4×10¹⁷ | 1.0×10¹⁸ | 3.9×10¹⁸ | 0.52 |
| Ca-on-Ba antisite at 0 (cm⁻³) | 7.0×10¹¹ | 1.8×10¹⁴ | 5.2×10¹⁵ | 4.8×10¹⁶ | 0.86 |
| Ca-on-Pb antisite at 0 (cm⁻³) | 2.3×10¹¹ | 9.4×10¹³ | 3.5×10¹⁵ | 3.9×10¹⁶ | 0.93 |
| Ba-on-Pb antisite at 0 (cm⁻³) | 2.6×10¹⁰ | 1.9×10¹³ | 9.6×10¹⁴ | 1.3×10¹⁶ | 1.02 |
| Br vacancy at +1 (cm⁻³) | 6.8×10⁸ | 1.3×10¹² | 1.2×10¹⁴ | 2.4×10¹⁵ | 1.16 |
| O-on-Br antisite at −1 (cm⁻³) | 7.0×10⁸ | 1.2×10¹² | 1.0×10¹⁴ | 1.9×10¹⁵ | 1.16 |
| Br vacancy at 0 (cm⁻³) | 1.2×10⁸ | 3.2×10¹¹ | 3.7×10¹³ | 8.9×10¹⁴ | 1.23 |
| Br-on-O antisite at +1 (cm⁻³) | 1.4×10⁸ | 3.2×10¹¹ | 3.4×10¹³ | 7.6×10¹⁴ | 1.19 |
| O vacancy at 0 (cm⁻³) | 6.5×10⁷ | 1.8×10¹¹ | 2.0×10¹³ | 4.7×10¹⁴ | 1.22 |
| Pb-on-Ca antisite at −1 (cm⁻³) | 5.8×10⁵ | 4.9×10⁹ | 1.1×10¹² | 3.8×10¹³ | 1.41 |
| Br interstitial at −1 (cm⁻³) | 1.4×10⁵ | 2.0×10⁹ | 6.1×10¹¹ | 2.7×10¹³ | 1.49 |
| O interstitial at −2 (cm⁻³) | 3.9×10⁴ | 7.4×10⁸ | 2.6×10¹¹ | 1.3×10¹³ | 1.54 |
| Free holes (cm⁻³) | under 1 | 1.1×10⁴ | 3.9×10⁷ | 9.3×10⁹ |  |
| Free electrons (cm⁻³) | 2.9×10⁴ | 4.2×10⁸ | 1.4×10¹¹ | 6.8×10¹² |  |
| Fermi level after cooling to 300 K (eV) | 2.05 | 2.07 | 2.08 | 2.09 |  |
| Free holes after cooling (cm⁻³) | under 1 | under 1 | under 1 | under 1 |  |
| Free electrons after cooling (cm⁻³) | under 1 | under 1 | under 1 | under 1 |  |
| Self-trapped electrons (cm⁻³) | 1.2×10⁸ | 3.7×10¹¹ | 4.5×10¹³ | 1.1×10¹⁵ |  |
| Self-trapped electrons after cooling (cm⁻³) | 6.2×10¹ | 1.2×10² | 1.8×10² | 2.5×10² |  |

For example, the Pb-on-Ca antisite at 0 has 3.3×10²¹ sites per cm³, and at 600 K it costs 0.240 eV, where kT is 0.0517 eV. That gives 3.2×10¹⁹ cm⁻³.

The neutrality was solved again 300 times, with each formation and trapping energy drawn independently from its error bar. The middle 68% of those put the Fermi level at 600 K at 1.98 to 2.02 eV and the Pb-on-Ca antisite at 0 at 2.7×10¹⁹ to 3.9×10¹⁹ cm⁻³, and after cooling gave under 1 free holes and under 1 free electrons per cm³, with 1.9×10¹ to 1.3×10³ self-trapped electrons.

In cooling, each kind of defect keeps the number that it had when hot, and only its charge changes.

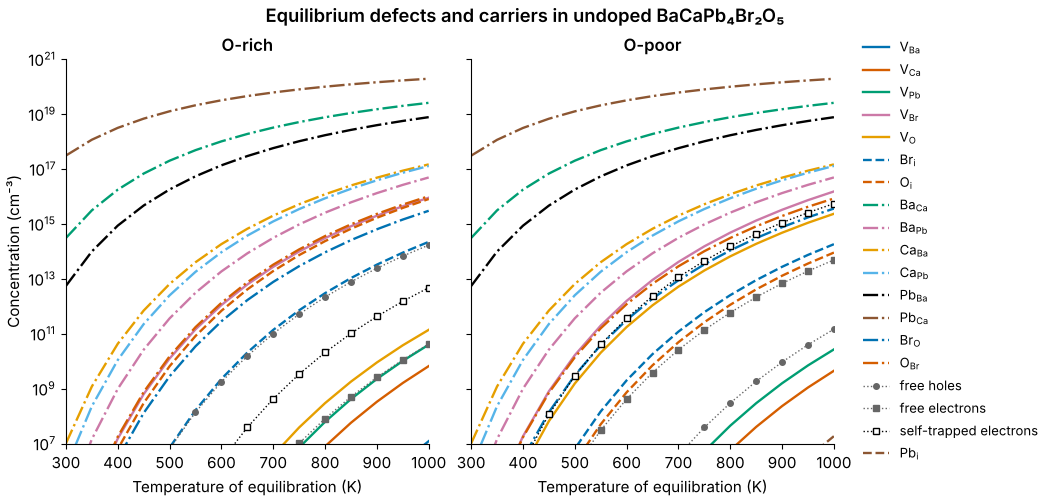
The concentrations of defects, summed over their charge states, and of carriers, if the crystal reaches equilibrium at each temperature. The formation energies and chemical potentials are those at 0 K. Two defects that compensate each other have nearly the same curve, so one can hide the other. What stays below the axis is left out.

#### With the masses of the whole bands

The calculation of the carriers' transport fitted the whole of its own r²SCAN bands, and gave density-of-states masses at 300 K of 5.90 for holes and 3.94 for electrons. Such masses change with the temperature, but held at those values they make 2(2πmkT/h²)^(3/2) at 600 K 1.0×10²¹ and 5.6×10²⁰ cm⁻³. Solving the neutrality again with them shows how much the masses matter.

| Condition | Fermi level at 600 K (eV) | Free holes (cm⁻³) | Free electrons (cm⁻³) | Holes after cooling (cm⁻³) | Electrons after cooling (cm⁻³) |
|---|---|---|---|---|---|
| O-rich | 1.38 | 2.4×10⁹ | 3.9×10³ | under 1 | under 1 |
| O-poor | 2.00 | 1.5×10⁴ | 6.1×10⁸ | under 1 | under 1 |

Everything else here keeps the masses at the edges.

#### Every corner

The two conditions needn't be the extremes for the carriers, so here is the equilibrium at 600 K at each corner of the chemical potentials, in the order of their table.

| Δμ (eV) | Fermi level (eV) | Commonest defect (cm⁻³) | Holes after cooling (cm⁻³) | Electrons after cooling (cm⁻³) |
|---|---|---|---|---|
| −4.97 −5.22 −1.22 −1.26 −1.34 | 1.39 | Pb-on-Ca antisite at 0, 3.2×10¹⁹ | under 1 | under 1 |
| −4.91 −5.22 −1.22 −1.29 −1.34 | 1.38 | Pb-on-Ca antisite at 0, 3.2×10¹⁹ | under 1 | under 1 |
| −3.66 −3.98 0.03 −1.91 −2.58 | 2.00 | Pb-on-Ca antisite at 0, 3.2×10¹⁹ | under 1 | under 1 |
| −3.73 −3.98 0.03 −1.88 −2.58 | 2.00 | Pb-on-Ca antisite at 0, 3.2×10¹⁹ | under 1 | under 1 |

### Limits on doping

Doping moves the Fermi level towards a band, which makes the defects of opposite sign cheaper, and it stops where one of them costs nothing. Each limit is taken at the point of the chemical potentials' region that favours it most, which a linear programme finds, and which can lie between corners. For p-type doping that is Δμ = −4.97 eV for Ba, −5.22 eV for Ca, −1.22 eV for Pb, −1.26 eV for Br and −1.34 eV for O. For n-type doping that is Δμ = −3.73 eV for Ba, −3.98 eV for Ca, 0.03 eV for Pb, −1.88 eV for Br and −2.58 eV for O. Even under the best conditions for p-type doping, the O vacancy at +2 costs nothing once the Fermi level falls to 0.34 eV, which is 0.34 eV short of the valence band. Even under the best conditions for n-type doping, the O interstitial at −2 costs nothing once the Fermi level rises to 2.77 eV, which is 0.65 eV short of the conduction band. This says nothing of whether a suitable dopant exists.

### Limits

The supercell has 104 atoms. In 156 atoms the energy changed by +0.01 eV for the Ba-on-Ca antisite at 0 and 0.00 eV for the Pb-on-Ca antisite at 0. Each kind was calculated on one site, from one start for each charge, except for the few that were started again, where the lowest corrected formation energy counts. Clusters and impurities are left out, so the commonest defect is only that among defects of single atoms. The error bars cover the k-points, the charge correction and the unfinished relaxation, and leave out the cell's size, the functional and any lower minimum that no start found. The two functionals put the valence and conduction edges 0.34 and 0.19 eV apart. A level's distance from an edge depends on the functional by at least that much, and by more for any that gives a wider gap than HSE06. A level outside the semilocal gap is in the gap only by that shift, and may really be shallow. Charges beyond those listed weren't tried. Semilocal DFT tends to bind holes too weakly.

## Optical transitions of the defects in polymorph F1 of BaCaPb₄Br₂O₅

Light moves an electron faster than the atoms can follow. So a defect absorbs at its level's distance from a band plus the energy by which its new charge then relaxes, and emits at that distance less the relaxation of its old one. Each of those relaxation energies needs one charge calculated with the atoms where the other charge had left them.

The supercell of 104 atoms, the settings of VASP's r²SCAN+rVV10, the formation energy and the crystal's chemical potentials are those of the native point defects. There the perfect cell's energy was −2682.3481 eV, and HSE06's band edges gave E_v = 2.330 eV and a gap of 3.43 eV.

In such a cell the atoms screen the old charge q′, and only the electrons screen the new one, q. A unit charge's images cost 0.3161 eV with the electronic permittivity (as DFT gave it for the dielectric response, with principal values of 4.70, 4.74 and 4.84) and 0.1185 eV with the static one, so the relaxed atoms hold a charge p = −q′(1 − 0.1185/0.3161). After Gake, Kumagai, Freysoldt and Oba, the correction is then the old charge's own, less 0.3161(q′ + p)², plus 0.3161(q + p)², less (q + p)C + (q − q′)C′. C is the constant by which the sudden change of potential at the far atoms differs from a point charge's, and C′ is the old charge's such constant, from its table. That point charge is put on the atom with the largest share of the orbital, if that is over a quarter, and otherwise on the defect. A transition's error bar has those two constants' scatter and the two states' change with k. Levels in the gap were taken with common defects first. The list needn't be complete, and some of its defects may be rare.

### The Pb-on-Ca antisite (0/−1)

Among the native defects, the two relaxed states gave these values.

| State | E_defect − E_perfect (eV) | Far atoms' constant (V) | E_corr (eV) | E_f against the pure elements, at E_F = 0 (eV) |
|---|---|---|---|---|
| Pb-on-Ca antisite at 0 | −44.903 | 0.000 | 0.000 | 4.25 |
| Pb-on-Ca antisite at −1 | −39.431 | −0.090 | 0.029 | 7.42 |

At charge 0, with the atoms of charge −1, VASP ended with these iterations and levels, in eV.

```
       N       E                     dE             d eps       ncg     rms          rms(c)
...
DAV:   3    -0.272682671313E+04    0.41763E-01   -0.61895E-01  1312   0.141E+00    0.120E+00
DAV:   4    -0.272682701881E+04   -0.30568E-03   -0.87467E-02  1472   0.758E-01    0.643E-01
DAV:   5    -0.272682572037E+04    0.12984E-02   -0.63014E-02  1536   0.447E-01    0.226E-01
DAV:   6    -0.272682524012E+04    0.48025E-03   -0.81399E-03  1200   0.209E-01    0.178E-01
DAV:   7    -0.272682524768E+04   -0.75568E-05   -0.74994E-03   888   0.155E-01    0.926E-02
DAV:   8    -0.272682527157E+04   -0.23893E-04   -0.15311E-03   928   0.846E-02
   1 F= -.27268253E+04 E0= -.27268253E+04  d E =-.613938E-39

  free  energy   TOTEN  =     -2726.82527157 eV
  energy  without entropy=    -2726.82527157  energy(sigma->0) =    -2726.82527157

 k-point     1 :       0.2300   -0.2300   -0.2500
  band No.  band energies     occupation
    477       2.5620      2.00000
    478       2.5778      2.00000
    479       2.6106      2.00000
    480       2.6552      2.00000
    481       2.6781      2.00000
    482       2.7160      2.00000
    483       4.9623      0.00000
    484       5.4718      0.00000
    485       5.6345      0.00000
    486       5.7159      0.00000
    487       5.7810      0.00000
    488       5.8090      0.00000
```

This single point took 6 min of wall time on 16 CPU cores. Its potentials at the atoms were these, and are compared with those of the old charge's relaxed cell. Its atoms are O 1 to 40, Ca 41 to 47, Br 48 to 63, Ba 64 to 71 and Pb 72 to 104.

```
       1 -74.6079       2 -74.0988       3 -74.3653       4 -74.5730       5 -74.3412
       6 -74.1462       7 -74.6325       8 -74.9815       9 -74.5268      10 -74.7971
      11 -74.3006      12 -74.0962      13 -74.3464      14 -74.3365      15 -74.3074
      16 -74.0591      17 -74.5177      18 -74.4238      19 -74.4120      20 -74.4284
      21 -74.3534      22 -74.0337      23 -74.3430      24 -74.3631      25 -74.3700
      26 -74.0380      27 -74.4364      28 -74.4723      29 -74.5238      30 -74.4977
      31 -74.3356      32 -74.0623      33 -74.3051      34 -74.2939      35 -74.3404
      36 -74.0388      37 -74.4102      38 -74.3794      39 -74.5494      40 -74.3935
      41 -48.0990      42 -48.0956      43 -48.1397      44 -48.1934      45 -48.1266
      46 -48.1066      47 -48.1195      48 -66.7334      49 -66.7170      50 -66.9588
      51 -66.7334      52 -66.6813      53 -66.6966      54 -66.8009      55 -66.8496
      56 -66.6918      57 -66.7071      58 -66.8744      59 -66.8206      60 -66.7020
      61 -66.6841      62 -66.7602      63 -66.7681      64 -40.2594      65 -40.2482
      66 -40.0515      67 -40.1855      68 -40.1544      69 -40.1789      70 -40.1839
      71 -40.1516      72 -98.9284      73 -98.8154      74 -98.7788      75 -99.4539
      76 -99.3572      77 -99.8632      78-100.2042      79 -98.9197      80 -98.9425
      81 -98.7770      82 -98.7952      83 -99.2484      84 -99.3153      85 -99.4290
      86 -99.3676      87 -99.1484      88 -98.9368      89 -98.8152      90 -98.7711
      91 -99.3195      92 -99.3284      93 -99.5075      94 -99.4848      95 -98.8781
      96 -98.9950      97 -98.7335      98 -98.7424      99 -99.3197     100 -99.3216
     101 -99.4396     102 -99.4094     103 -98.8563     104 -98.8300
```

Here p = 0.625, and C = 0.022 V with a scatter of 0.032 V, so the correction is 0.029 − 0.3161 × (−0.375)² + 0.3161 × (0.625)² − (0.625)(0.022) − (+1)(−0.090) = +0.184 eV. Charge 0 then relaxes by (−2726.8253 + (0.184)) − (−2727.2510 + (0.000)) = 0.61 eV.

At charge −1, with the atoms of charge 0, VASP ended with these iterations and levels, in eV.

```
       N       E                     dE             d eps       ncg     rms          rms(c)
...
DAV:  12    -0.272161439282E+04    0.64811E-02   -0.37252E-01  2456   0.130E+00    0.132E+00
DAV:  13    -0.272159881046E+04    0.15582E-01   -0.22433E-01  2912   0.128E+00    0.372E-01
DAV:  14    -0.272160137279E+04   -0.25623E-02   -0.42009E-02  2872   0.477E-01    0.254E-01
DAV:  15    -0.272160105322E+04    0.31957E-03   -0.13947E-02  2344   0.218E-01    0.159E-01
DAV:  16    -0.272160132614E+04   -0.27292E-03   -0.53501E-03  2192   0.159E-01    0.119E-01
DAV:  17    -0.272160123955E+04    0.86590E-04   -0.18411E-03  1632   0.745E-02
   1 F= -.27216012E+04 E0= -.27216012E+04  d E =-.121490E-03  mag=     1.0000

  free  energy   TOTEN  =     -2721.60123955 eV
  energy  without entropy=    -2721.60111806  energy(sigma->0) =    -2721.60117880

 spin component 1
 k-point     1 :       0.2300   -0.2300   -0.2500
  band No.  band energies     occupation
    478       2.5726      1.00000
    479       2.6140      1.00000
    480       2.6408      1.00000
    481       2.6612      1.00000
    482       2.7438      1.00000
    483       5.6360      0.99870
    484       5.7212      0.00129
    485       5.7391      0.00001
    486       5.7686      0.00000
    487       5.8078      0.00000
    488       5.8297      0.00000
    489       5.8389      0.00000
 spin component 2
 k-point     1 :       0.2300   -0.2300   -0.2500
  band No.  band energies     occupation
    477       2.5655      1.00000
    478       2.5815      1.00000
    479       2.6225      1.00000
    480       2.6484      1.00000
    481       2.6695      1.00000
    482       2.7518      1.00000
    483       5.7200      0.00000
    484       5.7623      0.00000
    485       5.7668      0.00000
    486       5.8087      0.00000
    487       5.8555      0.00000
    488       5.8695      0.00000
```

This single point took 9 min of wall time on 16 CPU cores. Its potentials at the atoms were these, and are compared with those of the old charge's relaxed cell. Its atoms are O 1 to 40, Ca 41 to 47, Br 48 to 63, Ba 64 to 71 and Pb 72 to 104.

```
       1 -74.6009       2 -74.1146       3 -74.4106       4 -74.5066       5 -74.4287
       6 -74.0630       7 -74.4156       8 -74.6065       9 -74.4332      10 -74.5217
      11 -74.3938      12 -74.1172      13 -74.4042      14 -74.4276      15 -74.3854
      16 -74.1024      17 -74.4016      18 -74.3922      19 -74.3857      20 -74.4322
      21 -74.4317      22 -74.0915      23 -74.4581      24 -74.4479      25 -74.4028
      26 -74.1013      27 -74.4597      28 -74.4369      29 -74.4036      30 -74.4497
      31 -74.4446      32 -74.0980      33 -74.3945      34 -74.3952      35 -74.3795
      36 -74.1161      37 -74.3968      38 -74.4434      39 -74.3945      40 -74.3927
      41 -48.1438      42 -48.1290      43 -48.1558      44 -48.2552      45 -48.1714
      46 -48.1816      47 -48.1702      48 -66.7483      49 -66.7863      50 -66.7860
      51 -66.7583      52 -66.7771      53 -66.7621      54 -66.7632      55 -66.7741
      56 -66.7901      57 -66.8049      58 -66.8066      59 -66.7940      60 -66.8256
      61 -66.7471      62 -66.7531      63 -66.8265      64 -40.2605      65 -40.2268
      66 -40.1956      67 -40.2388      68 -40.2029      69 -40.2469      70 -40.2878
      71 -40.2318      72 -98.8389      73 -98.8896      74 -98.8468      75 -99.3428
      76 -99.3628      77 -99.3661      78 -99.3615      79 -98.8493      80 -98.8898
      81 -98.8611      82 -98.8127      83 -99.3368      84 -99.3339      85 -99.3242
      86 -99.3368      87 -98.8212      88 -98.8648      89 -98.8654      90 -98.8758
      91 -99.3958      92 -99.4374      93 -99.4319      94 -99.4008      95 -98.8785
      96 -98.8739      97 -98.8620      98 -98.8513      99 -99.4229     100 -99.3203
     101 -99.3286     102 -99.4214     103 -98.8566     104 -98.8601
```

Here p = 0.000, and C = −0.098 V with a scatter of 0.054 V, so the correction is 0.000 − 0.3161 × (0.000)² + 0.3161 × (−1.000)² − (−1.000)(−0.098) − (−1)(0.000) = +0.218 eV. Charge −1 then relaxes by (−2721.6012 + (0.218)) − (−2721.7791 + (0.029)) = 0.37 eV. At these atoms the electron is spread widely enough to count as a band's, so the defect's own relaxation energy may be larger than this.

The level is the difference of the two formation energies, 7.42 − (4.25) = 3.17 eV above the valence band. A carrier spread out at the other charge's atoms, so the marked energies may be only bounds, with no band shape.

| The carrier comes from or goes to the | Zero-phonon line (eV) | Absorption (eV) | Emission (eV) | Width at 300 K (eV) |
|---|---|---|---|---|
| conduction band | 3.43 − 3.17 = 0.26 | 0.26 + 0.61 = 0.86 ± 0.07 | 0.26 − 0.37 = −0.11 ± 0.06 or less (so no light) |  |
| valence band | 3.17 | 3.17 + 0.37 = 3.54 ± 0.06 or more | 3.17 − 0.61 = 2.56 ± 0.07 |  |

### The Pb-on-Ca antisite (−1/−2)

Among the native defects, the two relaxed states gave these values.

| State | E_defect − E_perfect (eV) | Far atoms' constant (V) | E_corr (eV) | E_f against the pure elements, at E_F = 0 (eV) |
|---|---|---|---|---|
| Pb-on-Ca antisite at −1 | −39.431 | −0.090 | 0.029 | 7.42 |
| Pb-on-Ca antisite at −2 | −34.068 | −0.124 | 0.226 | 10.65 |

At charge −1, with the atoms of charge −2, VASP ended with these iterations and levels, in eV.

```
       N       E                     dE             d eps       ncg     rms          rms(c)
...
DAV:  12    -0.272098940800E+04    0.11683E-01   -0.32478E-01  2528   0.123E+00    0.134E+00
DAV:  13    -0.272097954230E+04    0.98657E-02   -0.20253E-01  2960   0.121E+00    0.453E-01
DAV:  14    -0.272098015226E+04   -0.60996E-03   -0.45610E-02  2968   0.518E-01    0.273E-01
DAV:  15    -0.272097953898E+04    0.61328E-03   -0.11835E-02  2504   0.190E-01    0.168E-01
DAV:  16    -0.272097962003E+04   -0.81044E-04   -0.51465E-03  2256   0.152E-01    0.112E-01
DAV:  17    -0.272097956581E+04    0.54219E-04   -0.14548E-03  1688   0.685E-02
   1 F= -.27209796E+04 E0= -.27209796E+04  d E =-.154111E-30  mag=     1.0000

  free  energy   TOTEN  =     -2720.97956581 eV
  energy  without entropy=    -2720.97956581  energy(sigma->0) =    -2720.97956581

 spin component 1
 k-point     1 :       0.2300   -0.2300   -0.2500
  band No.  band energies     occupation
    478       2.5826      1.00000
    479       2.6289      1.00000
    480       2.6617      1.00000
    481       2.7505      1.00000
    482       2.8573      1.00000
    483       3.6937      1.00000
    484       5.2133      0.00000
    485       5.6073      0.00000
    486       5.6845      0.00000
    487       5.7846      0.00000
    488       5.8011      0.00000
    489       5.8270      0.00000
 spin component 2
 k-point     1 :       0.2300   -0.2300   -0.2500
  band No.  band energies     occupation
    477       2.5681      1.00000
    478       2.5996      1.00000
    479       2.6362      1.00000
    480       2.6669      1.00000
    481       2.7578      1.00000
    482       2.8723      1.00000
    483       4.4745      0.00000
    484       5.3917      0.00000
    485       5.6599      0.00000
    486       5.7037      0.00000
    487       5.8092      0.00000
    488       5.8162      0.00000
```

This single point took 8 min of wall time on 16 CPU cores. Its potentials at the atoms were these, and are compared with those of the old charge's relaxed cell. Its atoms are O 1 to 40, Ca 41 to 47, Br 48 to 63, Ba 64 to 71 and Pb 72 to 104.

```
       1 -74.4541       2 -74.3007       3 -74.4435       4 -74.4659       5 -74.3904
       6 -74.0399       7 -74.5103       8 -74.8812       9 -74.5196      10 -73.8682
      11 -74.3625      12 -74.0187      13 -74.3874      14 -74.4012      15 -74.3751
      16 -74.1352      17 -74.4213      18 -74.5089      19 -74.4227      20 -74.5603
      21 -74.3527      22 -74.0806      23 -74.4057      24 -74.3524      25 -74.4034
      26 -74.0866      27 -74.4014      28 -74.3338      29 -74.3400      30 -74.4805
      31 -74.4028      32 -73.9359      33 -74.3730      34 -74.3495      35 -74.3733
      36 -74.1777      37 -74.4040      38 -74.4780      39 -74.3886      40 -74.4346
      41 -48.1523      42 -48.1338      43 -48.1435      44 -48.1323      45 -48.1330
      46 -48.1918      47 -48.1281      48 -66.7523      49 -66.7628      50 -66.5972
      51 -66.8289      52 -66.6755      53 -66.7529      54 -66.8910      55 -66.7913
      56 -66.7751      57 -66.7643      58 -66.8339      59 -66.9392      60 -66.7336
      61 -66.7320      62 -66.7878      63 -66.7614      64 -40.2402      65 -40.2483
      66 -40.0842      67 -40.2170      68 -40.0063      69 -40.1057      70 -40.2161
      71 -40.2100      72 -98.6477      73 -98.7686      74 -98.8713      75 -99.3838
      76 -99.4177      77 -99.5922      78 -99.9161      79 -98.9216      80 -98.9100
      81 -98.8752      82 -98.8056      83 -99.3076      84 -99.3758      85 -99.4465
      86 -99.4119      87 -98.9099      88 -99.1727      89 -98.7859      90 -98.8549
      91 -99.3494      92 -99.3938      93 -99.4802      94 -99.4581      95 -99.0281
      96 -98.6644      97 -98.8337      98 -98.8124      99 -99.3845     100 -99.3840
     101 -99.3997     102 -99.5645     103 -98.8931     104 -98.9192
```

Here p = 1.250, and C = 0.023 V with a scatter of 0.042 V, so the correction is 0.226 − 0.3161 × (−0.750)² + 0.3161 × (0.250)² − (0.250)(0.023) − (+1)(−0.124) = +0.186 eV. Charge −1 then relaxes by (−2720.9796 + (0.186)) − (−2721.7791 + (0.029)) = 0.96 eV.

At charge −2, with the atoms of charge −1, VASP ended with these iterations and levels, in eV.

```
       N       E                     dE             d eps       ncg     rms          rms(c)
...
DAV:   4    -0.271609365704E+04    0.66584E-03   -0.58137E-01  1360   0.204E+00    0.114E+00
DAV:   5    -0.271608817013E+04    0.54869E-02   -0.35044E-01  1368   0.160E+00    0.559E-01
DAV:   6    -0.271608859131E+04   -0.42118E-03   -0.89750E-02  1400   0.858E-01    0.271E-01
DAV:   7    -0.271608847663E+04    0.11468E-03   -0.21738E-02  1400   0.403E-01    0.166E-01
DAV:   8    -0.271608850773E+04   -0.31100E-04   -0.51273E-03  1272   0.177E-01    0.680E-02
DAV:   9    -0.271608858847E+04   -0.80735E-04   -0.10778E-03   832   0.674E-02
   1 F= -.27160886E+04 E0= -.27160886E+04  d E =-.174841E-04

  free  energy   TOTEN  =     -2716.08858847 eV
  energy  without entropy=    -2716.08857098  energy(sigma->0) =    -2716.08857972

 k-point     1 :       0.2300   -0.2300   -0.2500
  band No.  band energies     occupation
    478       2.5786      2.00000
    479       2.6215      2.00000
    480       2.6527      2.00000
    481       2.6665      2.00000
    482       2.7703      2.00000
    483       5.5656      1.99985
    484       5.6726      0.00015
    485       5.6955      0.00000
    486       5.7131      0.00000
    487       5.7659      0.00000
    488       5.7960      0.00000
    489       5.8304      0.00000
```

This single point took 5 min of wall time on 16 CPU cores. Its potentials at the atoms were these, and are compared with those of the old charge's relaxed cell. Its atoms are O 1 to 40, Ca 41 to 47, Br 48 to 63, Ba 64 to 71 and Pb 72 to 104.

```
       1 -74.6307       2 -74.1527       3 -74.4624       4 -74.5503       5 -74.5067
       6 -74.0405       7 -74.2658       8 -74.4692       9 -74.4495      10 -74.1934
      11 -74.4541      12 -74.0822      13 -74.4863      14 -74.5229      15 -74.4886
      16 -74.1061      17 -74.3815      18 -74.3836      19 -74.4228      20 -74.4278
      21 -74.4976      22 -74.0861      23 -74.5169      24 -74.5030      25 -74.4549
      26 -74.1616      27 -74.3877      28 -74.3689      29 -74.0188      30 -74.4275
      31 -74.5216      32 -74.0796      33 -74.4993      34 -74.4662      35 -74.4707
      36 -74.0927      37 -74.4299      38 -74.4098      39 -74.2965      40 -74.3969
      41 -48.0190      42 -48.1197      43 -48.1920      44 -48.2964      45 -48.2182
      46 -48.2330      47 -48.2110      48 -66.8048      49 -66.8423      50 -66.6896
      51 -66.3006      52 -66.8207      53 -66.8483      54 -66.7497      55 -66.7599
      56 -66.8631      57 -66.8849      58 -66.7960      59 -66.7639      60 -66.9059
      61 -66.8588      62 -66.7408      63 -66.8161      64 -40.2758      65 -40.2633
      66 -40.1875      67 -40.2786      68 -40.1093      69 -40.2233      70 -40.3544
      71 -40.3191      72 -98.7618      73 -98.9205      74 -98.9220      75 -99.3952
      76 -99.4323      77 -99.0219      78 -98.7247      79 -98.8133      80 -98.8089
      81 -98.9341      82 -98.8687      83 -99.4248      84 -99.4497      85 -99.3378
      86 -99.3540      87 -98.7287      88 -98.8586      89 -98.9206      90 -98.9300
      91 -99.5035      92 -99.5255      93 -99.4379      94 -99.3930      95 -98.7798
      96 -98.8029      97 -98.9148      98 -98.9463      99 -99.5194     100 -99.4667
     101 -99.3258     102 -99.4236     103 -98.9099     104 -98.8501
```

Here p = 0.625, and C = −0.099 V with a scatter of 0.067 V, so the correction is 0.029 − 0.3161 × (−0.375)² + 0.3161 × (−1.375)² − (−1.375)(−0.099) − (−1)(−0.090) = +0.356 eV. Charge −2 then relaxes by (−2716.0886 + (0.356)) − (−2716.4161 + (0.226)) = 0.46 eV.

The level is the difference of the two formation energies, 10.65 − (7.42) = 3.23 eV above the valence band. Between the two relaxed structures the atoms move by ΔQ = √(Σ m Δr²) = 19.00 amu^½ Å, and the furthest by 0.85 Å. ΔQ counts only the supercell's atoms, so the frequency takes the relaxation energies E′ before any correction, 0.800 eV at charge −1 and 0.328 eV at −2. Taking that one coordinate as harmonic, ħω = ħ√(2E′)/ΔQ is then 4.3 and 2.8 meV. The Huang–Rhys factors, the corrected energies over those, are 222.5 and 165.9. An emission band's width is √(8 ln 2) S_g ħω_g √(coth(ħω_e/2kT)/S_e), where g is the state that it ends in and e the one that it starts from.

| The carrier comes from or goes to the | Zero-phonon line (eV) | Absorption (eV) | Emission (eV) | Width at 300 K (eV) |
|---|---|---|---|---|
| conduction band | 3.43 − 3.23 = 0.20 | 0.20 + 0.96 = 1.15 ± 0.16 | 0.20 − 0.46 = −0.26 ± 0.11 (so no light) |  |
| valence band | 3.23 | 3.23 + 0.46 = 3.69 ± 0.11 | 3.23 − 0.96 = 2.27 ± 0.16 | 0.76 |

### The Pb-on-Ba antisite (0/−1)

Among the native defects, the two relaxed states gave these values.

| State | E_defect − E_perfect (eV) | Far atoms' constant (V) | E_corr (eV) | E_f against the pure elements, at E_F = 0 (eV) |
|---|---|---|---|---|
| Pb-on-Ba antisite at 0 | −25.457 | 0.000 | 0.000 | 4.25 |
| Pb-on-Ba antisite at −1 | −20.039 | −0.054 | 0.065 | 7.40 |

At charge 0, with the atoms of charge −1, VASP ended with these iterations and levels, in eV.

```
       N       E                     dE             d eps       ncg     rms          rms(c)
...
DAV:   3    -0.270727562489E+04    0.47003E-01   -0.59823E-01  1304   0.142E+00    0.119E+00
DAV:   4    -0.270727758055E+04   -0.19557E-02   -0.88488E-02  1472   0.754E-01    0.645E-01
DAV:   5    -0.270727613647E+04    0.14441E-02   -0.59769E-02  1536   0.435E-01    0.224E-01
DAV:   6    -0.270727577501E+04    0.36146E-03   -0.75106E-03  1136   0.194E-01    0.176E-01
DAV:   7    -0.270727574366E+04    0.31346E-04   -0.65253E-03   856   0.147E-01    0.806E-02
DAV:   8    -0.270727574661E+04   -0.29469E-05   -0.14159E-03   928   0.839E-02
   1 F= -.27072757E+04 E0= -.27072757E+04  d E =-.432947E-28

  free  energy   TOTEN  =     -2707.27574661 eV
  energy  without entropy=    -2707.27574661  energy(sigma->0) =    -2707.27574661

 k-point     1 :       0.2300   -0.2300   -0.2500
  band No.  band energies     occupation
    477       2.5065      2.00000
    478       2.5403      2.00000
    479       2.5858      2.00000
    480       2.6200      2.00000
    481       2.6474      2.00000
    482       2.7077      2.00000
    483       4.8022      0.00000
    484       5.4267      0.00000
    485       5.6542      0.00000
    486       5.7032      0.00000
    487       5.7288      0.00000
    488       5.7604      0.00000
```

This single point took 6 min of wall time on 16 CPU cores. Its potentials at the atoms were these, and are compared with those of the old charge's relaxed cell. Its atoms are O 1 to 40, Ca 41 to 48, Br 49 to 64, Ba 65 to 71 and Pb 72 to 104.

```
       1 -75.0392       2 -73.8830       3 -74.5487       4 -74.8334       5 -74.6130
       6 -74.2785       7 -74.3638       8 -74.6290       9 -74.3777      10 -74.4645
      11 -74.4096      12 -74.3382      13 -74.6042      14 -74.3081      15 -74.4867
      16 -74.0575      17 -74.3841      18 -74.3017      19 -74.3521      20 -74.2579
      21 -74.5600      22 -74.0465      23 -74.4285      24 -74.8419      25 -74.4604
      26 -74.0799      27 -74.3692      28 -74.4226      29 -74.3633      30 -74.6816
      31 -74.3725      32 -74.1427      33 -74.4634      34 -74.4409      35 -74.6152
      36 -74.0186      37 -74.3534      38 -74.3053      39 -74.3856      40 -74.3276
      41 -48.3736      42 -48.1305      43 -48.1253      44 -48.1878      45 -48.2162
      46 -48.1506      47 -48.0063      48 -48.1720      49 -66.6109      50 -66.9635
      51 -66.7549      52 -66.7343      53 -66.9703      54 -66.7857      55 -66.7187
      56 -66.7617      57 -66.7542      58 -66.9395      59 -66.7463      60 -66.6447
      61 -66.8711      62 -66.8082      63 -66.7143      64 -66.7405      65 -40.2834
      66 -40.1008      67 -40.1903      68 -40.2854      69 -40.2137      70 -40.1805
      71 -40.1703      72 -99.3827      73 -99.4150      74 -98.9239      75-100.2883
      76 -99.5602      77 -99.3481      78 -99.4802      79 -98.7896      80 -99.0084
      81 -98.7651      82 -99.2505      83 -99.4349      84 -99.5457      85 -99.3576
      86 -99.3096      87 -98.8696      88 -98.6724      89 -99.0283      90 -98.8377
      91 -99.5862      92 -99.6067      93 -99.3618      94 -99.4541      95 -98.7751
      96 -98.8758      97 -98.8437      98 -98.9116      99 -99.3517     100 -99.4999
     101 -99.3583     102 -99.2850     103 -98.7978     104 -98.7406
```

Here p = 0.625, and C = 0.019 V with a scatter of 0.027 V, so the correction is 0.065 − 0.3161 × (−0.375)² + 0.3161 × (0.625)² − (0.625)(0.019) − (+1)(−0.054) = +0.185 eV. Charge 0 then relaxes by (−2707.2757 + (0.185)) − (−2707.8048 + (0.000)) = 0.71 eV.

At charge −1, with the atoms of charge 0, VASP ended with these iterations and levels, in eV.

```
       N       E                     dE             d eps       ncg     rms          rms(c)
...
DAV:  13    -0.270217385263E+04    0.14622E-01   -0.27207E-01  2976   0.139E+00    0.399E-01
DAV:  14    -0.270217866669E+04   -0.48141E-02   -0.61159E-02  2896   0.632E-01    0.338E-01
DAV:  15    -0.270217711749E+04    0.15492E-02   -0.24095E-02  2544   0.299E-01    0.188E-01
DAV:  16    -0.270217764451E+04   -0.52702E-03   -0.83760E-03  2208   0.167E-01    0.140E-01
DAV:  17    -0.270217777635E+04   -0.13184E-03   -0.36315E-03  1808   0.958E-02    0.103E-01
DAV:  18    -0.270217779467E+04   -0.18322E-04   -0.11465E-03  1232   0.650E-02
   1 F= -.27021778E+04 E0= -.27021763E+04  d E =-.296989E-02  mag=     1.0000

  free  energy   TOTEN  =     -2702.17779467 eV
  energy  without entropy=    -2702.17482478  energy(sigma->0) =    -2702.17630973

 spin component 1
 k-point     1 :       0.2300   -0.2300   -0.2500
  band No.  band energies     occupation
    478       2.5287      1.00000
    479       2.5477      1.00000
    480       2.5897      1.00000
    481       2.6119      1.00000
    482       2.6374      1.00000
    483       5.6165      0.94890
    484       5.6627      0.05104
    485       5.6942      0.00006
    486       5.7286      0.00000
    487       5.7595      0.00000
    488       5.7874      0.00000
    489       5.8099      0.00000
 spin component 2
 k-point     1 :       0.2300   -0.2300   -0.2500
  band No.  band energies     occupation
    477       2.4852      1.00000
    478       2.5360      1.00000
    479       2.5538      1.00000
    480       2.5964      1.00000
    481       2.6196      1.00000
    482       2.6438      1.00000
    483       5.6934      0.00000
    484       5.6997      0.00000
    485       5.7265      0.00000
    486       5.7742      0.00000
    487       5.8009      0.00000
    488       5.8253      0.00000
```

This single point took 7 min of wall time on 16 CPU cores. Its potentials at the atoms were these, and are compared with those of the old charge's relaxed cell. Its atoms are O 1 to 40, Ca 41 to 48, Br 49 to 64, Ba 65 to 71 and Pb 72 to 104.

```
       1 -74.6427       2 -73.9256       3 -74.4626       4 -74.4817       5 -74.4404
       6 -74.1145       7 -74.4656       8 -74.6456       9 -74.4389      10 -74.4867
      11 -74.4082      12 -74.1864      13 -74.4428      14 -74.3776      15 -74.4260
      16 -74.1478      17 -74.4510      18 -74.4146      19 -74.4338      20 -74.3906
      21 -74.4848      22 -74.1106      23 -74.4446      24 -74.6808      25 -74.4581
      26 -74.1100      27 -74.4437      28 -74.4855      29 -74.4639      30 -74.6823
      31 -74.4329      32 -74.1584      33 -74.4479      34 -74.4327      35 -74.4379
      36 -74.1374      37 -74.4562      38 -74.4481      39 -74.4501      40 -74.4357
      41 -48.2789      42 -48.2079      43 -48.1721      44 -48.2122      45 -48.2476
      46 -48.2102      47 -48.0993      48 -48.2068      49 -66.7886      50 -66.8169
      51 -66.8206      52 -66.7917      53 -66.8319      54 -66.8144      55 -66.8213
      56 -66.8370      57 -66.7046      58 -66.8186      59 -66.8226      60 -66.7046
      61 -66.8349      62 -66.8241      63 -66.8333      64 -66.8504      65 -40.2751
      66 -40.1855      67 -40.2797      68 -40.3127      69 -40.2748      70 -40.2790
      71 -40.2718      72 -99.2812      73 -98.9904      74 -98.9084      75 -99.4446
      76 -99.4377      77 -99.4485      78 -99.4509      79 -98.9123      80 -98.9908
      81 -98.7923      82 -98.8629      83 -99.4149      84 -99.3833      85 -99.3963
      86 -99.4292      87 -98.8720      88 -98.7954      89 -98.9434      90 -98.8950
      91 -99.4338      92 -99.3861      93 -99.3857      94 -99.4304      95 -98.9050
      96 -98.9478      97 -98.8659      98 -98.8608      99 -99.3812     100 -99.4230
     101 -99.4382     102 -99.4226     103 -98.8634     104 -98.8711
```

Here p = 0.000, and C = −0.104 V with a scatter of 0.047 V, so the correction is 0.000 − 0.3161 × (0.000)² + 0.3161 × (−1.000)² − (−1.000)(−0.104) − (−1)(0.000) = +0.213 eV. Charge −1 then relaxes by (−2702.1763 + (0.213)) − (−2702.3875 + (0.065)) = 0.36 eV. At these atoms the electron is spread widely enough to count as a band's, so the defect's own relaxation energy may be larger than this.

The level is the difference of the two formation energies, 7.40 − (4.25) = 3.15 eV above the valence band. Charge −1 is never the lowest, so it is metastable. A carrier spread out at the other charge's atoms, so the marked energies may be only bounds, with no band shape.

| The carrier comes from or goes to the | Zero-phonon line (eV) | Absorption (eV) | Emission (eV) | Width at 300 K (eV) |
|---|---|---|---|---|
| conduction band | 3.43 − 3.15 = 0.27 | 0.27 + 0.71 = 0.99 ± 0.05 | 0.27 − 0.36 = −0.08 ± 0.06 or less (so no light) |  |
| valence band | 3.15 | 3.15 + 0.36 = 3.51 ± 0.06 or more | 3.15 − 0.71 = 2.44 ± 0.05 |  |

### The Pb-on-Ba antisite (−1/−2)

Among the native defects, the two relaxed states gave these values.

| State | E_defect − E_perfect (eV) | Far atoms' constant (V) | E_corr (eV) | E_f against the pure elements, at E_F = 0 (eV) |
|---|---|---|---|---|
| Pb-on-Ba antisite at −1 | −20.039 | −0.054 | 0.065 | 7.40 |
| Pb-on-Ba antisite at −2 | −14.777 | −0.105 | 0.265 | 10.53 |

At charge −1, with the atoms of charge −2, VASP ended with these iterations and levels, in eV.

```
       N       E                     dE             d eps       ncg     rms          rms(c)
...
DAV:  13    -0.270184069731E+04    0.11252E-01   -0.24435E-01  2976   0.130E+00    0.483E-01
DAV:  14    -0.270184283309E+04   -0.21358E-02   -0.62839E-02  2904   0.649E-01    0.358E-01
DAV:  15    -0.270184085057E+04    0.19825E-02   -0.22110E-02  2608   0.303E-01    0.202E-01
DAV:  16    -0.270184098192E+04   -0.13135E-03   -0.81832E-03  2328   0.169E-01    0.143E-01
DAV:  17    -0.270184104459E+04   -0.62677E-04   -0.28139E-03  2024   0.874E-02    0.118E-01
DAV:  18    -0.270184089790E+04    0.14669E-03   -0.43873E-04  1192   0.622E-02
   1 F= -.27018409E+04 E0= -.27018409E+04  d E =-.568341E-37  mag=     1.0000

  free  energy   TOTEN  =     -2701.84089790 eV
  energy  without entropy=    -2701.84089790  energy(sigma->0) =    -2701.84089790

 spin component 1
 k-point     1 :       0.2300   -0.2300   -0.2500
  band No.  band energies     occupation
    478       2.5329      1.00000
    479       2.5672      1.00000
    480       2.6060      1.00000
    481       2.6244      1.00000
    482       2.6927      1.00000
    483       3.9403      1.00000
    484       5.2990      0.00000
    485       5.4964      0.00000
    486       5.6151      0.00000
    487       5.6565      0.00000
    488       5.7252      0.00000
    489       5.7491      0.00000
 spin component 2
 k-point     1 :       0.2300   -0.2300   -0.2500
  band No.  band energies     occupation
    477       2.4930      1.00000
    478       2.5379      1.00000
    479       2.5825      1.00000
    480       2.6084      1.00000
    481       2.6274      1.00000
    482       2.6940      1.00000
    483       4.6493      0.00000
    484       5.5235      0.00000
    485       5.5591      0.00000
    486       5.6318      0.00000
    487       5.6840      0.00000
    488       5.7442      0.00000
```

This single point took 11 min of wall time on 16 CPU cores. Its potentials at the atoms were these, and are compared with those of the old charge's relaxed cell. Its atoms are O 1 to 40, Ca 41 to 48, Br 49 to 64, Ba 65 to 71 and Pb 72 to 104.

```
       1 -74.7771       2 -73.9063       3 -74.5317       4 -74.4810       5 -74.5208
       6 -74.2915       7 -74.3910       8 -74.5654       9 -74.4164      10 -74.4807
      11 -74.4621      12 -74.3950      13 -74.6204      14 -74.4381      15 -74.5271
      16 -74.0844      17 -74.4229      18 -74.3282      19 -74.4338      20 -74.3222
      21 -74.5044      22 -74.0581      23 -74.3610      24 -74.7883      25 -74.4197
      26 -74.1192      27 -74.3855      28 -74.4378      29 -74.4100      30 -74.6941
      31 -74.3443      32 -74.1106      33 -74.4867      34 -74.4073      35 -74.5573
      36 -74.0751      37 -74.3907      38 -74.3389      39 -74.4138      40 -74.3562
      41 -48.2039      42 -48.1562      43 -48.1223      44 -48.2016      45 -48.1840
      46 -48.1491      47 -48.0452      48 -48.1472      49 -66.2760      50 -66.9292
      51 -66.7897      52 -66.7728      53 -66.9047      54 -66.4290      55 -66.7886
      56 -66.7816      57 -66.7677      58 -66.9078      59 -66.7764      60 -66.6908
      61 -66.9698      62 -66.8351      63 -66.7754      64 -66.7869      65 -40.2225
      66 -40.0840      67 -40.2033      68 -40.2614      69 -40.2521      70 -40.2193
      71 -40.2626      72 -99.2698      73 -99.4052      74 -98.9255      75 -99.5942
      76 -99.5580      77 -99.3886      78 -99.4841      79 -98.8426      80 -99.0180
      81 -98.8365      82 -99.2082      83 -99.5056      84 -99.6706      85 -99.4174
      86 -99.3477      87 -98.9000      88 -98.7326      89 -98.9888      90 -98.8655
      91 -99.5757      92 -99.4676      93 -99.4080      94 -99.5102      95 -98.8295
      96 -98.9169      97 -98.8347      98 -98.9729      99 -99.4442     100 -99.5091
     101 -99.4159     102 -99.3593     103 -98.8817     104 -98.7890
```

Here p = 1.250, and C = 0.098 V with a scatter of 0.159 V, so the correction is 0.265 − 0.3161 × (−0.750)² + 0.3161 × (0.250)² − (0.250)(0.098) − (+1)(−0.105) = +0.187 eV. Charge −1 then relaxes by (−2701.8409 + (0.187)) − (−2702.3875 + (0.065)) = 0.67 eV.

At charge −2, with the atoms of charge −1, VASP ended with these iterations and levels, in eV.

```
       N       E                     dE             d eps       ncg     rms          rms(c)
...
DAV:   3    -0.269677397990E+04    0.51809E-01   -0.60549E-01  1304   0.147E+00    0.125E+00
DAV:   4    -0.269677634062E+04   -0.23607E-02   -0.86677E-02  1472   0.792E-01    0.659E-01
DAV:   5    -0.269677528858E+04    0.10520E-02   -0.64844E-02  1528   0.483E-01    0.221E-01
DAV:   6    -0.269677483258E+04    0.45600E-03   -0.80584E-03  1264   0.213E-01    0.172E-01
DAV:   7    -0.269677480852E+04    0.24054E-04   -0.54373E-03   928   0.140E-01    0.754E-02
DAV:   8    -0.269677482136E+04   -0.12840E-04   -0.10237E-03   808   0.792E-02
   1 F= -.26967748E+04 E0= -.26967748E+04  d E =-.426570E-06

  free  energy   TOTEN  =     -2696.77482136 eV
  energy  without entropy=    -2696.77482094  energy(sigma->0) =    -2696.77482115

 k-point     1 :       0.2300   -0.2300   -0.2500
  band No.  band energies     occupation
    478       2.5165      2.00000
    479       2.5482      2.00000
    480       2.5669      2.00000
    481       2.6233      2.00000
    482       2.6356      2.00000
    483       5.4963      2.00000
    484       5.6283      0.00000
    485       5.6398      0.00000
    486       5.6762      0.00000
    487       5.7183      0.00000
    488       5.7658      0.00000
    489       5.8043      0.00000
```

This single point took 2 min of wall time on 16 CPU cores. Its potentials at the atoms were these, and are compared with those of the old charge's relaxed cell. Its atoms are O 1 to 40, Ca 41 to 48, Br 49 to 64, Ba 65 to 71 and Pb 72 to 104.

```
       1 -74.3349       2 -73.9918       3 -74.4357       4 -74.2151       5 -74.3642
       6 -74.0805       7 -74.5343       8 -74.6186       9 -74.5394      10 -74.5198
      11 -74.4125      12 -74.0808      13 -74.4433      14 -74.3704      15 -74.4824
      16 -74.1612      17 -74.5161      18 -74.4950      19 -74.5351      20 -74.4660
      21 -74.4622      22 -74.1054      23 -74.2844      24 -74.5346      25 -74.3890
      26 -74.1780      27 -74.5453      28 -74.5499      29 -74.5370      30 -74.7056
      31 -74.3995      32 -74.1675      33 -74.4978      34 -74.4057      35 -74.4013
      36 -74.1566      37 -74.5598      38 -74.4998      39 -74.5137      40 -74.5026
      41 -48.1443      42 -48.2343      43 -48.1568      44 -48.2444      45 -48.2366
      46 -48.2259      47 -48.1689      48 -48.2677      49 -66.2119      50 -66.7600
      51 -66.8777      52 -66.8481      53 -66.6735      54 -66.8225      55 -66.9384
      56 -66.8704      57 -66.7375      58 -66.7464      59 -66.9206      60 -66.8113
      61 -66.8045      62 -66.8802      63 -66.9536      64 -66.9177      65 -40.2883
      66 -40.2000      67 -40.3203      68 -40.2776      69 -40.3201      70 -40.3123
      71 -40.3832      72 -99.1112      73 -98.7317      74 -98.8983      75 -98.6251
      76 -99.3905      77 -99.5392      78 -99.4757      79 -99.0050      80 -98.9853
      81 -98.8242      82 -98.7494      83 -99.4076      84 -99.3880      85 -99.4996
      86 -99.5333      87 -98.9106      88 -98.8938      89 -98.8892      90 -98.8798
      91 -99.4637      92 -99.1914      93 -99.5284      94 -99.5956      95 -98.9913
      96 -99.0174      97 -98.8101      98 -98.9412      99 -99.3976     100 -99.4968
     101 -99.5799     102 -99.4968     103 -99.0057     104 -98.9251
```

Here p = 0.625, and C = −0.104 V with a scatter of 0.067 V, so the correction is 0.065 − 0.3161 × (−0.375)² + 0.3161 × (−1.375)² − (−1.375)(−0.104) − (−1)(−0.054) = +0.422 eV. Charge −2 then relaxes by (−2696.7748 + (0.422)) − (−2697.1252 + (0.265)) = 0.51 eV.

The level is the difference of the two formation energies, 10.53 − (7.40) = 3.13 eV above the valence band. Between the two relaxed structures the atoms move by ΔQ = √(Σ m Δr²) = 16.02 amu^½ Å, and the furthest by 0.58 Å. Charge −1 is never the lowest, so it is metastable. ΔQ counts only the supercell's atoms, so the frequency takes the relaxation energies E′ before any correction, 0.547 eV at charge −1 and 0.350 eV at −2. Taking that one coordinate as harmonic, ħω = ħ√(2E′)/ΔQ is then 4.2 and 3.4 meV. The Huang–Rhys factors, the corrected energies over those, are 158.5 and 150.1. An emission band's width is √(8 ln 2) S_g ħω_g √(coth(ħω_e/2kT)/S_e), where g is the state that it ends in and e the one that it starts from.

| The carrier comes from or goes to the | Zero-phonon line (eV) | Absorption (eV) | Emission (eV) | Width at 300 K (eV) |
|---|---|---|---|---|
| conduction band | 3.43 − 3.13 = 0.29 | 0.29 + 0.67 = 0.96 ± 0.13 | 0.29 − 0.51 = −0.21 ± 0.10 (so no light) |  |
| valence band | 3.13 | 3.13 + 0.51 = 3.64 ± 0.10 | 3.13 − 0.67 = 2.46 ± 0.13 | 0.50 |

### The Ca-on-Ba antisite (0/−1)

Among the native defects, the two relaxed states gave these values.

| State | E_defect − E_perfect (eV) | Far atoms' constant (V) | E_corr (eV) | E_f against the pure elements, at E_F = 0 (eV) |
|---|---|---|---|---|
| Ca-on-Ba antisite at 0 | 20.028 | 0.000 | 0.000 | 0.58 |
| Ca-on-Ba antisite at −1 | 25.415 | 0.003 | 0.121 | 3.76 |

At charge 0, with the atoms of charge −1, VASP ended with these iterations and levels, in eV.

```
       N       E                     dE             d eps       ncg     rms          rms(c)
...
DAV:   3    -0.266180459933E+04    0.44060E-01   -0.67220E-01  1264   0.144E+00    0.124E+00
DAV:   4    -0.266180529538E+04   -0.69605E-03   -0.87852E-02  1440   0.751E-01    0.695E-01
DAV:   5    -0.266180339660E+04    0.18988E-02   -0.81491E-02  1560   0.499E-01    0.234E-01
DAV:   6    -0.266180281887E+04    0.57774E-03   -0.97558E-03  1216   0.226E-01    0.193E-01
DAV:   7    -0.266180270395E+04    0.11491E-03   -0.81360E-03   864   0.162E-01    0.883E-02
DAV:   8    -0.266180276599E+04   -0.62036E-04   -0.17549E-03   936   0.870E-02
   1 F= -.26618028E+04 E0= -.26618028E+04  d E =-.490776E-16

  free  energy   TOTEN  =     -2661.80276599 eV
  energy  without entropy=    -2661.80276599  energy(sigma->0) =    -2661.80276599

 k-point     1 :       0.2300   -0.2300   -0.2500
  band No.  band energies     occupation
    475       2.4501      2.00000
    476       2.4975      2.00000
    477       2.5340      2.00000
    478       2.5592      2.00000
    479       2.5945      2.00000
    480       2.6785      2.00000
    481       4.7671      0.00000
    482       5.4283      0.00000
    483       5.6050      0.00000
    484       5.6184      0.00000
    485       5.6858      0.00000
    486       5.7210      0.00000
```

This single point took 4 min of wall time on 16 CPU cores. Its potentials at the atoms were these, and are compared with those of the old charge's relaxed cell. Its atoms are O 1 to 40, Ca 41 to 49, Br 50 to 65, Ba 66 to 72 and Pb 73 to 104.

```
       1 -74.8503       2 -74.1659       3 -74.5807       4 -74.8635       5 -74.6365
       6 -74.3051       7 -74.4105       8 -74.5056       9 -74.4214      10 -74.5105
      11 -74.4602      12 -74.3327      13 -74.6489      14 -74.4340      15 -74.5355
      16 -74.1050      17 -74.4380      18 -74.3655      19 -74.4133      20 -74.3933
      21 -74.5789      22 -74.1028      23 -74.4580      24 -74.6915      25 -74.5183
      26 -74.1314      27 -74.4143      28 -74.4520      29 -74.4201      30 -74.4874
      31 -74.4437      32 -74.1792      33 -74.5141      34 -74.5031      35 -74.6502
      36 -74.0935      37 -74.4088      38 -74.4063      39 -74.4293      40 -74.3956
      41 -48.3621      42 -48.1859      43 -48.1439      44 -48.2267      45 -49.1240
      46 -48.2568      47 -48.1807      48 -48.1827      49 -48.2235      50 -66.7289
      51 -67.0239      52 -66.8145      53 -66.8477      54 -66.9887      55 -66.8437
      56 -66.7784      57 -66.7803      58 -66.8736      59 -66.9729      60 -66.7909
      61 -66.7651      62 -66.9001      63 -66.8711      64 -66.7747      65 -66.7983
      66 -40.3156      67 -40.3166      68 -40.2468      69 -40.3237      70 -40.2600
      71 -40.2570      72 -40.2085      73 -99.3660      74 -98.9636      75-100.2963
      76 -99.6200      77 -99.3875      78 -99.4964      79 -98.8386      80 -98.9694
      81 -98.9300      82 -99.2981      83 -99.5067      84 -99.6071      85 -99.4286
      86 -99.3831      87 -98.9124      88 -98.8363      89 -99.0632      90 -98.9004
      91 -99.5823      92 -99.6322      93 -99.4007      94 -99.4485      95 -98.8437
      96 -98.9138      97 -98.9204      98 -98.9677      99 -99.4705     100 -99.5442
     101 -99.4160     102 -99.4132     103 -98.8589     104 -98.8237
```

Here p = 0.625, and C = 0.015 V with a scatter of 0.028 V, so the correction is 0.121 − 0.3161 × (−0.375)² + 0.3161 × (0.625)² − (0.625)(0.015) − (+1)(0.003) = +0.188 eV. Charge 0 then relaxes by (−2661.8028 + (0.188)) − (−2662.3202 + (0.000)) = 0.71 eV.

At charge −1, with the atoms of charge 0, VASP ended with these iterations and levels, in eV.

```
       N       E                     dE             d eps       ncg     rms          rms(c)
...
DAV:  12    -0.265676282799E+04    0.94594E-02   -0.37380E-01  2528   0.130E+00    0.138E+00
DAV:  13    -0.265674428322E+04    0.18545E-01   -0.23927E-01  2984   0.130E+00    0.350E-01
DAV:  14    -0.265674768521E+04   -0.34020E-02   -0.38609E-02  2840   0.480E-01    0.258E-01
DAV:  15    -0.265674676477E+04    0.92044E-03   -0.11588E-02  2416   0.219E-01    0.136E-01
DAV:  16    -0.265674709780E+04   -0.33303E-03   -0.41335E-03  2168   0.141E-01    0.100E-01
DAV:  17    -0.265674699703E+04    0.10077E-03   -0.10992E-03  1560   0.666E-02
   1 F= -.26567470E+04 E0= -.26567464E+04  d E =-.114560E-02  mag=     1.0000

  free  energy   TOTEN  =     -2656.74699703 eV
  energy  without entropy=    -2656.74585143  energy(sigma->0) =    -2656.74642423

 spin component 1
 k-point     1 :       0.2300   -0.2300   -0.2500
  band No.  band energies     occupation
    476       2.4814      1.00000
    477       2.5016      1.00000
    478       2.5508      1.00000
    479       2.5675      1.00000
    480       2.6265      1.00000
    481       5.5594      0.98382
    482       5.6200      0.01608
    483       5.6421      0.00010
    484       5.6642      0.00000
    485       5.7186      0.00000
    486       5.7353      0.00000
    487       5.7607      0.00000
 spin component 2
 k-point     1 :       0.2300   -0.2300   -0.2500
  band No.  band energies     occupation
    475       2.4487      1.00000
    476       2.4892      1.00000
    477       2.5095      1.00000
    478       2.5586      1.00000
    479       2.5756      1.00000
    480       2.6334      1.00000
    481       5.6394      0.00000
    482       5.6588      0.00000
    483       5.6717      0.00000
    484       5.7124      0.00000
    485       5.7618      0.00000
    486       5.7841      0.00000
```

This single point took 10 min of wall time on 16 CPU cores. Its potentials at the atoms were these, and are compared with those of the old charge's relaxed cell. Its atoms are O 1 to 40, Ca 41 to 49, Br 50 to 65, Ba 66 to 72 and Pb 73 to 104.

```
       1 -74.5387       2 -74.2114       3 -74.4870       4 -74.5348       5 -74.5240
       6 -74.1618       7 -74.5018       8 -74.5431       9 -74.5233      10 -74.5519
      11 -74.4717      12 -74.2116      13 -74.4780      14 -74.4504      15 -74.4718
      16 -74.2034      17 -74.4724      18 -74.4840      19 -74.4802      20 -74.4730
      21 -74.5168      22 -74.1612      23 -74.5071      24 -74.5211      25 -74.4801
      26 -74.1650      27 -74.5110      28 -74.5222      29 -74.4937      30 -74.5231
      31 -74.4719      32 -74.1872      33 -74.4853      34 -74.5172      35 -74.4699
      36 -74.1684      37 -74.5006      38 -74.4880      39 -74.4890      40 -74.5185
      41 -48.2929      42 -48.2385      43 -48.2024      44 -48.2383      45 -49.1348
      46 -48.2938      47 -48.2631      48 -48.2593      49 -48.2700      50 -66.9194
      51 -66.8529      52 -66.8638      53 -66.9276      54 -66.8624      55 -66.8515
      56 -66.8574      57 -66.8695      58 -66.8470      59 -66.8880      60 -66.8926
      61 -66.8568      62 -66.8337      63 -66.8472      64 -66.8631      65 -66.8512
      66 -40.3352      67 -40.4129      68 -40.3198      69 -40.3760      70 -40.3206
      71 -40.3437      72 -40.2916      73 -98.9884      74 -98.9614      75 -99.5099
      76 -99.4321      77 -99.4597      78 -99.5217      79 -98.9670      80 -98.9918
      81 -98.9368      82 -98.9203      83 -99.5203      84 -99.4198      85 -99.4204
      86 -99.5308      87 -98.9264      88 -98.9486      89 -98.9704      90 -98.9150
      91 -99.4614      92 -99.5087      93 -99.5068      94 -99.4683      95 -98.9234
      96 -98.9833      97 -98.9386      98 -98.9162      99 -99.3863     100 -99.4327
     101 -99.4609     102 -99.4190     103 -98.9243     104 -98.9416
```

Here p = 0.000, and C = −0.110 V with a scatter of 0.052 V, so the correction is 0.000 − 0.3161 × (0.000)² + 0.3161 × (−1.000)² − (−1.000)(−0.110) − (−1)(0.000) = +0.206 eV. Charge −1 then relaxes by (−2656.7464 + (0.206)) − (−2656.9327 + (0.121)) = 0.27 eV. At these atoms the electron is spread widely enough to count as a band's, so the defect's own relaxation energy may be larger than this.

The level is the difference of the two formation energies, 3.76 − (0.58) = 3.18 eV above the valence band. Charge −1 is never the lowest, so it is metastable. A carrier spread out at the other charge's atoms, so the marked energies may be only bounds, with no band shape.

| The carrier comes from or goes to the | Zero-phonon line (eV) | Absorption (eV) | Emission (eV) | Width at 300 K (eV) |
|---|---|---|---|---|
| conduction band | 3.43 − 3.18 = 0.25 | 0.25 + 0.71 = 0.95 ± 0.05 | 0.25 − 0.27 = −0.02 ± 0.06 or less (so no light) |  |
| valence band | 3.18 | 3.18 + 0.27 = 3.45 ± 0.06 or more | 3.18 − 0.71 = 2.47 ± 0.05 |  |

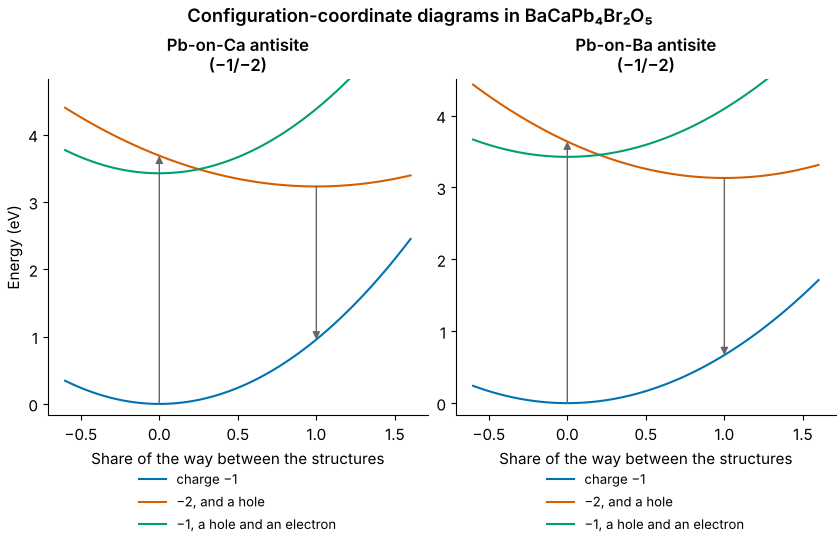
For two transitions that have a band shape, each charge state's energy along the straight line between the two relaxed structures, drawn as a parabola through its two calculated points. The arrow up is absorption of an electron from the valence band into the defect, and any arrow down is emission as a hole is caught. The green curve is the blue one raised by the gap.

### Limits

Only two points fix each parabola, so a large change of structure is described roughly. No transition's strength was calculated, nor the rate at which it would pass without light, so these are where bands would lie and not how bright they would be. An absorption above the gap would be hidden by the crystal's own. The error bars leave out the cell's size and the functional.
